# Simulated properties of CaAlSClO, polymorph S3

The nominal charges in CaAlSClO are Ca +2, Al +3, S -2, Cl -1 and O -2. A structure search gave the polymorphs and their orderings their names. “The learned potential” is the interatomic potential of that search. Our DFT code, like VASP, is a plane-wave DFT code. These logs supplement a report on the compound, whose other calculations supply the inputs that aren't derived here.

S3, an ordered state, as relaxed in r²SCAN+rVV10 with no U, in fractional coordinates:
P1; a 7.366, b 11.381, c 16.139, α 71.1, β 85.4, γ 77.8
Ca 0.765 0.824 0.739
Ca 0.995 0.766 0.257
Ca 0.960 0.459 0.506
Ca 0.803 0.122 0.492
Ca 0.234 0.981 0.683
Ca 0.798 0.126 0.236
Ca 0.657 0.182 0.740
Ca 0.361 0.007 0.292
Ca 0.401 0.581 0.703
Ca 0.111 0.405 0.260
Ca 0.966 0.465 0.763
Ca 0.527 0.599 0.317
Al 0.995 0.848 0.944
Al 0.042 0.032 0.045
Al 0.049 0.575 0.943
Al 0.990 0.304 0.046
Al 0.330 0.185 0.940
Al 0.369 0.352 0.055
Al 0.382 0.907 0.946
Al 0.328 0.634 0.049
Al 0.664 0.508 0.952
Al 0.715 0.688 0.057
Al 0.706 0.235 0.953
Al 0.662 0.962 0.055
S 0.805 0.631 0.191
S 0.950 0.960 0.807
S 0.660 0.943 0.193
S 0.108 0.650 0.804
S 0.129 0.984 0.179
S 0.349 0.317 0.809
S 0.888 0.350 0.161
S 0.473 0.966 0.811
S 0.418 0.267 0.195
S 0.633 0.605 0.814
S 0.288 0.622 0.186
S 0.877 0.244 0.839
Cl 0.270 0.767 0.374
Cl 0.774 0.378 0.397
Cl 0.626 0.032 0.393
Cl 0.991 0.203 0.602
Cl 0.778 0.681 0.403
Cl 0.988 0.900 0.595
Cl 0.259 0.435 0.401
Cl 0.689 0.452 0.634
Cl 0.071 0.129 0.364
Cl 0.511 0.144 0.600
Cl 0.137 0.550 0.605
Cl 0.493 0.818 0.622
O 0.229 0.273 0.014
O 0.236 0.791 0.977
O 0.910 0.701 0.980
O 0.891 0.182 0.032
O 0.572 0.605 0.020
O 0.562 0.118 0.985
O 0.240 0.041 0.973
O 0.244 0.518 0.017
O 0.903 0.938 0.018
O 0.911 0.457 0.965
O 0.574 0.365 0.987
O 0.574 0.849 0.022
Ca has 6 or 7 S/Cl at 2.61–3.18 Å (uncounted ones from 3.19, among them O); Al has 4 S/O at 1.78–2.18 Å.
By those neighbours, the Ca polyhedra share corners, edges and faces with one another and form sheets; the Al polyhedra share corners with one another and form sheets. All the bonds between cations and anions together form a three-dimensional network.

A calculation below may use another cell or other axes, or relax the structure again.

## Charges and bonding of CaAlSClO in polymorph S3

It is one ordered structure, in space group P1.

Bader's analysis divides space at the surfaces across which the electron density has no gradient, so that each nucleus has a basin. The basins were found in the density of all electrons, rebuilt from the projector-augmented waves, with the weights of Yu and Trinkle in critic2. The smooth valence density was then added up in them, since a grid can't resolve the cusps at the nuclei.

The cell has 60 atoms, and these vectors in Å, which fix the axes x, y and z and all fractional coordinates: a₁ = (7.3659, -0.0066, -0.0038); a₂ = (2.4109, 11.1228, -0.0039); a₃ = (1.3178, 5.0766, 15.2633). The density is that of r²SCAN+rVV10 in VASP at 600 eV, on a 3×2×1 mesh of k-points, and is tabulated on a grid of 128×192×270 points.

```
       N       E                     dE             d eps       ncg     rms          rms(c)
DAV:   1    -0.607673052451E+03   -0.60767E+03   -0.13492E+01  2775   0.116E+01    0.692E+00
DAV:   2    -0.607678331894E+03   -0.52794E-02   -0.95170E-01  3345   0.425E+00    0.516E+00
DAV:   3    -0.607646843530E+03    0.31488E-01   -0.15853E-01  3345   0.151E+00    0.347E+00
DAV:   4    -0.607646535090E+03    0.30844E-03   -0.39352E-02  3465   0.736E-01    0.396E-01
DAV:   5    -0.607646537084E+03   -0.19943E-05   -0.37568E-03  3240   0.251E-01    0.195E-01
DAV:   6    -0.607646541192E+03   -0.41079E-05   -0.17420E-03  3375   0.150E-01    0.147E-01
DAV:   7    -0.607646495812E+03    0.45380E-04   -0.27758E-04  2910   0.706E-02    0.679E-02
DAV:   8    -0.607646526450E+03   -0.30638E-04   -0.20443E-04  3105   0.453E-02    0.250E-02
DAV:   9    -0.607646514774E+03    0.11676E-04   -0.37603E-05  2175   0.365E-02
   1 F= -.60764651E+03 E0= -.60764651E+03  d E =-.176671E-13
```

This is critic2's table, with the atoms in order of atomic number. Volumes are in bohr³, each of 0.14818 Å³. The last column has the valence electrons in each basin, and the columns cp, ncp and mult, which label the sites, aren't used. Nor are Pop and Lap, the sums of the whole density and its Laplacian, which the cusps spoil.

```
* Integrated atomic properties
# Integrable properties 1 to 4
# Id   cp   ncp   Name  Z   mult     Volume            Pop             Lap          electrons
  1    1    1      O    8   --   1.09455545E+02  9.72851703E+00 -4.26859475E-01  7.69621251E+00
  2    2    2      O    8   --   1.14414889E+02  9.72397005E+00  5.58820826E-02  7.68854137E+00
  3    3    3      O    8   --   1.11753911E+02  9.70645888E+00  2.14331151E-01  7.69196753E+00
  4    4    4      O    8   --   1.01047356E+02  9.73936432E+00 -2.63388172E-01  7.69990118E+00
  5    5    5      O    8   --   1.13115787E+02  9.72265288E+00 -2.40045710E-01  7.68943867E+00
  6    6    6      O    8   --   1.10442367E+02  9.74892808E+00  1.57878031E-01  7.69396433E+00
  7    7    7      O    8   --   1.11202276E+02  9.71686735E+00  9.98869635E-02  7.68925341E+00
  8    8    8      O    8   --   1.13506101E+02  9.70803239E+00  1.03947725E+00  7.69266748E+00
  9    9    9      O    8   --   1.10587416E+02  9.73349633E+00  2.77859231E-01  7.69096756E+00
  10   10   10     O    8   --   1.03373574E+02  9.71405292E+00  3.50770305E-01  7.69941800E+00
  11   11   11     O    8   --   1.09187159E+02  9.71056299E+00 -6.01996754E-03  7.69246326E+00
  12   12   12     O    8   --   1.14444350E+02  9.73125980E+00  4.93683258E-01  7.68757645E+00
  13   13   13     Al   13  --   2.80755296E+01  1.05405291E+01 -5.24766205E-01  5.62028879E-01
  14   14   14     Al   13  --   2.72167272E+01  1.04376734E+01 -4.78017243E-01  5.58934266E-01
  15   15   15     Al   13  --   2.76841739E+01  1.04123644E+01 -2.00304073E-01  5.61547996E-01
  16   16   16     Al   13  --   2.69218706E+01  1.03843819E+01 -5.50256669E-02  5.71760586E-01
  17   17   17     Al   13  --   2.83207430E+01  1.04565559E+01 -1.70310777E-01  5.62313207E-01
  18   18   18     Al   13  --   2.82644370E+01  1.05814064E+01 -6.99479249E-03  5.68051183E-01
  19   19   19     Al   13  --   2.77240610E+01  1.04965770E+01  1.63150097E-02  5.60690753E-01
  20   20   20     Al   13  --   2.78742866E+01  1.06455316E+01 -1.85475699E+00  5.61470513E-01
  21   21   21     Al   13  --   2.69036033E+01  1.05134591E+01  3.01159707E-01  5.56014905E-01
  22   22   22     Al   13  --   2.84683517E+01  1.03958804E+01 -8.72028586E-02  5.64022436E-01
  23   23   23     Al   13  --   2.75290689E+01  1.04008222E+01 -1.23683231E-01  5.76511394E-01
  24   24   24     Al   13  --   2.81086987E+01  1.04866295E+01  6.98512393E-02  5.61447810E-01
  25   25   25     S    16  --   2.16116130E+02  1.76578085E+01  7.11672007E-01  7.49167156E+00
  26   26   26     S    16  --   2.16118575E+02  1.74196966E+01 -1.90581088E-01  7.48967609E+00
  27   27   27     S    16  --   2.20885489E+02  1.74599592E+01 -2.32456616E+00  7.50141911E+00
  28   28   28     S    16  --   2.23309317E+02  1.77869209E+01 -2.48138416E-01  7.50325250E+00
  29   29   29     S    16  --   2.22123401E+02  1.73096052E+01  2.52192928E-01  7.50108615E+00
  30   30   30     S    16  --   2.45394672E+02  1.74254181E+01  1.56826598E-01  7.51339459E+00
  31   31   31     S    16  --   2.18189890E+02  1.73082712E+01 -4.80275018E-01  7.47653619E+00
  32   32   32     S    16  --   2.33056961E+02  1.73295021E+01 -4.81620780E-01  7.50782763E+00
  33   33   33     S    16  --   2.45466020E+02  1.73360071E+01  2.55439968E-01  7.50401787E+00
  34   34   34     S    16  --   2.21636565E+02  1.76797816E+01  4.76373387E-01  7.49963864E+00
  35   35   35     S    16  --   2.34299988E+02  1.74780771E+01  1.08781551E+00  7.50774307E+00
  36   36   36     S    16  --   2.17867343E+02  1.73318080E+01  1.64524067E-01  7.47477781E+00
  37   37   37     Cl   17  --   2.60488123E+02  1.76499787E+01  1.75414280E+00  7.80962025E+00
  38   38   38     Cl   17  --   2.23678224E+02  1.77349298E+01  1.09180606E+00  7.81783737E+00
  39   39   39     Cl   17  --   2.57286167E+02  1.81265289E+01  9.22834150E-01  7.80097239E+00
  40   40   40     Cl   17  --   2.25320269E+02  1.77346924E+01  1.32891808E+00  7.81702068E+00
  41   41   41     Cl   17  --   2.46049481E+02  1.75167456E+01 -9.36542445E-01  7.80198803E+00
  42   42   42     Cl   17  --   2.44704165E+02  1.74550460E+01 -8.29158767E-01  7.80225634E+00
  43   43   43     Cl   17  --   2.51781586E+02  1.76821221E+01 -1.23047111E+00  7.81389789E+00
  44   44   44     Cl   17  --   2.36013098E+02  1.83928736E+01  4.91984452E-01  7.82123714E+00
  45   45   45     Cl   17  --   2.35043648E+02  1.80622722E+01 -1.27937791E-01  7.82121016E+00
  46   46   46     Cl   17  --   2.50343617E+02  1.76933689E+01 -2.06769788E+00  7.81368635E+00
  47   47   47     Cl   17  --   2.57778017E+02  1.75033299E+01 -9.43992191E-01  7.80241728E+00
  48   48   48     Cl   17  --   2.58894981E+02  1.90950521E+01  6.38826428E-01  7.80692255E+00
  49   49   49     Ca   20  --   9.37690369E+01  1.82896513E+01  9.76229209E-02  8.45771532E+00
  50   50   50     Ca   20  --   9.38445500E+01  1.80633260E+01  9.41158845E-02  8.45682439E+00
  51   51   51     Ca   20  --   9.03931445E+01  1.92574143E+01  5.78019614E-02  8.40336136E+00
  52   52   52     Ca   20  --   9.04829686E+01  1.81895029E+01 -5.29954215E-02  8.40361465E+00
  53   53   53     Ca   20  --   9.70964116E+01  1.82192483E+01 -4.70976213E-02  8.41492473E+00
  54   54   54     Ca   20  --   9.34298074E+01  1.84800471E+01  4.71662502E-01  8.46470389E+00
  55   55   55     Ca   20  --   9.39948311E+01  1.90489936E+01  3.96176668E-01  8.43771886E+00
  56   56   56     Ca   20  --   9.27328836E+01  1.84815931E+01  5.81937003E-02  8.43347761E+00
  57   57   57     Ca   20  --   9.28992401E+01  1.80642219E+01  3.52472270E-02  8.43250394E+00
  58   58   58     Ca   20  --   9.43803440E+01  1.97714124E+01  9.34140429E-01  8.43840340E+00
  59   59   59     Ca   20  --   9.39664762E+01  1.84887684E+01 -8.19978898E-02  8.46489334E+00
  60   60   60     Ca   20  --   9.71549108E+01  1.80262351E+01 -7.49642213E-02  8.41458573E+00
------------------------------------------------------------------------------------------------
  Sum                            8.44161261E+03  8.88986184E+02  8.11808953E-13  3.84000001E+02
```

critic2 took 27.9 s, reading the grids included, with 16 threads (Intel(R) Xeon(R) Processor).

The basins hold 384.000 of the cell's 384 valence electrons, and fill 1250.92 of its 1250.92 Å³. An atom's charge is the valence count that the calculation gives it, less the electrons N in its basin. Its radius is that of a sphere of the basin's volume.

| Site | Atoms | Fractional position | Valence | N | Charge (e) | Volume (Å³) | Radius (Å) |
| --- | --- | --- | --- | --- | --- | --- | --- |
| Ca1 | 1 | 0.765 0.824 0.739 | 10 | 8.458 | +1.542 | 13.90 | 1.49 |
| Ca2 | 1 | 0.995 0.766 0.257 | 10 | 8.457 | +1.543 | 13.91 | 1.49 |
| Ca3 | 1 | 0.960 0.459 0.506 | 10 | 8.403 | +1.597 | 13.39 | 1.47 |
| Ca4 | 1 | 0.803 0.122 0.492 | 10 | 8.404 | +1.596 | 13.41 | 1.47 |
| Ca5 | 1 | 0.234 0.981 0.683 | 10 | 8.415 | +1.585 | 14.39 | 1.51 |
| Ca6 | 1 | 0.798 0.126 0.236 | 10 | 8.465 | +1.535 | 13.84 | 1.49 |
| Ca7 | 1 | 0.657 0.182 0.740 | 10 | 8.438 | +1.562 | 13.93 | 1.49 |
| Ca8 | 1 | 0.361 0.007 0.292 | 10 | 8.434 | +1.566 | 13.74 | 1.49 |
| Ca9 | 1 | 0.401 0.581 0.703 | 10 | 8.432 | +1.568 | 13.77 | 1.49 |
| Ca10 | 1 | 0.111 0.405 0.260 | 10 | 8.438 | +1.562 | 13.99 | 1.49 |
| Ca11 | 1 | 0.966 0.465 0.763 | 10 | 8.465 | +1.535 | 13.92 | 1.49 |
| Ca12 | 1 | 0.527 0.599 0.317 | 10 | 8.415 | +1.585 | 14.40 | 1.51 |
| Al1 | 1 | 0.995 0.848 0.944 | 3 | 0.562 | +2.438 | 4.16 | 1.00 |
| Al2 | 1 | 0.042 0.032 0.045 | 3 | 0.559 | +2.441 | 4.03 | 0.99 |
| Al3 | 1 | 0.049 0.575 0.943 | 3 | 0.561 | +2.438 | 4.10 | 0.99 |
| Al4 | 1 | 0.990 0.304 0.046 | 3 | 0.572 | +2.428 | 3.99 | 0.98 |
| Al5 | 1 | 0.330 0.185 0.940 | 3 | 0.562 | +2.438 | 4.20 | 1.00 |
| Al6 | 1 | 0.369 0.352 0.055 | 3 | 0.568 | +2.432 | 4.19 | 1.00 |
| Al7 | 1 | 0.382 0.907 0.946 | 3 | 0.561 | +2.439 | 4.11 | 0.99 |
| Al8 | 1 | 0.328 0.634 0.049 | 3 | 0.561 | +2.438 | 4.13 | 1.00 |
| Al9 | 1 | 0.664 0.508 0.952 | 3 | 0.556 | +2.444 | 3.99 | 0.98 |
| Al10 | 1 | 0.715 0.688 0.057 | 3 | 0.564 | +2.436 | 4.22 | 1.00 |
| Al11 | 1 | 0.706 0.235 0.953 | 3 | 0.577 | +2.423 | 4.08 | 0.99 |
| Al12 | 1 | 0.662 0.962 0.055 | 3 | 0.561 | +2.439 | 4.17 | 1.00 |
| S1 | 1 | 0.805 0.631 0.191 | 6 | 7.492 | -1.492 | 32.03 | 1.97 |
| S2 | 1 | 0.950 0.960 0.807 | 6 | 7.490 | -1.490 | 32.03 | 1.97 |
| S3 | 1 | 0.660 0.943 0.193 | 6 | 7.501 | -1.501 | 32.73 | 1.98 |
| S4 | 1 | 0.108 0.650 0.804 | 6 | 7.503 | -1.503 | 33.09 | 1.99 |
| S5 | 1 | 0.129 0.984 0.179 | 6 | 7.501 | -1.501 | 32.92 | 1.99 |
| S6 | 1 | 0.349 0.317 0.809 | 6 | 7.513 | -1.513 | 36.36 | 2.06 |
| S7 | 1 | 0.888 0.350 0.161 | 6 | 7.476 | -1.476 | 32.33 | 1.98 |
| S8 | 1 | 0.473 0.966 0.811 | 6 | 7.508 | -1.508 | 34.54 | 2.02 |
| S9 | 1 | 0.418 0.267 0.195 | 6 | 7.504 | -1.504 | 36.37 | 2.06 |
| S10 | 1 | 0.633 0.605 0.814 | 6 | 7.500 | -1.500 | 32.84 | 1.99 |
| S11 | 1 | 0.288 0.622 0.186 | 6 | 7.508 | -1.508 | 34.72 | 2.02 |
| S12 | 1 | 0.877 0.244 0.839 | 6 | 7.475 | -1.475 | 32.28 | 1.98 |
| Cl1 | 1 | 0.270 0.767 0.374 | 7 | 7.810 | -0.810 | 38.60 | 2.10 |
| Cl2 | 1 | 0.774 0.378 0.397 | 7 | 7.818 | -0.818 | 33.15 | 1.99 |
| Cl3 | 1 | 0.626 0.032 0.393 | 7 | 7.801 | -0.801 | 38.13 | 2.09 |
| Cl4 | 1 | 0.991 0.203 0.602 | 7 | 7.817 | -0.817 | 33.39 | 2.00 |
| Cl5 | 1 | 0.778 0.681 0.403 | 7 | 7.802 | -0.802 | 36.46 | 2.06 |
| Cl6 | 1 | 0.988 0.900 0.595 | 7 | 7.802 | -0.802 | 36.26 | 2.05 |
| Cl7 | 1 | 0.259 0.435 0.401 | 7 | 7.814 | -0.814 | 37.31 | 2.07 |
| Cl8 | 1 | 0.689 0.452 0.634 | 7 | 7.821 | -0.821 | 34.97 | 2.03 |
| Cl9 | 1 | 0.071 0.129 0.364 | 7 | 7.821 | -0.821 | 34.83 | 2.03 |
| Cl10 | 1 | 0.511 0.144 0.600 | 7 | 7.814 | -0.814 | 37.10 | 2.07 |
| Cl11 | 1 | 0.137 0.550 0.605 | 7 | 7.802 | -0.802 | 38.20 | 2.09 |
| Cl12 | 1 | 0.493 0.818 0.622 | 7 | 7.807 | -0.807 | 38.36 | 2.09 |
| O1 | 1 | 0.229 0.273 0.014 | 6 | 7.696 | -1.696 | 16.22 | 1.57 |
| O2 | 1 | 0.236 0.791 0.977 | 6 | 7.689 | -1.689 | 16.95 | 1.59 |
| O3 | 1 | 0.910 0.701 0.980 | 6 | 7.692 | -1.692 | 16.56 | 1.58 |
| O4 | 1 | 0.891 0.182 0.032 | 6 | 7.700 | -1.700 | 14.97 | 1.53 |
| O5 | 1 | 0.572 0.605 0.020 | 6 | 7.689 | -1.689 | 16.76 | 1.59 |
| O6 | 1 | 0.562 0.118 0.985 | 6 | 7.694 | -1.694 | 16.37 | 1.58 |
| O7 | 1 | 0.240 0.041 0.973 | 6 | 7.689 | -1.689 | 16.48 | 1.58 |
| O8 | 1 | 0.244 0.518 0.017 | 6 | 7.693 | -1.693 | 16.82 | 1.59 |
| O9 | 1 | 0.903 0.938 0.018 | 6 | 7.691 | -1.691 | 16.39 | 1.58 |
| O10 | 1 | 0.911 0.457 0.965 | 6 | 7.699 | -1.699 | 15.32 | 1.54 |
| O11 | 1 | 0.574 0.365 0.987 | 6 | 7.692 | -1.692 | 16.18 | 1.57 |
| O12 | 1 | 0.574 0.849 0.022 | 6 | 7.688 | -1.688 | 16.96 | 1.59 |

For an error bar the charges were found again in r²SCAN with lighter settings: 500 eV, a 2×1×1 mesh, a grid of 108×160×240 points and no rVV10.

```
* Integrated atomic properties
# Integrable properties 1 to 4
# Id   cp   ncp   Name  Z   mult     Volume            Pop             Lap          electrons
  1    1    1      O    8   --   1.09288743E+02  9.69704675E+00 -1.26927846E-01  7.69346542E+00
  2    2    2      O    8   --   1.13993389E+02  9.67282181E+00  1.66044836E-01  7.68491054E+00
  3    3    3      O    8   --   1.11517590E+02  9.69961874E+00  4.69125153E-02  7.68856081E+00
  4    4    4      O    8   --   1.00874848E+02  9.73690773E+00  2.52380063E-01  7.69600399E+00
  5    5    5      O    8   --   1.12886109E+02  9.71190877E+00  3.63632990E-01  7.68641116E+00
  6    6    6      O    8   --   1.10138469E+02  9.73897619E+00  4.48323458E-01  7.69061571E+00
  7    7    7      O    8   --   1.10890318E+02  9.70230499E+00  3.61671118E-01  7.68558127E+00
  8    8    8      O    8   --   1.13144088E+02  9.74224468E+00 -1.53993915E-01  7.68876469E+00
  9    9    9      O    8   --   1.10425914E+02  9.71195668E+00  7.98975493E-01  7.68815966E+00
  10   10   10     O    8   --   1.03117585E+02  9.70250990E+00 -3.64707596E-01  7.69509178E+00
  11   11   11     O    8   --   1.08926562E+02  9.76195870E+00 -1.69052182E-01  7.68878364E+00
  12   12   12     O    8   --   1.14076103E+02  9.77849417E+00 -2.02318617E-01  7.68362451E+00
  13   13   13     Al   13  --   2.84234020E+01  1.02929776E+01 -2.48819063E-01  5.67424056E-01
  14   14   14     Al   13  --   2.75432877E+01  1.05392709E+01 -1.15410846E+00  5.64159845E-01
  15   15   15     Al   13  --   2.80035801E+01  1.04012139E+01 -2.76756405E-01  5.66837333E-01
  16   16   16     Al   13  --   2.71339165E+01  1.05848263E+01 -3.82186788E-01  5.76076609E-01
  17   17   17     Al   13  --   2.85665981E+01  1.02897376E+01  1.97699631E-01  5.66803254E-01
  18   18   18     Al   13  --   2.86506471E+01  1.03741009E+01 -1.59790233E-01  5.74084086E-01
  19   19   19     Al   13  --   2.80218881E+01  1.06888980E+01 -4.35440686E-01  5.66060934E-01
  20   20   20     Al   13  --   2.82333357E+01  1.02905185E+01 -3.82323726E-01  5.67017910E-01
  21   21   21     Al   13  --   2.72100602E+01  1.03336274E+01  4.54378637E-01  5.61230169E-01
  22   22   22     Al   13  --   2.88324722E+01  1.05867388E+01 -8.52138414E-01  5.69797809E-01
  23   23   23     Al   13  --   2.77532419E+01  1.03560086E+01 -3.05121180E-02  5.81041712E-01
  24   24   24     Al   13  --   2.84849798E+01  1.04783120E+01 -5.92425096E-01  5.67007767E-01
  25   25   25     S    16  --   2.15942288E+02  1.88581784E+01 -8.26879411E-01  7.49002704E+00
  26   26   26     S    16  --   2.15951615E+02  1.70710604E+01 -1.01931356E-01  7.48808281E+00
  27   27   27     S    16  --   2.20652838E+02  1.74821481E+01  8.88393997E-01  7.49921778E+00
  28   28   28     S    16  --   2.23160806E+02  1.77184034E+01  1.48042781E+00  7.50152170E+00
  29   29   29     S    16  --   2.21897434E+02  1.74942231E+01  7.10781321E-01  7.49943299E+00
  30   30   30     S    16  --   2.45142352E+02  1.74389142E+01 -1.23790817E+00  7.51218421E+00
  31   31   31     S    16  --   2.18142944E+02  1.75899654E+01  1.06847863E+00  7.47608659E+00
  32   32   32     S    16  --   2.33080860E+02  1.72788719E+01 -8.52551726E-01  7.50598771E+00
  33   33   33     S    16  --   2.45146518E+02  1.74372179E+01 -5.27520887E-01  7.50175609E+00
  34   34   34     S    16  --   2.21461395E+02  1.73286037E+01  1.90175124E-01  7.49785137E+00
  35   35   35     S    16  --   2.34296361E+02  1.71939107E+01  1.10735873E+00  7.50584467E+00
  36   36   36     S    16  --   2.17775634E+02  1.73469468E+01  2.67616967E-01  7.47418230E+00
  37   37   37     Cl   17  --   2.60468381E+02  1.76126169E+01  3.00344504E-01  7.80990334E+00
  38   38   38     Cl   17  --   2.23544411E+02  1.72956040E+01 -5.91643664E-01  7.81757215E+00
  39   39   39     Cl   17  --   2.57640512E+02  1.73912892E+01 -1.38074513E+00  7.80167781E+00
  40   40   40     Cl   17  --   2.25177749E+02  1.75587559E+01  1.06345900E+00  7.81682368E+00
  41   41   41     Cl   17  --   2.45998811E+02  1.81010262E+01  9.34191497E-01  7.80229229E+00
  42   42   42     Cl   17  --   2.44750247E+02  1.76766332E+01  5.44771371E-01  7.80261145E+00
  43   43   43     Cl   17  --   2.51830980E+02  1.77912231E+01  2.07135672E-01  7.81436877E+00
  44   44   44     Cl   17  --   2.36042170E+02  1.74017868E+01  4.74236263E-01  7.82141958E+00
  45   45   45     Cl   17  --   2.35022496E+02  1.73542239E+01  2.36704721E-02  7.82129770E+00
  46   46   46     Cl   17  --   2.50376079E+02  1.98745928E+01 -9.29471813E-01  7.81410503E+00
  47   47   47     Cl   17  --   2.58066530E+02  1.94727475E+01 -2.33302714E+00  7.80282601E+00
  48   48   48     Cl   17  --   2.58831659E+02  1.84856188E+01  1.01445875E+00  7.80722982E+00
  49   49   49     Ca   20  --   9.37559644E+01  1.80247267E+01 -4.98478992E-02  8.45679587E+00
  50   50   50     Ca   20  --   9.38599290E+01  1.76544439E+01 -9.05222462E-02  8.45600921E+00
  51   51   51     Ca   20  --   9.06452197E+01  1.77361805E+01  6.32342981E-02  8.40378426E+00
  52   52   52     Ca   20  --   9.07471275E+01  1.79736250E+01 -2.15926740E-01  8.40406396E+00
  53   53   53     Ca   20  --   9.70959833E+01  1.87480173E+01  1.13233780E-01  8.41458499E+00
  54   54   54     Ca   20  --   9.35040236E+01  1.82190097E+01  5.46876707E-01  8.46381085E+00
  55   55   55     Ca   20  --   9.41080633E+01  1.85232252E+01  4.72115535E-01  8.43731658E+00
  56   56   56     Ca   20  --   9.26983046E+01  2.46284253E+01 -1.39146793E-01  8.43296258E+00
  57   57   57     Ca   20  --   9.28707008E+01  1.85712871E+01 -1.79605049E-01  8.43205931E+00
  58   58   58     Ca   20  --   9.44998881E+01  1.93053311E+01  9.77738439E-02  8.43815626E+00
  59   59   59     Ca   20  --   9.40879096E+01  1.78636186E+01  5.72606242E-01  8.46430971E+00
  60   60   60     Ca   20  --   9.72013016E+01  2.17613954E+01 -2.43130095E-01  8.41433131E+00
------------------------------------------------------------------------------------------------
  Sum                            8.44161261E+03  8.97136828E+02 -4.01731426E-12  3.84000002E+02
```

critic2 took 10.3 s, reading the grids included, with 16 threads (Intel(R) Xeon(R) Processor).

Then they were found with those settings in the hybrid HSE06.

```
       N       E                     dE             d eps       ncg     rms          rms(c)
DAV:   1    -0.465641016587E+03   -0.46564E+03   -0.62913E+00  1320   0.927E+00    0.143E+01
DAV:   2    -0.465723448231E+03   -0.82432E-01   -0.64176E-01  1830   0.322E+00    0.197E+01
DAV:   3    -0.465718731428E+03    0.47168E-02   -0.30394E-02  1800   0.630E-01    0.157E+01
DAV:   4    -0.465715810012E+03    0.29214E-02   -0.60830E-03  1380   0.197E-01    0.119E+01
DAV:   5    -0.465714292163E+03    0.15178E-02   -0.11817E-03   840   0.100E-01    0.890E+00
DAV:   6    -0.465713440162E+03    0.85200E-03   -0.80571E-04   840   0.142E-01    0.666E+00
DAV:   7    -0.465712984227E+03    0.45593E-03   -0.84384E-04   840   0.132E-01    0.498E+00
DAV:   8    -0.465712759947E+03    0.22428E-03   -0.78999E-04   750   0.140E-01    0.371E+00
DAV:   9    -0.465712648794E+03    0.11115E-03   -0.70316E-04   660   0.133E-01    0.276E+00
DAV:  10    -0.465712598301E+03    0.50493E-04   -0.61187E-04   660   0.125E-01    0.205E+00
DAV:  11    -0.465712576994E+03    0.21307E-04   -0.52370E-04   720   0.117E-01    0.152E+00
DAV:  12    -0.465712570395E+03    0.65988E-05   -0.41854E-04   720   0.990E-02    0.112E+00
DAV:  13    -0.465712566818E+03    0.35770E-05   -0.30096E-04   660   0.912E-02    0.819E-01
DAV:  14    -0.465712564944E+03    0.18743E-05   -0.24349E-04   660   0.767E-02
   1 F= -.46571256E+03 E0= -.46571256E+03  d E =-.768088E-27
```

```
* Integrated atomic properties
# Integrable properties 1 to 4
# Id   cp   ncp   Name  Z   mult     Volume            Pop             Lap          electrons
  1    1    1      O    8   --   1.09035874E+02  9.69050866E+00 -1.18829124E-01  7.68649030E+00
  2    2    2      O    8   --   1.13740930E+02  9.66601055E+00  1.59953464E-01  7.67786523E+00
  3    3    3      O    8   --   1.11282799E+02  9.69333935E+00  4.98870393E-02  7.68201902E+00
  4    4    4      O    8   --   1.00755135E+02  9.73314900E+00  2.88235376E-01  7.69187045E+00
  5    5    5      O    8   --   1.12610603E+02  9.70496406E+00  3.53681077E-01  7.67917929E+00
  6    6    6      O    8   --   1.09927921E+02  9.73316651E+00  4.42794123E-01  7.68444079E+00
  7    7    7      O    8   --   1.10613859E+02  9.69553605E+00  3.33141766E-01  7.67846872E+00
  8    8    8      O    8   --   1.12861763E+02  9.73534601E+00 -1.33225327E-01  7.68155936E+00
  9    9    9      O    8   --   1.10182863E+02  9.70565759E+00  7.70605081E-01  7.68154670E+00
  10   10   10     O    8   --   1.02958208E+02  9.69812296E+00 -3.92473581E-01  7.69034607E+00
  11   11   11     O    8   --   1.08652371E+02  9.75491557E+00 -1.62286214E-01  7.68136121E+00
  12   12   12     O    8   --   1.13825181E+02  9.77178522E+00 -1.68394638E-01  7.67670985E+00
  13   13   13     Al   13  --   2.87640814E+01  1.03075472E+01 -2.47434092E-01  5.81424776E-01
  14   14   14     Al   13  --   2.78368483E+01  1.05531359E+01 -1.10164359E+00  5.77422497E-01
  15   15   15     Al   13  --   2.83323049E+01  1.04156721E+01 -2.65191586E-01  5.80719782E-01
  16   16   16     Al   13  --   2.74184168E+01  1.05992316E+01 -3.59987125E-01  5.89848665E-01
  17   17   17     Al   13  --   2.88839627E+01  1.03042644E+01  1.96454496E-01  5.80737342E-01
  18   18   18     Al   13  --   2.90106101E+01  1.03890534E+01 -1.52682924E-01  5.88450628E-01
  19   19   19     Al   13  --   2.83617978E+01  1.07036090E+01 -4.31526442E-01  5.80172540E-01
  20   20   20     Al   13  --   2.85652317E+01  1.03049042E+01 -3.93889411E-01  5.80832598E-01
  21   21   21     Al   13  --   2.75088693E+01  1.03475906E+01  4.36296566E-01  5.74600760E-01
  22   22   22     Al   13  --   2.91694054E+01  1.06014215E+01 -8.51348704E-01  5.83899069E-01
  23   23   23     Al   13  --   2.80547562E+01  1.03706705E+01 -2.87945508E-02  5.95095108E-01
  24   24   24     Al   13  --   2.88084015E+01  1.04926366E+01 -6.10913404E-01  5.80751305E-01
  25   25   25     S    16  --   2.15877499E+02  1.88563815E+01 -7.35354774E-01  7.48798865E+00
  26   26   26     S    16  --   2.15870038E+02  1.70692021E+01 -9.43266233E-02  7.48599201E+00
  27   27   27     S    16  --   2.20543284E+02  1.74796964E+01  9.53974779E-01  7.49648325E+00
  28   28   28     S    16  --   2.23050630E+02  1.77157664E+01  1.49198595E+00  7.49865417E+00
  29   29   29     S    16  --   2.21876491E+02  1.74919301E+01  6.57198764E-01  7.49683426E+00
  30   30   30     S    16  --   2.45098228E+02  1.74359506E+01 -1.25132358E+00  7.50879151E+00
  31   31   31     S    16  --   2.18113441E+02  1.75869563E+01  9.86934728E-01  7.47245318E+00
  32   32   32     S    16  --   2.33023426E+02  1.72760932E+01 -8.48627685E-01  7.50313515E+00
  33   33   33     S    16  --   2.45017913E+02  1.74342948E+01 -4.99148325E-01  7.49845462E+00
  34   34   34     S    16  --   2.21370389E+02  1.73259277E+01  1.76118180E-01  7.49497060E+00
  35   35   35     S    16  --   2.34257350E+02  1.71913367E+01  1.10932692E+00  7.50322525E+00
  36   36   36     S    16  --   2.17697594E+02  1.73436279E+01  2.48693612E-01  7.47023832E+00
  37   37   37     Cl   17  --   2.60669661E+02  1.76174391E+01  6.35734844E-01  7.81602548E+00
  38   38   38     Cl   17  --   2.23613616E+02  1.72999513E+01 -7.46130999E-01  7.82267541E+00
  39   39   39     Cl   17  --   2.57694916E+02  1.73960589E+01 -1.41611293E+00  7.80752634E+00
  40   40   40     Cl   17  --   2.25277450E+02  1.75631249E+01  1.10757063E+00  7.82196782E+00
  41   41   41     Cl   17  --   2.46158326E+02  1.81060806E+01  9.63613440E-01  7.80854200E+00
  42   42   42     Cl   17  --   2.44909408E+02  1.76816292E+01  5.03172989E-01  7.80873913E+00
  43   43   43     Cl   17  --   2.51976173E+02  1.77960157E+01  2.55073196E-01  7.82022410E+00
  44   44   44     Cl   17  --   2.36138028E+02  1.74065345E+01  4.64275540E-01  7.82688019E+00
  45   45   45     Cl   17  --   2.35106054E+02  1.73589573E+01  1.02442489E-01  7.82665086E+00
  46   46   46     Cl   17  --   2.50525575E+02  1.98794977E+01 -9.60140790E-01  7.82004368E+00
  47   47   47     Cl   17  --   2.58103933E+02  1.94772094E+01 -2.31713130E+00  7.80849904E+00
  48   48   48     Cl   17  --   2.59053981E+02  1.84906114E+01  7.24158215E-01  7.81351366E+00
  49   49   49     Ca   20  --   9.36196671E+01  1.80139704E+01 -4.73614843E-02  8.44621385E+00
  50   50   50     Ca   20  --   9.37263916E+01  1.76435919E+01 -8.03861936E-02  8.44535844E+00
  51   51   51     Ca   20  --   9.04919439E+01  1.77259259E+01  5.71017956E-02  8.39405962E+00
  52   52   52     Ca   20  --   9.05942838E+01  1.79633599E+01 -2.10901859E-01  8.39429462E+00
  53   53   53     Ca   20  --   9.69556204E+01  1.87377933E+01  8.54380108E-02  8.40466743E+00
  54   54   54     Ca   20  --   9.33478227E+01  1.82079178E+01  4.92647304E-01  8.45279238E+00
  55   55   55     Ca   20  --   9.39784507E+01  1.85127872E+01  4.50490691E-01  8.42694265E+00
  56   56   56     Ca   20  --   9.25897312E+01  2.46192014E+01 -6.86645862E-02  8.42341005E+00
  57   57   57     Ca   20  --   9.27655066E+01  1.85615253E+01 -1.77668405E-01  8.42248917E+00
  58   58   58     Ca   20  --   9.43704723E+01  1.92949257E+01  1.00452368E-01  8.42776267E+00
  59   59   59     Ca   20  --   9.39322030E+01  1.78526045E+01  5.39526095E-01  8.45340278E+00
  60   60   60     Ca   20  --   9.70549208E+01  2.17512697E+01 -2.65079292E-01  8.40428805E+00
------------------------------------------------------------------------------------------------
  Sum                            8.44161261E+03  8.97137385E+02  6.98735514E-12  3.84000002E+02
```

The error bar is the root of the sum of the squares of the two changes in each element's mean. It covers the settings and the choice between these two functionals, and not the choice of how to divide space.

| Element | First run (e) | Lighter settings (e) | HSE06 (e) | ± |
| --- | --- | --- | --- | --- |
| Ca | +1.565 | +1.565 | +1.575 | 0.010 |
| Al | +2.436 | +2.431 | +2.417 | 0.015 |
| S | -1.498 | -1.496 | -1.493 | 0.003 |
| Cl | -0.811 | -0.811 | -0.817 | 0.006 |
| O | -1.693 | -1.689 | -1.683 | 0.007 |

Hirshfeld's rule divides space otherwise. It shares the density at each point among the atoms in proportion to their free, neutral densities, and usually gives smaller charges. Here it was applied to the smooth valence density of the first run.

```
* Integrated atomic properties
# Integrable properties 1 to 4
# Id   cp   ncp   Name  Z   mult     Volume            Pop             Lap          electrons
  1    1    1      O    8   --   5.31827129E+01  8.32355461E+00 -3.22581037E+00  6.26942215E+00
  2    2    2      O    8   --   5.47388827E+01  8.32909656E+00 -3.21725259E+00  6.27311337E+00
  3    3    3      O    8   --   5.36157449E+01  8.30611561E+00 -3.23845345E+00  6.27180810E+00
  4    4    4      O    8   --   5.09333918E+01  8.32696420E+00 -3.25889289E+00  6.26550455E+00
  5    5    5      O    8   --   5.43625889E+01  8.32510232E+00 -3.21523051E+00  6.27062060E+00
  6    6    6      O    8   --   5.32873311E+01  8.34494237E+00 -3.23662523E+00  6.26915876E+00
  7    7    7      O    8   --   5.41383857E+01  8.31989520E+00 -3.21102019E+00  6.27137617E+00
  8    8    8      O    8   --   5.39456089E+01  8.30347058E+00 -3.24424445E+00  6.26853608E+00
  9    9    9      O    8   --   5.33612993E+01  8.33063955E+00 -3.24195813E+00  6.26775517E+00
  10   10   10     O    8   --   5.15317293E+01  8.30134625E+00 -3.26134677E+00  6.26561289E+00
  11   11   11     O    8   --   5.31415191E+01  8.30543009E+00 -3.23085551E+00  6.26569232E+00
  12   12   12     O    8   --   5.47443527E+01  8.33751328E+00 -3.21772551E+00  6.27384280E+00
  13   13   13     Al   13  --   1.20649174E+02  1.25630972E+01  3.75947547E+00  2.61028036E+00
  14   14   14     Al   13  --   1.14449098E+02  1.24746150E+01  3.76209602E+00  2.62480467E+00
  15   15   15     Al   13  --   1.17666314E+02  1.24354979E+01  3.72836199E+00  2.61244710E+00
  16   16   16     Al   13  --   1.09850871E+02  1.24385021E+01  3.68402336E+00  2.65637478E+00
  17   17   17     Al   13  --   1.21094834E+02  1.24845779E+01  3.73111161E+00  2.61639047E+00
  18   18   18     Al   13  --   1.21317173E+02  1.26020126E+01  3.71616086E+00  2.61489039E+00
  19   19   19     Al   13  --   1.25337995E+02  1.25227879E+01  3.77326699E+00  2.61293869E+00
  20   20   20     Al   13  --   1.23888645E+02  1.26689020E+01  3.76550380E+00  2.61102452E+00
  21   21   21     Al   13  --   1.17047662E+02  1.25513296E+01  3.76475913E+00  2.62249239E+00
  22   22   22     Al   13  --   1.22248416E+02  1.24163227E+01  3.76035055E+00  2.60973847E+00
  23   23   23     Al   13  --   1.11534447E+02  1.24456754E+01  3.68120618E+00  2.65030911E+00
  24   24   24     Al   13  --   1.21085231E+02  1.25056804E+01  3.75668304E+00  2.60714481E+00
  25   25   25     S    16  --   1.38761463E+02  1.64285779E+01 -1.47484823E+00  6.26692592E+00
  26   26   26     S    16  --   1.39243438E+02  1.61903575E+01 -1.46923154E+00  6.26517852E+00
  27   27   27     S    16  --   1.39143240E+02  1.62001446E+01 -1.51911800E+00  6.24700635E+00
  28   28   28     S    16  --   1.40769301E+02  1.65206539E+01 -1.52088682E+00  6.24232129E+00
  29   29   29     S    16  --   1.39772027E+02  1.60556643E+01 -1.48781525E+00  6.25249113E+00
  30   30   30     S    16  --   1.51180135E+02  1.61626696E+01 -1.53837292E+00  6.25421836E+00
  31   31   31     S    16  --   1.43167647E+02  1.61047061E+01 -1.33279724E+00  6.27589440E+00
  32   32   32     S    16  --   1.43506323E+02  1.60753745E+01 -1.50925729E+00  6.25793365E+00
  33   33   33     S    16  --   1.51997923E+02  1.60844700E+01 -1.51097723E+00  6.25631211E+00
  34   34   34     S    16  --   1.39344267E+02  1.64286342E+01 -1.47472594E+00  6.25390036E+00
  35   35   35     S    16  --   1.44669670E+02  1.62231669E+01 -1.51933256E+00  6.25711889E+00
  36   36   36     S    16  --   1.42837443E+02  1.61296552E+01 -1.34090574E+00  6.27568617E+00
  37   37   37     Cl   17  --   1.75541437E+02  1.69959581E+01 -1.45241035E+00  7.16192125E+00
  38   38   38     Cl   17  --   1.48805552E+02  1.70177424E+01 -1.63107870E+00  7.10805226E+00
  39   39   39     Cl   17  --   1.70246721E+02  1.74610901E+01 -1.47962242E+00  7.14253966E+00
  40   40   40     Cl   17  --   1.49560178E+02  1.70184789E+01 -1.63100339E+00  7.10817604E+00
  41   41   41     Cl   17  --   1.69654937E+02  1.68547524E+01 -1.46737876E+00  7.14679352E+00
  42   42   42     Cl   17  --   1.69161429E+02  1.67915304E+01 -1.46811127E+00  7.14558806E+00
  43   43   43     Cl   17  --   1.66924710E+02  1.70084436E+01 -1.50546697E+00  7.14674005E+00
  44   44   44     Cl   17  --   1.54783904E+02  1.76780998E+01 -1.62699675E+00  7.11373293E+00
  45   45   45     Cl   17  --   1.54489623E+02  1.73472364E+01 -1.62351909E+00  7.11350600E+00
  46   46   46     Cl   17  --   1.66189030E+02  1.70188541E+01 -1.51147693E+00  7.14564698E+00
  47   47   47     Cl   17  --   1.70206852E+02  1.68351203E+01 -1.47603099E+00  7.14131413E+00
  48   48   48     Cl   17  --   1.75086859E+02  1.84425843E+01 -1.45636075E+00  7.16078430E+00
  49   49   49     Ca   20  --   2.05067170E+02  1.95827836E+01  2.31856145E+00  9.73164301E+00
  50   50   50     Ca   20  --   2.06330814E+02  1.93561015E+01  2.31996219E+00  9.73017296E+00
  51   51   51     Ca   20  --   2.48352332E+02  2.05729773E+01  2.90204511E+00  9.70481892E+00
  52   52   52     Ca   20  --   2.48014951E+02  1.95049180E+01  2.90530606E+00  9.70493279E+00
  53   53   53     Ca   20  --   2.38048420E+02  1.95071596E+01  2.56038965E+00  9.68724973E+00
  54   54   54     Ca   20  --   2.03476929E+02  1.97629018E+01  2.30561225E+00  9.72599390E+00
  55   55   55     Ca   20  --   2.11929496E+02  2.03595704E+01  2.41950162E+00  9.72912394E+00
  56   56   56     Ca   20  --   2.35720888E+02  1.97807294E+01  2.48221098E+00  9.71562825E+00
  57   57   57     Ca   20  --   2.36173596E+02  1.93601628E+01  2.48934967E+00  9.71159091E+00
  58   58   58     Ca   20  --   2.12110105E+02  2.10783450E+01  2.40106851E+00  9.72650391E+00
  59   59   59     Ca   20  --   2.05111330E+02  1.97694884E+01  2.28017072E+00  9.72450029E+00
  60   60   60     Ca   20  --   2.39079067E+02  1.93140093E+01  2.55996352E+00  9.68678083E+00
------------------------------------------------------------------------------------------------
  Sum                            8.44161261E+03  8.88986184E+02  6.39013287E-10  3.84000001E+02
```

critic2 took 50.1 s, reading the grids included, with 16 threads (Intel(R) Xeon(R) Processor).

| Element | Valence | Mean N | Hirshfeld charge (e) | Bader charge (e) |
| --- | --- | --- | --- | --- |
| Ca | 10 | 9.715 | +0.285 | +1.565 |
| Al | 3 | 2.621 | +0.379 | +2.436 |
| S | 6 | 6.259 | -0.259 | -1.498 |
| Cl | 7 | 7.136 | -0.136 | -0.811 |
| O | 6 | 6.269 | -0.269 | -1.693 |

The nominal charges are oxidation states that were assumed with the composition, and not calculated, so they need not be this structure's. Against them the mean Bader charges are Ca +1.56 for +2 (78%), Al +2.44 for +3 (81%), S -1.50 for -2 (75%), Cl -0.81 for -1 (81%) and O -1.69 for -2 (85%).

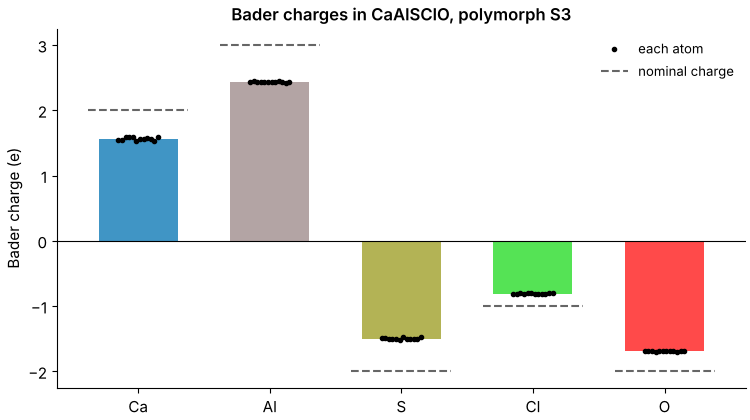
The Bader charge of each atom (dots) and each element's mean (bars), with the assumed nominal charges (dashed).

Neighbours are pairs with no third atom in the sphere that they span, and within 1.2 times either atom's nearest distance, with each distance scaled by the two covalent radii. A contact with under a fifth of the density of the densest one between the same elements is left out, as is one whose line dips twice. Along each pair's straight line the density of all electrons was interpolated, and its least value found. That lies close to the bond critical point of an unbent bond. It is low where closed shells touch, and higher where electrons are shared. Its place divides the distance into two radii.

| Pair | Distance (Å) | In the cell | Least density (e/Å³) | First radius (Å) | Second radius (Å) |
| --- | --- | --- | --- | --- | --- |
| Al4–O4 | 1.784 | 1 | 0.623 | 0.75 | 1.03 |
| Al4–O1 | 1.787 | 1 | 0.617 | 0.75 | 1.04 |
| Al3–O10 | 1.788 | 1 | 0.618 | 0.75 | 1.04 |
| Al9–O11 | 1.788 | 1 | 0.617 | 0.75 | 1.04 |
| Al2–O4 | 1.790 | 1 | 0.616 | 0.75 | 1.04 |
| Al11–O6 | 1.793 | 1 | 0.613 | 0.75 | 1.04 |
| Al2–O7 | 1.794 | 1 | 0.607 | 0.75 | 1.04 |
| Al12–O12 | 1.796 | 1 | 0.609 | 0.75 | 1.04 |
| Al2–O9 | 1.797 | 1 | 0.606 | 0.75 | 1.04 |
| Al7–O2 | 1.798 | 1 | 0.604 | 0.76 | 1.04 |
| Al9–O5 | 1.798 | 1 | 0.600 | 0.76 | 1.04 |
| Al9–O10 | 1.800 | 1 | 0.600 | 0.76 | 1.04 |
| Al6–O1 | 1.801 | 1 | 0.597 | 0.76 | 1.04 |
| Al6–O11 | 1.802 | 1 | 0.592 | 0.76 | 1.05 |
| Al12–O6 | 1.802 | 1 | 0.593 | 0.76 | 1.05 |
| Al5–O7 | 1.803 | 1 | 0.596 | 0.76 | 1.05 |
| Al10–O5 | 1.803 | 1 | 0.595 | 0.76 | 1.05 |
| Al11–O11 | 1.804 | 1 | 0.591 | 0.76 | 1.05 |
| Al11–O4 | 1.804 | 1 | 0.590 | 0.76 | 1.05 |
| Al8–O8 | 1.806 | 1 | 0.593 | 0.76 | 1.05 |
| Al5–O1 | 1.808 | 1 | 0.582 | 0.76 | 1.05 |
| Al3–O8 | 1.809 | 1 | 0.584 | 0.76 | 1.05 |
| Al8–O2 | 1.809 | 1 | 0.585 | 0.76 | 1.05 |
| Al8–O5 | 1.809 | 1 | 0.584 | 0.76 | 1.05 |
| Al1–O3 | 1.811 | 1 | 0.584 | 0.76 | 1.05 |
| Al1–O9 | 1.813 | 1 | 0.578 | 0.76 | 1.05 |
| Al7–O12 | 1.813 | 1 | 0.578 | 0.76 | 1.05 |
| Al4–O10 | 1.815 | 1 | 0.572 | 0.76 | 1.05 |
| Al7–O7 | 1.815 | 1 | 0.574 | 0.76 | 1.05 |
| Al10–O3 | 1.816 | 1 | 0.572 | 0.76 | 1.05 |
| Al3–O3 | 1.817 | 1 | 0.573 | 0.76 | 1.05 |
| Al1–O2 | 1.819 | 1 | 0.569 | 0.76 | 1.06 |
| Al5–O6 | 1.821 | 1 | 0.564 | 0.76 | 1.06 |
| Al12–O9 | 1.823 | 1 | 0.564 | 0.77 | 1.06 |
| Al10–O12 | 1.833 | 1 | 0.548 | 0.77 | 1.06 |
| Al6–O8 | 1.837 | 1 | 0.542 | 0.77 | 1.07 |
| Al4–S7 | 2.122 | 1 | 0.552 | 0.81 | 1.32 |
| Al11–S12 | 2.131 | 1 | 0.544 | 0.81 | 1.32 |
| Al9–S10 | 2.150 | 1 | 0.527 | 0.80 | 1.35 |
| Al7–S8 | 2.157 | 1 | 0.523 | 0.80 | 1.36 |
| Al8–S11 | 2.161 | 1 | 0.517 | 0.80 | 1.36 |
| Al2–S5 | 2.162 | 1 | 0.513 | 0.80 | 1.36 |
| Al10–S1 | 2.169 | 1 | 0.514 | 0.80 | 1.37 |
| Al1–S2 | 2.171 | 1 | 0.512 | 0.80 | 1.37 |
| Al12–S3 | 2.171 | 1 | 0.511 | 0.80 | 1.37 |
| Al6–S9 | 2.172 | 1 | 0.515 | 0.80 | 1.37 |
| Al3–S4 | 2.174 | 1 | 0.507 | 0.80 | 1.37 |
| Al5–S6 | 2.181 | 1 | 0.503 | 0.81 | 1.37 |
| Ca11–S12 | 2.614 | 1 | 0.281 | 1.20 | 1.41 |
| Ca6–S7 | 2.642 | 1 | 0.271 | 1.22 | 1.43 |
| Ca10–S7 | 2.673 | 1 | 0.246 | 1.23 | 1.44 |
| Ca9–S10 | 2.685 | 1 | 0.238 | 1.24 | 1.45 |
| Ca8–S5 | 2.699 | 1 | 0.220 | 1.24 | 1.46 |
| Ca7–S12 | 2.708 | 1 | 0.235 | 1.22 | 1.49 |
| Ca8–S3 | 2.721 | 1 | 0.221 | 1.25 | 1.47 |
| Ca1–S10 | 2.733 | 1 | 0.217 | 1.23 | 1.50 |
| Ca9–S4 | 2.736 | 1 | 0.213 | 1.23 | 1.50 |
| Ca2–S5 | 2.741 | 1 | 0.217 | 1.23 | 1.51 |
| Ca12–S1 | 2.757 | 1 | 0.213 | 1.24 | 1.52 |
| Ca5–S8 | 2.766 | 1 | 0.206 | 1.24 | 1.52 |
| Ca2–S1 | 2.769 | 1 | 0.203 | 1.25 | 1.52 |
| Ca5–S2 | 2.773 | 1 | 0.203 | 1.25 | 1.53 |
| Ca1–S2 | 2.779 | 1 | 0.206 | 1.25 | 1.53 |
| Ca12–S11 | 2.780 | 1 | 0.194 | 1.25 | 1.53 |
| Ca6–S3 | 2.792 | 1 | 0.197 | 1.26 | 1.54 |
| Ca10–S9 | 2.809 | 1 | 0.190 | 1.26 | 1.54 |
| Ca11–S4 | 2.813 | 1 | 0.193 | 1.27 | 1.55 |
| Ca1–S8 | 2.818 | 1 | 0.183 | 1.27 | 1.55 |
| Ca7–S6 | 2.822 | 1 | 0.186 | 1.27 | 1.55 |
| Ca2–S11 | 2.831 | 1 | 0.177 | 1.27 | 1.56 |
| Ca11–S10 | 2.847 | 1 | 0.179 | 1.28 | 1.57 |
| Ca2–S3 | 2.860 | 1 | 0.170 | 1.29 | 1.57 |
| Ca6–S5 | 2.882 | 1 | 0.167 | 1.30 | 1.59 |
| Ca1–S4 | 2.892 | 1 | 0.159 | 1.30 | 1.59 |
| Ca10–S11 | 2.900 | 1 | 0.158 | 1.30 | 1.59 |
| Ca7–S2 | 2.917 | 1 | 0.149 | 1.31 | 1.60 |
| Ca7–S8 | 2.922 | 1 | 0.146 | 1.31 | 1.61 |
| Ca6–S9 | 2.924 | 1 | 0.146 | 1.32 | 1.61 |
| Ca8–S9 | 2.966 | 1 | 0.136 | 1.33 | 1.63 |
| Ca11–S6 | 2.982 | 1 | 0.132 | 1.34 | 1.64 |
| Ca10–S1 | 3.001 | 1 | 0.127 | 1.32 | 1.68 |
| Ca9–S6 | 3.019 | 1 | 0.114 | 1.36 | 1.66 |
| Ca4–Cl10 | 2.682 | 1 | 0.215 | 1.23 | 1.45 |
| Ca3–Cl5 | 2.683 | 1 | 0.217 | 1.23 | 1.45 |
| Ca4–Cl6 | 2.686 | 1 | 0.215 | 1.24 | 1.45 |
| Ca3–Cl7 | 2.689 | 1 | 0.211 | 1.24 | 1.45 |
| Ca3–Cl11 | 2.696 | 1 | 0.203 | 1.24 | 1.46 |
| Ca4–Cl3 | 2.696 | 1 | 0.203 | 1.24 | 1.46 |
| Ca8–Cl9 | 2.697 | 1 | 0.203 | 1.24 | 1.46 |
| Ca9–Cl8 | 2.698 | 1 | 0.203 | 1.24 | 1.46 |
| Ca12–Cl1 | 2.718 | 1 | 0.201 | 1.25 | 1.47 |
| Ca5–Cl12 | 2.723 | 1 | 0.199 | 1.25 | 1.47 |
| Ca11–Cl11 | 2.726 | 1 | 0.197 | 1.25 | 1.47 |
| Ca4–Cl9 | 2.728 | 1 | 0.190 | 1.25 | 1.47 |
| Ca3–Cl8 | 2.736 | 1 | 0.187 | 1.26 | 1.48 |
| Ca6–Cl3 | 2.738 | 1 | 0.191 | 1.26 | 1.48 |
| Ca1–Cl6 | 2.743 | 1 | 0.188 | 1.26 | 1.48 |
| Ca9–Cl11 | 2.752 | 1 | 0.180 | 1.27 | 1.49 |
| Ca2–Cl5 | 2.753 | 1 | 0.183 | 1.27 | 1.49 |
| Ca10–Cl7 | 2.756 | 1 | 0.184 | 1.27 | 1.49 |
| Ca8–Cl3 | 2.764 | 1 | 0.174 | 1.27 | 1.49 |
| Ca5–Cl4 | 2.766 | 1 | 0.172 | 1.27 | 1.49 |
| Ca7–Cl10 | 2.769 | 1 | 0.179 | 1.27 | 1.50 |
| Ca12–Cl2 | 2.770 | 1 | 0.171 | 1.27 | 1.50 |
| Ca3–Cl4 | 2.781 | 1 | 0.169 | 1.28 | 1.50 |
| Ca4–Cl2 | 2.782 | 1 | 0.169 | 1.28 | 1.50 |
| Ca3–Cl2 | 2.794 | 1 | 0.167 | 1.29 | 1.51 |
| Ca9–Cl12 | 2.794 | 1 | 0.170 | 1.29 | 1.51 |
| Ca4–Cl4 | 2.810 | 1 | 0.161 | 1.29 | 1.52 |
| Ca8–Cl1 | 2.815 | 1 | 0.162 | 1.29 | 1.52 |
| Ca5–Cl6 | 2.852 | 1 | 0.149 | 1.28 | 1.57 |
| Ca12–Cl5 | 2.854 | 1 | 0.148 | 1.28 | 1.57 |
| Ca2–Cl1 | 2.877 | 1 | 0.142 | 1.29 | 1.58 |
| Ca1–Cl12 | 2.893 | 1 | 0.137 | 1.30 | 1.59 |
| Ca12–Cl7 | 2.953 | 1 | 0.114 | 1.33 | 1.62 |
| Ca5–Cl10 | 2.986 | 1 | 0.106 | 1.34 | 1.64 |
| Ca6–Cl9 | 3.013 | 1 | 0.101 | 1.36 | 1.66 |
| Ca7–Cl8 | 3.050 | 1 | 0.091 | 1.37 | 1.68 |
| Ca11–Cl8 | 3.088 | 1 | 0.086 | 1.39 | 1.70 |
| Ca10–Cl9 | 3.113 | 1 | 0.080 | 1.40 | 1.71 |
| Ca7–Cl4 | 3.178 | 1 | 0.069 | 1.43 | 1.75 |
| Ca10–Cl2 | 3.186 | 1 | 0.068 | 1.43 | 1.75 |
| Ca11–Ca9 | 3.656 | 1 | 0.048 | 1.83 | 1.83 |
| Ca6–Ca8 | 3.691 | 1 | 0.049 | 1.85 | 1.85 |
| Ca1–Ca11 | 3.942 | 1 | 0.053 | 1.77 | 2.17 |
| Ca2–Ca6 | 3.958 | 1 | 0.052 | 2.22 | 1.74 |
| Ca1–Ca7 | 3.986 | 1 | 0.043 | 2.19 | 1.79 |
| Ca10–Ca2 | 3.997 | 1 | 0.041 | 1.80 | 2.20 |

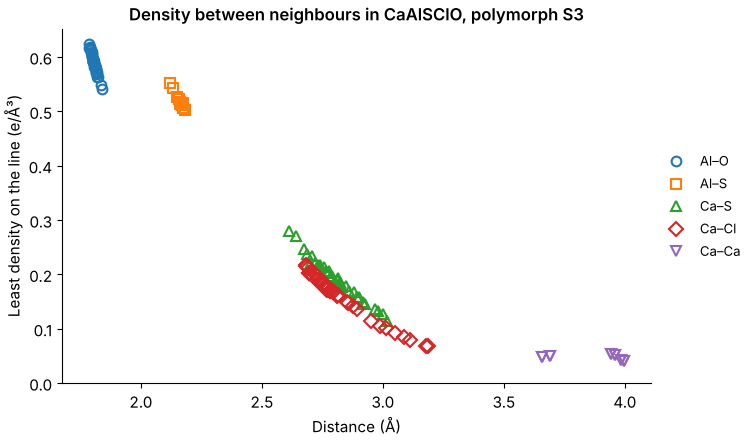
The least electron density on the straight line between each pair of neighbours, against their distance.

This is the density in e/Å³ along the densest contact of each pair of elements, against the share of the way from the first atom to the second.

| Share | Al–O, 1.78 Å | Al–S, 2.12 Å | Ca–S, 2.61 Å | Ca–Cl, 2.68 Å | Ca–Ca, 3.94 Å |
| --- | --- | --- | --- | --- | --- |
| 0.15 | 26 | 16.1 | 6.16 | 6.03 | 3.24 |
| 0.20 | 10.9 | 5.42 | 4.25 | 4.08 | 1.15 |
| 0.25 | 4.34 | 1.88 | 2.4 | 2.22 | 0.363 |
| 0.30 | 1.81 | 0.832 | 1.2 | 1.07 | 0.128 |
| 0.35 | 0.906 | 0.573 | 0.606 | 0.514 | 0.0675 |
| 0.40 | 0.644 | 0.563 | 0.353 | 0.283 | 0.0545 |
| 0.45 | 0.644 | 0.635 | 0.282 | 0.218 | 0.0528 |
| 0.50 | 0.777 | 0.747 | 0.307 | 0.243 | 0.053 |
| 0.55 | 1.02 | 0.888 | 0.396 | 0.333 | 0.0529 |
| 0.60 | 1.41 | 1.05 | 0.546 | 0.498 | 0.0547 |
| 0.65 | 1.98 | 1.22 | 0.759 | 0.762 | 0.0679 |
| 0.70 | 2.8 | 1.39 | 1.02 | 1.15 | 0.129 |
| 0.75 | 3.96 | 1.69 | 1.29 | 1.63 | 0.365 |
| 0.80 | 5.44 | 3.38 | 1.7 | 2.11 | 1.16 |
| 0.85 | 7.39 | 13.1 | 4.8 | 3.96 | 3.25 |

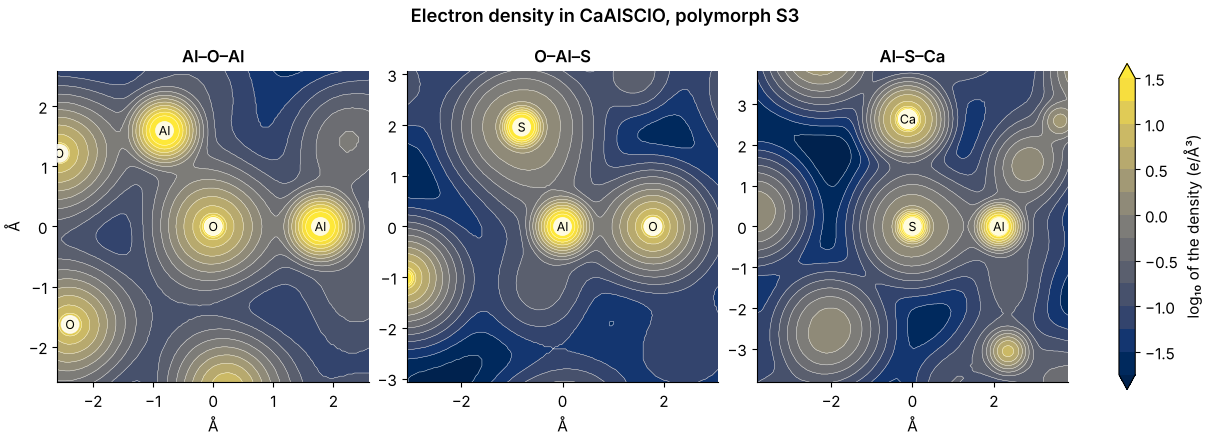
The density of all electrons in planes through Al–O–Al, O–Al–S and Al–S–Ca, with contours a quarter of a decade apart. Atoms within 0.35 Å of a plane are labelled.

The electron localisation function, ELF, is near 1 where electrons pair, 0.5 in a uniform gas, and near 0 between closed shells. It was found from the smooth valence orbitals on a grid of 48×70×98 points, so it is only qualitative near a nucleus, and means nothing inside the cores. These are its values along the same lines.

| Share | Al–O | Al–S | Ca–S | Ca–Cl | Ca–Ca |
| --- | --- | --- | --- | --- | --- |
| 0.25 | 0.20 | 0.48 | 0.84 | 0.85 | 0.42 |
| 0.30 | 0.40 | 0.69 | 0.72 | 0.75 | 0.07 |
| 0.35 | 0.58 | 0.81 | 0.40 | 0.41 | 0.03 |
| 0.40 | 0.71 | 0.85 | 0.15 | 0.12 | 0.04 |
| 0.45 | 0.78 | 0.88 | 0.13 | 0.09 | 0.06 |
| 0.50 | 0.82 | 0.88 | 0.34 | 0.24 | 0.07 |
| 0.55 | 0.85 | 0.88 | 0.68 | 0.60 | 0.06 |
| 0.60 | 0.86 | 0.87 | 0.85 | 0.81 | 0.04 |
| 0.65 | 0.86 | 0.84 | 0.89 | 0.87 | 0.03 |
| 0.70 | 0.85 | 0.78 | 0.89 | 0.88 | 0.07 |
| 0.75 | 0.80 | 0.66 | 0.86 | 0.87 | 0.42 |

| Pair | Mean ELF where the density is least |
| --- | --- |
| Al–O | 0.74 |
| Al–S | 0.86 |
| Ca–S | 0.10 |
| Ca–Cl | 0.07 |
| Ca–Ca | 0.04 |

Only the outer shell of Al counts in this ELF, which raises it beside that element even where a bond is ionic. A high value there doesn't show covalent bonding.

Its maxima above 0.6 that lie over 0.45 Å from every nucleus mark bonding pairs, lone pairs, or the closed outer shell of an anion or a cation. One this close to a heavy atom can lie inside its core. In a void with almost no density the function is unreliable. Those over 0.5 Å beyond the nearest atom's covalent radius aren't listed. This is the highest beside each site.

| Nearest site | ELF | Fractional position | Distance (Å) | Next nearest | Its distance (Å) |
| --- | --- | --- | --- | --- | --- |
| S2 | 0.91 | 0.875 0.029 0.796 | 0.83 | Ca7 | 2.11 |
| S10 | 0.91 | 0.542 0.600 0.786 | 0.87 | Ca9 | 1.84 |
| S5 | 0.91 | 0.229 0.000 0.194 | 0.87 | Ca8 | 1.95 |
| S12 | 0.91 | 0.979 0.186 0.857 | 0.89 | Al11 | 2.52 |
| S8 | 0.91 | 0.375 0.986 0.776 | 0.90 | Ca5 | 1.91 |
| S1 | 0.91 | 0.896 0.557 0.204 | 0.93 | Ca10 | 2.09 |
| S3 | 0.91 | 0.750 0.886 0.224 | 0.88 | Ca2 | 2.01 |
| S9 | 0.91 | 0.542 0.257 0.204 | 0.91 | Ca6 | 2.13 |
| S7 | 0.91 | 0.792 0.414 0.143 | 0.90 | Al4 | 2.51 |
| S11 | 0.91 | 0.396 0.600 0.214 | 0.90 | Ca12 | 1.99 |
| S4 | 0.91 | 0.208 0.671 0.786 | 0.83 | Ca9 | 2.20 |
| S6 | 0.90 | 0.417 0.271 0.776 | 0.91 | Ca7 | 1.99 |
| Al12 | 0.90 | 0.646 0.957 0.122 | 1.07 | S3 | 1.11 |
| Al10 | 0.90 | 0.750 0.657 0.122 | 1.04 | S1 | 1.14 |
| Cl12 | 0.90 | 0.500 0.843 0.571 | 0.77 | Ca5 | 3.08 |
| Cl5 | 0.90 | 0.729 0.729 0.429 | 0.80 | Ca3 | 3.09 |
| Al3 | 0.90 | 0.083 0.614 0.878 | 1.04 | S4 | 1.13 |
| Al1 | 0.90 | 0.979 0.900 0.878 | 1.04 | S2 | 1.13 |
| Cl6 | 0.90 | 0.042 0.843 0.582 | 0.77 | Ca1 | 3.10 |
| Cl1 | 0.90 | 0.271 0.743 0.429 | 0.84 | Ca12 | 3.09 |
| Al6 | 0.90 | 0.396 0.314 0.122 | 1.04 | S9 | 1.13 |
| Cl9 | 0.89 | 0.083 0.200 0.347 | 0.79 | Ca10 | 2.35 |
| Al5 | 0.89 | 0.333 0.243 0.878 | 1.02 | S6 | 1.17 |
| Cl2 | 0.89 | 0.688 0.429 0.378 | 0.78 | Ca12 | 2.03 |
| Cl8 | 0.89 | 0.667 0.386 0.653 | 0.77 | Ca7 | 2.30 |
| Cl4 | 0.89 | 0.083 0.157 0.622 | 0.79 | Ca5 | 2.04 |
| Cl3 | 0.89 | 0.667 0.957 0.418 | 0.82 | Ca4 | 2.90 |
| Cl11 | 0.89 | 0.104 0.614 0.571 | 0.76 | Ca3 | 2.75 |
| Cl10 | 0.89 | 0.438 0.100 0.612 | 0.78 | Ca5 | 2.23 |
| Cl7 | 0.89 | 0.312 0.371 0.429 | 0.76 | Ca3 | 2.92 |
| Ca6 | 0.88 | 0.792 0.143 0.194 | 0.64 | S7 | 2.48 |
| Ca12 | 0.88 | 0.521 0.657 0.296 | 0.63 | Cl1 | 2.49 |
| Ca5 | 0.88 | 0.229 0.929 0.704 | 0.59 | S2 | 2.58 |
| Ca1 | 0.87 | 0.750 0.800 0.776 | 0.58 | S10 | 2.42 |
| Ca2 | 0.87 | 0.000 0.786 0.214 | 0.65 | S5 | 2.51 |
| Ca11 | 0.87 | 0.958 0.457 0.806 | 0.68 | S12 | 2.50 |
| Ca7 | 0.87 | 0.625 0.157 0.776 | 0.61 | S8 | 2.54 |
| Ca9 | 0.87 | 0.396 0.529 0.724 | 0.59 | S6 | 2.43 |
| Ca10 | 0.87 | 0.125 0.443 0.224 | 0.61 | S11 | 2.47 |
| Ca4 | 0.87 | 0.750 0.171 0.469 | 0.63 | Cl2 | 2.30 |
| Ca3 | 0.87 | 0.021 0.414 0.531 | 0.64 | Cl4 | 2.35 |
| Ca8 | 0.87 | 0.354 0.057 0.265 | 0.59 | S9 | 2.42 |
| O4 | 0.87 | 0.812 0.200 0.010 | 0.66 | Al11 | 1.17 |
| O10 | 0.87 | 0.938 0.400 0.990 | 0.64 | Al4 | 1.18 |
| O9 | 0.87 | 0.812 0.943 0.031 | 0.68 | Al12 | 1.15 |
| O6 | 0.87 | 0.479 0.143 0.969 | 0.65 | Al5 | 1.17 |
| O8 | 0.87 | 0.292 0.457 0.031 | 0.68 | Al6 | 1.16 |
| O11 | 0.87 | 0.500 0.357 0.010 | 0.64 | Al6 | 1.16 |
| O2 | 0.87 | 0.146 0.814 0.969 | 0.67 | Al1 | 1.16 |
| O5 | 0.87 | 0.479 0.614 0.031 | 0.69 | Al8 | 1.12 |
| O7 | 0.87 | 0.167 0.029 0.000 | 0.68 | Al2 | 1.13 |
| O3 | 0.87 | 0.938 0.757 0.969 | 0.67 | Al1 | 1.14 |
| O12 | 0.86 | 0.604 0.886 0.041 | 0.67 | Al12 | 1.14 |
| O1 | 0.86 | 0.146 0.271 0.031 | 0.65 | Al4 | 1.16 |

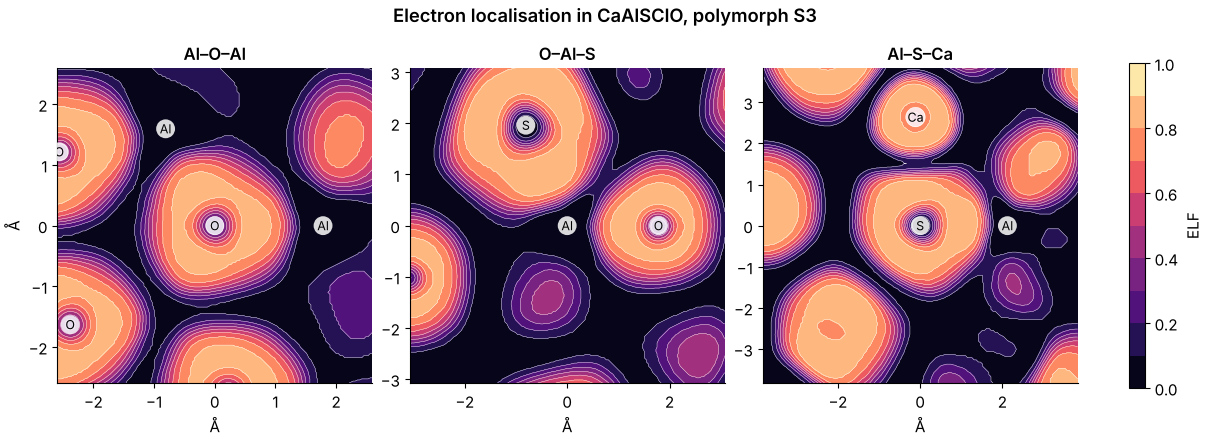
The electron localisation function of the valence electrons in planes through Al–O–Al, O–Al–S and Al–S–Ca. Atoms within 0.35 Å of a plane are labelled, and values inside their cores mean nothing. Any specks or ragged edges where the density is low are numerical noise.

VASP averages an electron's electrostatic energy in the smooth density over a small sphere round each nucleus. Between atoms of one element, a lower energy tends to bind the core electrons more tightly. It isn't a core level, which also feels exchange and correlation, and the true shape of the atom's own shells inside its sphere. So calculated core levels can split by more or less. These are VASP's values in eV, with the atoms in order of atomic number.

```
 average (electrostatic) potential at core
       1-121.4063       2-121.5299       3-121.5046       4-121.2811       5-121.5513
       6-121.4278       7-121.4756       8-121.5934       9-121.4944      10-121.3936
      11-121.4765      12-121.4910      13 -79.4998      14 -79.3823      15 -79.5188
      16 -79.1076      17 -79.4629      18 -79.4317      19 -79.4568      20 -79.5315
      21 -79.3913      22 -79.5094      23 -79.1665      24 -79.4775      25-139.1039
      26-139.1232      27-139.2989      28-139.3769      29-139.2807      30-139.2645
      31-138.8670      32-139.2913      33-139.1740      34-139.2947      35-139.3272
      36-138.9005      37-149.3298      38-149.9883      39-149.6420      40-149.9904
      41-149.5242      42-149.5432      43-149.6393      44-149.8328      45-149.8034
      46-149.6180      47-149.7102      48-149.3480      49 -99.5042      50 -99.4923
      51-100.0835      52-100.0646      53 -99.8871      54 -99.4484      55 -99.6585
      56 -99.6635      57 -99.7378      58 -99.6535      59 -99.5133      60 -99.8762
```

| Site | Energy at the core (eV) | Below the element's mean (eV) | Madelung potential of the Bader charges (V) | Of the nominal charges (V) |
| --- | --- | --- | --- | --- |
| Ca1 | -99.504 | -0.21 | -13.75 | -18.11 |
| Ca2 | -99.492 | -0.22 | -13.85 | -18.23 |
| Ca3 | -100.084 | +0.37 | -14.91 | -18.50 |
| Ca4 | -100.065 | +0.35 | -14.94 | -18.54 |
| Ca5 | -99.887 | +0.17 | -14.83 | -19.03 |
| Ca6 | -99.448 | -0.27 | -13.09 | -17.20 |
| Ca7 | -99.659 | -0.06 | -14.07 | -18.36 |
| Ca8 | -99.663 | -0.05 | -14.94 | -19.25 |
| Ca9 | -99.738 | +0.02 | -14.87 | -19.13 |
| Ca10 | -99.653 | -0.06 | -14.05 | -18.36 |
| Ca11 | -99.513 | -0.20 | -12.90 | -16.96 |
| Ca12 | -99.876 | +0.16 | -14.87 | -19.06 |
| Al1 | -79.500 | +0.09 | -23.59 | -28.42 |
| Al2 | -79.382 | -0.03 | -23.49 | -28.05 |
| Al3 | -79.519 | +0.11 | -23.17 | -27.67 |
| Al4 | -79.108 | -0.30 | -22.93 | -27.40 |
| Al5 | -79.463 | +0.05 | -23.44 | -28.01 |
| Al6 | -79.432 | +0.02 | -23.08 | -27.57 |
| Al7 | -79.457 | +0.05 | -23.77 | -28.56 |
| Al8 | -79.531 | +0.12 | -23.54 | -28.25 |
| Al9 | -79.391 | -0.02 | -23.38 | -27.85 |
| Al10 | -79.509 | +0.10 | -23.72 | -28.64 |
| Al11 | -79.166 | -0.24 | -22.86 | -27.41 |
| Al12 | -79.478 | +0.07 | -23.50 | -28.16 |
| S1 | -139.104 | -0.09 | +14.08 | +18.18 |
| S2 | -139.123 | -0.07 | +14.10 | +18.21 |
| S3 | -139.299 | +0.11 | +14.80 | +19.23 |
| S4 | -139.377 | +0.19 | +14.88 | +19.31 |
| S5 | -139.281 | +0.09 | +15.36 | +20.05 |
| S6 | -139.264 | +0.07 | +14.50 | +18.77 |
| S7 | -138.867 | -0.32 | +14.82 | +19.53 |
| S8 | -139.291 | +0.10 | +14.75 | +18.99 |
| S9 | -139.174 | -0.02 | +14.24 | +18.51 |
| S10 | -139.295 | +0.10 | +15.45 | +20.14 |
| S11 | -139.327 | +0.14 | +14.78 | +19.03 |
| S12 | -138.900 | -0.29 | +14.81 | +19.55 |
| Cl1 | -149.330 | -0.33 | +4.29 | +5.27 |
| Cl2 | -149.988 | +0.32 | +5.72 | +6.99 |
| Cl3 | -149.642 | -0.02 | +4.63 | +5.84 |
| Cl4 | -149.990 | +0.33 | +5.69 | +6.97 |
| Cl5 | -149.524 | -0.14 | +4.62 | +5.75 |
| Cl6 | -149.543 | -0.12 | +4.67 | +5.82 |
| Cl7 | -149.639 | -0.02 | +4.99 | +6.14 |
| Cl8 | -149.833 | +0.17 | +5.69 | +6.98 |
| Cl9 | -149.803 | +0.14 | +5.68 | +6.97 |
| Cl10 | -149.618 | -0.05 | +4.93 | +6.06 |
| Cl11 | -149.710 | +0.05 | +4.85 | +6.13 |
| Cl12 | -149.348 | -0.32 | +4.24 | +5.21 |
| O1 | -121.406 | -0.06 | +28.63 | +35.40 |
| O2 | -121.530 | +0.06 | +27.89 | +34.27 |
| O3 | -121.505 | +0.04 | +28.06 | +34.49 |
| O4 | -121.281 | -0.19 | +28.73 | +35.40 |
| O5 | -121.551 | +0.08 | +27.93 | +34.32 |
| O6 | -121.428 | -0.04 | +28.36 | +35.01 |
| O7 | -121.476 | +0.01 | +27.79 | +34.17 |
| O8 | -121.593 | +0.12 | +28.24 | +34.82 |
| O9 | -121.494 | +0.03 | +28.05 | +34.48 |
| O10 | -121.394 | -0.08 | +28.72 | +35.34 |
| O11 | -121.477 | +0.01 | +28.59 | +35.37 |
| O12 | -121.491 | +0.02 | +27.78 | +34.16 |

The Madelung potentials are Ewald sums over point charges at the other nuclei. A higher one binds electrons more tightly, but it leaves out the atom's own charge and the shapes of its neighbours, so it need not follow small shifts. Their energy, E = ½ Σ qV, is -15.31 eV per atom with the Bader charges and -23.48 with the nominal ones.

## Thermal expansion and heat capacity of polymorph S3

The phonons here are calculated in the learned interatomic potential that was used for the structure search.

A harmonic crystal doesn't expand. A real one does because its frequencies change with strain, so that straining it can lower the phonons' free energy at the cost of some elastic energy. Two routes are taken. The first expands to first order about the static structure, which gives every direction. The second finds the least of the free energy over several volumes, which also gives the bulk modulus against temperature, but it keeps the static shape of the cell at each volume. Neither includes the change of frequency that the phonons' own amplitudes bring.

### Polymorph S3

The structure (P1, 60 atoms) was taken from DFT and relaxed again in the learned potential, since phonons need a structure at rest in the forces that are used. Its volume went from 20.849 to 20.914 Å³ per atom, a change of 0.3%, and the furthest that an atom moved within the cell was 0.047 Å. The conventional cell is then a = 7.365, b = 11.388 and c = 16.185 Å, with α = 71.1°, β = 85.3° and γ = 77.7°.

The force constants come from moving each of the 60 atoms of the primitive cell by ±0.02 Å along three axes, in a supercell of 300 atoms whose shortest repeat is 18.3 Å. On a mesh of 10×6×4 wave vectors, which avoids Γ, the frequencies reach 24.04 THz and average 9.09 THz. The lowest is 0.27 THz, so none is imaginary.

The mesh's modes are spread as follows, per atom of the crystal. Each mode is divided among the elements by their shares of its kinetic energy.

| Frequency (THz) | All | O | Al | S | Cl | Ca |
| --- | --- | --- | --- | --- | --- | --- |
| 0.00 to 0.80 | 0.0060 | 0.0005 | 0.0009 | 0.0012 | 0.0017 | 0.0017 |
| 0.80 to 1.60 | 0.0692 | 0.0023 | 0.0039 | 0.0086 | 0.0345 | 0.0198 |
| 1.60 to 2.40 | 0.1690 | 0.0044 | 0.0070 | 0.0277 | 0.0781 | 0.0519 |
| 2.40 to 3.21 | 0.2240 | 0.0062 | 0.0100 | 0.0400 | 0.0861 | 0.0818 |
| 3.21 to 4.01 | 0.2047 | 0.0088 | 0.0153 | 0.0403 | 0.0799 | 0.0605 |
| 4.01 to 4.81 | 0.2104 | 0.0119 | 0.0207 | 0.0539 | 0.0738 | 0.0502 |
| 4.81 to 5.61 | 0.2229 | 0.0139 | 0.0245 | 0.0637 | 0.0713 | 0.0495 |
| 5.61 to 6.41 | 0.2079 | 0.0140 | 0.0246 | 0.0612 | 0.0563 | 0.0518 |
| 6.41 to 7.21 | 0.2117 | 0.0209 | 0.0305 | 0.0579 | 0.0430 | 0.0593 |
| 7.21 to 8.01 | 0.2232 | 0.0228 | 0.0269 | 0.0517 | 0.0461 | 0.0757 |
| 8.01 to 8.81 | 0.1618 | 0.0254 | 0.0245 | 0.0339 | 0.0223 | 0.0557 |
| 8.81 to 9.62 | 0.1057 | 0.0302 | 0.0235 | 0.0239 | 0.0057 | 0.0224 |
| 9.62 to 10.42 | 0.0917 | 0.0356 | 0.0191 | 0.0229 | 0.0007 | 0.0134 |
| 10.42 to 11.22 | 0.0696 | 0.0298 | 0.0207 | 0.0156 | 0.0002 | 0.0033 |
| 11.22 to 12.02 | 0.0567 | 0.0229 | 0.0182 | 0.0142 | 0.0001 | 0.0012 |
| 12.02 to 12.82 | 0.0450 | 0.0152 | 0.0152 | 0.0138 | 0.0000 | 0.0007 |
| 12.82 to 13.62 | 0.0228 | 0.0043 | 0.0116 | 0.0067 | 0.0000 | 0.0001 |
| 13.62 to 14.42 | 0.0333 | 0.0055 | 0.0187 | 0.0089 | 0.0000 | 0.0001 |
| 14.42 to 15.22 | 0.0496 | 0.0070 | 0.0301 | 0.0123 | 0.0001 | 0.0001 |
| 15.22 to 16.03 | 0.0321 | 0.0033 | 0.0210 | 0.0077 | 0.0000 | 0.0001 |
| 16.03 to 16.83 | 0.0700 | 0.0052 | 0.0533 | 0.0113 | 0.0000 | 0.0001 |
| 16.83 to 17.63 | 0.0794 | 0.0064 | 0.0595 | 0.0134 | 0.0001 | 0.0001 |
| 17.63 to 18.43 | 0.0333 | 0.0033 | 0.0228 | 0.0072 | 0.0000 | 0.0001 |
| 19.23 to 20.03 | 0.0528 | 0.0385 | 0.0140 | 0.0002 | 0.0000 | 0.0000 |
| 20.03 to 20.83 | 0.0839 | 0.0617 | 0.0218 | 0.0004 | 0.0000 | 0.0000 |
| 20.83 to 21.64 | 0.0528 | 0.0397 | 0.0127 | 0.0003 | 0.0000 | 0.0000 |
| 21.64 to 22.44 | 0.0756 | 0.0607 | 0.0145 | 0.0003 | 0.0000 | 0.0001 |
| 22.44 to 23.24 | 0.0744 | 0.0570 | 0.0169 | 0.0004 | 0.0000 | 0.0001 |
| 23.24 to 24.04 | 0.0606 | 0.0424 | 0.0175 | 0.0005 | 0.0000 | 0.0001 |

#### Heat capacity and entropy

With x = hν/kT, a mode adds k·x²eˣ/(eˣ − 1)² to the heat capacity, k[x/(eˣ − 1) − ln(1 − e⁻ˣ)] to the entropy, and hν/2 + kT ln(1 − e⁻ˣ) to the free energy. These are averaged over the mesh, and given per atom. The mean square frequency is 122.87 THz², which corresponds to a Debye temperature of (h/k)·√(5⟨ν²⟩/3) = 687 K.

| T (K) | Free energy (meV) | Energy (meV) | Entropy (k) | Cv (k) | Cv (J/(g K)) |
| --- | --- | --- | --- | --- | --- |
| 0 | 56.39 | 56.39 | 0.0000 | 0.0000 | 0.0000 |
| 30 | 56.33 | 56.56 | 0.0885 | 0.2199 | 0.0607 |
| 40 | 56.22 | 56.82 | 0.1730 | 0.3777 | 0.1043 |
| 50 | 56.03 | 57.21 | 0.2751 | 0.5440 | 0.1502 |
| 75 | 55.12 | 58.83 | 0.5727 | 0.9425 | 0.2602 |
| 100 | 53.55 | 61.23 | 0.8910 | 1.2736 | 0.3517 |
| 125 | 51.29 | 64.26 | 1.2045 | 1.5363 | 0.4242 |
| 150 | 48.37 | 67.81 | 1.5039 | 1.7467 | 0.4823 |
| 200 | 40.68 | 76.05 | 2.0523 | 2.0618 | 0.5693 |
| 250 | 30.77 | 85.44 | 2.5375 | 2.2826 | 0.6302 |
| 300 | 18.89 | 95.63 | 2.9685 | 2.4407 | 0.6739 |
| 350 | 5.26 | 106.41 | 3.3538 | 2.5556 | 0.7056 |
| 400 | −9.95 | 117.61 | 3.7009 | 2.6406 | 0.7291 |
| 450 | −26.59 | 129.14 | 4.0157 | 2.7045 | 0.7467 |
| 500 | −44.52 | 140.90 | 4.3033 | 2.7535 | 0.7602 |
| 600 | −83.85 | 164.94 | 4.8119 | 2.8218 | 0.7791 |
| 700 | −127.25 | 189.46 | 5.2504 | 2.8658 | 0.7912 |
| 800 | −174.18 | 214.29 | 5.6351 | 2.8955 | 0.7995 |
| 900 | −224.25 | 239.34 | 5.9775 | 2.9165 | 0.8052 |
| 1000 | −277.11 | 264.54 | 6.2856 | 2.9318 | 0.8095 |

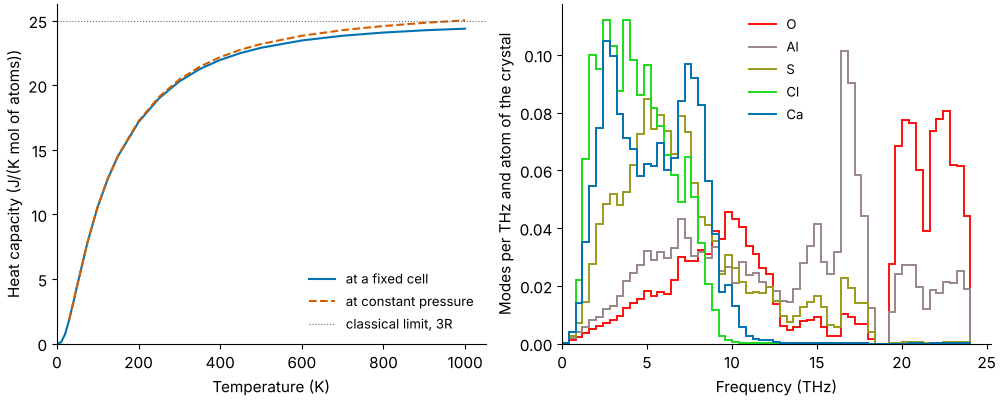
The lattice's heat capacity in S3 (left), and the density of the phonons from which it comes, divided among the elements by their shares of each mode's kinetic energy (right).

#### Stiffness

The cell was strained by ±0.6% in each of the six Voigt directions, with shears as engineering strains, and its atoms were relaxed each time. x, y and z are the Cartesian axes in which the conventional cell's unit vectors are a = (1.000, 0.000, 0.000), b = (0.213, 0.977, 0.000), c = (0.082, 0.314, 0.946). Stresses are in GPa, and positive in tension.

| Strain | xx | yy | zz | yz | xz | xy | Energy (meV/atom) | Largest shift (Å) |
| --- | --- | --- | --- | --- | --- | --- | --- | --- |
| +xx | 0.577 | 0.139 | 0.088 | 0.010 | 0.010 | 0.016 | 0.231 | 0.025 |
| −xx | −0.589 | −0.142 | −0.091 | −0.011 | −0.008 | −0.018 | 0.234 | 0.024 |
| +yy | 0.139 | 0.572 | 0.113 | 0.018 | −0.008 | −0.004 | 0.229 | 0.025 |
| −yy | −0.143 | −0.585 | −0.119 | −0.018 | 0.010 | 0.001 | 0.232 | 0.025 |
| +zz | 0.086 | 0.114 | 0.302 | 0.009 | −0.002 | −0.012 | 0.119 | 0.033 |
| −zz | −0.093 | −0.119 | −0.310 | −0.007 | 0.007 | 0.012 | 0.121 | 0.033 |
| +yz | 0.010 | 0.018 | 0.007 | 0.082 | 0.003 | 0.003 | 0.036 | 0.016 |
| −yz | −0.011 | −0.017 | −0.009 | −0.082 | −0.002 | −0.003 | 0.036 | 0.016 |
| +xz | 0.008 | −0.008 | −0.005 | 0.002 | 0.080 | 0.013 | 0.031 | 0.028 |
| −xz | −0.010 | 0.010 | 0.004 | −0.003 | −0.079 | −0.013 | 0.035 | 0.030 |
| +xy | 0.017 | −0.002 | −0.012 | 0.003 | 0.013 | 0.178 | 0.074 | 0.009 |
| −xy | −0.018 | 0.003 | 0.011 | −0.003 | −0.013 | −0.177 | 0.074 | 0.009 |

Each column of the stiffness is the difference between two such stresses over 0.012. So C₁₁ = (0.577 − (−0.589))/0.012 = 97.2 GPa. Making the matrix symmetric and giving it the relaxed structure's symmetry changes no entry by more than 0.1 GPa.

| C (GPa) | xx | yy | zz | yz | xz | xy |
| --- | --- | --- | --- | --- | --- | --- |
| xx | 97.2 | 23.4 | 14.9 | 1.8 | 1.5 | 2.9 |
| yy | 23.4 | 96.4 | 19.4 | 3.0 | −1.5 | −0.4 |
| zz | 14.9 | 19.4 | 51.0 | 1.3 | −0.7 | −2.0 |
| yz | 1.8 | 3.0 | 1.3 | 13.7 | 0.4 | 0.5 |
| xz | 1.5 | −1.5 | −0.7 | 0.4 | 13.2 | 2.1 |
| xy | 2.9 | −0.4 | −2.0 | 0.5 | 2.1 | 29.6 |

Its least eigenvalue is 12.7 GPa, so it resists every strain. Its inverse is the compliance S, and one over the sum of S's upper left nine entries is the static bulk modulus under even pressure, 35.8 GPa.

#### Grüneisen parameters

The force constants were calculated again in each of the twelve strained cells. A mode with eigenvector e and angular frequency ω then has γᵢ = −⟨e|∂D/∂εᵢ|e⟩/(2ω²) = −∂ln ω/∂εᵢ, where D is the dynamical matrix, and its volume parameter is the mean of γ along x, y and z. The optical modes at Γ are these. Modes within 0.005 THz share their mean. No separate long-range electric term is added to the phonons, so the splitting of longitudinal from transverse optical modes is missing at Γ and rough near it.

| Mode | THz | Mostly | γ xx | γ yy | γ zz | γ volume |
| --- | --- | --- | --- | --- | --- | --- |
| 4 | 1.14 | Cl 71% | 6.57 | −0.89 | 0.49 | 2.06 |
| 5 | 1.24 | Cl 47% | 3.34 | −1.82 | 1.42 | 0.98 |
| 6 | 1.45 | Cl 45% | 2.52 | 0.77 | −2.64 | 0.22 |
| 7 | 1.54 | Cl 47% | 2.32 | 0.49 | −2.39 | 0.14 |
| 8 | 1.56 | Cl 47% | −1.07 | −0.67 | −0.19 | −0.64 |
| 9 | 1.64 | Cl 65% | 1.99 | 1.00 | −1.48 | 0.51 |
| 10 | 1.78 | Cl 44% | 0.30 | −1.51 | −0.14 | −0.45 |
| 11 | 1.94 | Ca 35% | 2.13 | −1.89 | 1.36 | 0.53 |
| 12 | 2.07 | Cl 40% | 0.47 | 0.17 | 0.63 | 0.42 |
| 13 | 2.11 | Ca 44% | 1.30 | 0.65 | 0.37 | 0.77 |
| 14 | 2.18 | Cl 40% | 2.08 | 0.21 | 1.36 | 1.22 |
| 15 | 2.23 | Cl 43% | 0.86 | 0.27 | 0.80 | 0.64 |
| 16 | 2.29 | Cl 52% | 1.09 | 0.04 | 0.68 | 0.60 |
| 17 | 2.33 | Cl 44% | 1.84 | 1.11 | −0.43 | 0.84 |
| 18 | 2.48 | Ca 32% | 1.17 | 1.22 | 1.54 | 1.31 |
| 19 | 2.55 | Ca 39% | 0.89 | 0.64 | 0.66 | 0.73 |
| 20 | 2.63 | Ca 46% | 2.68 | 1.20 | 3.22 | 2.37 |
| 21 | 2.64 | Ca 44% | 0.69 | 2.47 | 1.45 | 1.54 |
| 22 | 2.70 | Cl 53% | 2.07 | 0.72 | 1.41 | 1.40 |
| 23 | 2.75 | Cl 42% | 2.12 | 0.85 | 0.35 | 1.11 |
| 24 | 2.80 | Ca 33% | 0.93 | 0.12 | 0.94 | 0.66 |
| 25 | 2.91 | Cl 49% | 2.29 | −0.06 | 2.41 | 1.55 |
| 26 | 2.96 | Ca 39% | 0.88 | 0.58 | 0.77 | 0.74 |
| 27 | 3.05 | Ca 41% | 1.31 | 0.78 | 1.48 | 1.19 |
| 28 | 3.21 | Cl 34% | 0.36 | 0.37 | 0.33 | 0.36 |
| 29 | 3.27 | Cl 42% | 0.65 | 0.30 | −0.21 | 0.25 |
| 30 | 3.29 | Cl 61% | 1.06 | 0.52 | 0.36 | 0.65 |
| 31 | 3.36 | Ca 52% | 1.31 | 1.35 | 0.89 | 1.18 |
| 32 | 3.42 | Cl 51% | 0.89 | 0.74 | 1.10 | 0.91 |
| 33 | 3.52 | Cl 39% | 1.61 | 1.11 | 0.65 | 1.13 |
| 34 | 3.59 | Cl 40% | 1.59 | 0.79 | 0.41 | 0.93 |
| 35 | 3.67 | Cl 55% | 1.35 | 1.99 | 1.75 | 1.70 |
| 36 | 3.72 | Cl 54% | 0.98 | 1.03 | 1.12 | 1.04 |
| 37 | 3.72 | Cl 56% | 0.98 | 1.03 | 1.12 | 1.04 |
| 38 | 3.76 | Ca 36% | 0.84 | 0.74 | 0.39 | 0.66 |
| 39 | 3.83 | Cl 54% | 1.74 | 0.82 | 0.70 | 1.09 |
| 40 | 3.88 | Cl 44% | 1.07 | 1.10 | 0.92 | 1.03 |
| 41 | 3.99 | Cl 47% | 1.57 | 0.86 | 0.30 | 0.91 |
| 42 | 4.09 | Cl 39% | 0.86 | 0.94 | 0.69 | 0.83 |
| 43 | 4.11 | Cl 30% | 0.56 | 0.76 | 0.28 | 0.54 |
| 44 | 4.15 | Cl 49% | 1.41 | 1.07 | 1.01 | 1.16 |
| 45 | 4.21 | Cl 50% | 1.44 | 0.85 | 0.71 | 1.00 |
| 46 | 4.34 | Ca 39% | 1.38 | 0.35 | 0.47 | 0.73 |
| 47 | 4.43 | S 43% | 0.90 | 0.81 | 0.58 | 0.76 |
| 48 | 4.52 | S 43% | 1.06 | 0.67 | 0.49 | 0.74 |
| 49 | 4.57 | Cl 34% | 0.98 | 0.99 | 0.94 | 0.97 |
| 50 | 4.60 | Cl 41% | 1.17 | 1.00 | 0.88 | 1.01 |
| 51 | 4.64 | S 41% | 1.01 | 0.95 | 0.75 | 0.90 |
| 52 | 4.66 | Ca 32% | 1.29 | 1.00 | 0.61 | 0.97 |
| 53 | 4.77 | Ca 35% | 1.24 | 1.03 | 0.79 | 1.02 |
| 54 | 4.86 | S 40% | 1.23 | 0.95 | 0.44 | 0.88 |
| 55 | 4.90 | S 29% | 1.07 | 1.17 | 0.52 | 0.92 |
| 56 | 4.96 | Cl 50% | 1.08 | 0.93 | 0.55 | 0.86 |
| 57 | 4.98 | Cl 29% | 0.81 | 0.77 | 0.68 | 0.75 |
| 58 | 5.09 | S 36% | 0.55 | 0.88 | 0.70 | 0.71 |
| 59 | 5.16 | Cl 43% | 1.08 | 0.88 | 0.88 | 0.94 |
| 60 | 5.19 | Al 32% | 0.95 | 0.49 | 0.50 | 0.64 |
| 61 | 5.23 | Cl 25% | 0.79 | 0.58 | 0.61 | 0.66 |
| 62 | 5.28 | Cl 34% | 1.15 | 1.08 | 0.93 | 1.05 |
| 63 | 5.34 | Cl 40% | 1.55 | 1.06 | 1.04 | 1.21 |
| 64 | 5.37 | Cl 36% | 0.98 | 1.41 | 0.80 | 1.07 |
| 65 | 5.46 | Ca 28% | 0.89 | 1.00 | 0.94 | 0.94 |
| 66 | 5.56 | S 40% | 0.88 | 1.15 | 0.81 | 0.95 |
| 67 | 5.60 | S 39% | 0.79 | 1.04 | 0.66 | 0.83 |
| 68 | 5.69 | Cl 30% | 0.77 | 0.70 | 0.67 | 0.71 |
| 69 | 5.74 | S 39% | 0.24 | 0.73 | 0.41 | 0.46 |
| 70 | 5.76 | Cl 43% | 0.88 | 0.90 | 0.86 | 0.88 |
| 71 | 5.85 | Ca 31% | 0.78 | 1.32 | 0.73 | 0.94 |
| 72 | 5.90 | Cl 37% | 0.73 | 1.55 | 0.54 | 0.94 |
| 73 | 5.97 | S 40% | 0.90 | 0.89 | 0.86 | 0.88 |
| 74 | 6.01 | S 38% | 1.16 | 1.03 | 0.63 | 0.94 |
| 75 | 6.12 | S 37% | 0.96 | 0.64 | 0.56 | 0.72 |
| 76 | 6.15 | S 41% | 0.27 | 0.63 | 0.46 | 0.45 |
| 77 | 6.18 | Cl 37% | 0.65 | 0.91 | 0.97 | 0.84 |
| 78 | 6.23 | Cl 47% | 0.79 | 1.14 | 1.13 | 1.02 |
| 79 | 6.31 | S 33% | 0.94 | 1.02 | 0.95 | 0.97 |
| 80 | 6.37 | Cl 36% | 0.78 | 0.91 | 0.90 | 0.86 |
| 81 | 6.40 | Al 36% | 0.89 | −0.24 | 0.54 | 0.40 |
| 82 | 6.42 | Al 28% | 0.77 | 0.13 | 0.49 | 0.47 |
| 83 | 6.53 | Ca 31% | 1.17 | 0.54 | 0.71 | 0.80 |
| 84 | 6.59 | Al 30% | 0.81 | 0.05 | 0.69 | 0.52 |
| 85 | 6.65 | S 34% | 0.77 | 0.89 | 0.67 | 0.78 |
| 86 | 6.79 | S 38% | 0.91 | 1.02 | 0.77 | 0.90 |
| 87 | 6.95 | S 31% | 0.75 | 0.76 | 0.90 | 0.80 |
| 88 | 6.99 | S 30% | 0.73 | 1.21 | 0.99 | 0.97 |
| 89 | 7.05 | Ca 43% | 1.01 | 1.18 | 1.12 | 1.10 |
| 90 | 7.11 | Ca 49% | 1.12 | 1.04 | 1.36 | 1.17 |
| 91 | 7.18 | Ca 25% | 0.48 | 0.71 | 0.74 | 0.64 |
| 92 | 7.20 | Ca 31% | 1.26 | 1.13 | 1.19 | 1.19 |
| 93 | 7.32 | S 36% | 1.24 | 1.42 | 1.09 | 1.25 |
| 94 | 7.34 | Ca 37% | 0.75 | 1.05 | 1.51 | 1.10 |
| 95 | 7.44 | Ca 38% | 1.16 | 1.36 | 1.67 | 1.39 |
| 96 | 7.46 | Ca 46% | 0.81 | 1.02 | 1.25 | 1.03 |
| 97 | 7.55 | S 41% | 1.22 | 0.91 | 0.65 | 0.93 |
| 98 | 7.63 | Ca 50% | 0.83 | 1.10 | 1.19 | 1.04 |
| 99 | 7.64 | Ca 33% | 0.83 | 1.10 | 1.19 | 1.04 |
| 100 | 7.66 | Ca 35% | 0.86 | 0.84 | 0.86 | 0.85 |
| 101 | 7.77 | S 39% | 1.04 | 0.70 | 0.73 | 0.82 |
| 102 | 7.82 | Ca 37% | 0.74 | 1.21 | 1.46 | 1.14 |
| 103 | 7.82 | Ca 41% | 1.39 | 0.98 | 1.26 | 1.21 |
| 104 | 7.90 | Ca 45% | 0.68 | 1.17 | 0.76 | 0.87 |
| 105 | 8.04 | O 30% | 0.44 | 0.68 | 0.66 | 0.59 |
| 106 | 8.09 | Ca 31% | 0.49 | 0.43 | 0.66 | 0.53 |
| 107 | 8.16 | Ca 32% | 0.61 | 0.79 | 0.83 | 0.74 |
| 108 | 8.23 | Ca 38% | 0.87 | 0.83 | 0.76 | 0.82 |
| 109 | 8.24 | Ca 32% | 0.87 | 0.83 | 0.76 | 0.82 |
| 110 | 8.26 | Ca 35% | 0.79 | 0.55 | 0.73 | 0.69 |
| 111 | 8.41 | Ca 31% | 0.68 | 0.71 | 0.80 | 0.73 |
| 112 | 8.49 | Ca 31% | 1.13 | 0.86 | 1.18 | 1.06 |
| 113 | 8.61 | Ca 42% | 1.11 | 0.88 | 0.86 | 0.95 |
| 114 | 8.71 | Ca 33% | 0.69 | 0.83 | 0.70 | 0.74 |
| 115 | 8.82 | Ca 38% | 0.71 | 0.77 | 0.54 | 0.67 |
| 116 | 9.04 | Al 52% | 0.19 | 0.26 | 0.27 | 0.24 |
| 117 | 9.04 | Al 26% | 0.19 | 0.26 | 0.27 | 0.24 |
| 118 | 9.17 | Al 62% | −0.14 | 0.22 | 0.18 | 0.09 |
| 119 | 9.38 | Ca 37% | 0.86 | 0.64 | 0.38 | 0.63 |
| 120 | 9.58 | O 49% | −0.04 | 0.30 | 0.17 | 0.14 |
| 121 | 9.68 | S 33% | 0.20 | 0.32 | 0.12 | 0.22 |
| 122 | 9.84 | O 34% | 0.03 | 0.29 | 0.19 | 0.17 |
| 123 | 9.96 | O 41% | 0.11 | 0.16 | 0.09 | 0.12 |
| 124 | 10.00 | O 60% | −0.18 | 0.20 | 0.03 | 0.02 |
| 125 | 10.14 | O 37% | −0.02 | 0.51 | 0.17 | 0.22 |
| 126 | 10.23 | O 51% | 0.07 | 0.23 | 0.19 | 0.16 |
| 127 | 10.38 | O 45% | 0.22 | 0.27 | 0.08 | 0.19 |
| 128 | 10.55 | Al 62% | 0.22 | 0.28 | −0.04 | 0.15 |
| 129 | 10.62 | O 39% | 0.31 | 0.29 | 0.11 | 0.24 |
| 130 | 10.74 | O 42% | 0.25 | 0.21 | 0.19 | 0.22 |
| 131 | 11.10 | O 55% | 0.16 | 0.08 | 0.09 | 0.11 |
| 132 | 11.29 | O 47% | 0.23 | 0.21 | 0.16 | 0.20 |
| 133 | 11.33 | O 36% | 0.36 | 0.29 | 0.20 | 0.28 |
| 134 | 11.50 | O 39% | 0.20 | 0.39 | 0.34 | 0.31 |
| 135 | 12.59 | O 43% | 0.33 | 0.37 | 0.24 | 0.31 |
| 136 | 12.96 | Al 52% | 0.37 | 0.19 | 0.43 | 0.33 |
| 137 | 13.10 | Al 57% | 0.22 | 0.23 | 0.37 | 0.27 |
| 138 | 13.16 | Al 46% | 0.04 | 0.32 | 0.13 | 0.17 |
| 139 | 13.26 | Al 52% | 0.35 | 0.29 | 0.43 | 0.35 |
| 140 | 13.83 | Al 53% | 0.39 | 0.35 | 0.38 | 0.37 |
| 141 | 14.01 | Al 60% | 0.44 | 0.50 | 0.20 | 0.38 |
| 142 | 14.40 | Al 55% | 0.34 | 0.46 | 0.29 | 0.36 |
| 143 | 14.77 | Al 51% | 0.41 | 0.43 | 0.44 | 0.43 |
| 144 | 15.35 | Al 56% | 0.31 | 0.31 | 0.44 | 0.35 |
| 145 | 15.68 | Al 71% | 0.48 | 0.57 | 0.40 | 0.48 |
| 146 | 16.55 | Al 77% | 0.44 | 0.48 | 0.25 | 0.39 |
| 147 | 16.67 | Al 72% | 0.55 | 0.60 | 0.17 | 0.44 |
| 148 | 16.70 | Al 74% | 0.45 | 0.52 | 0.33 | 0.43 |
| 149 | 16.89 | Al 75% | 0.57 | 0.56 | 0.21 | 0.44 |
| 150 | 16.92 | Al 88% | 0.37 | 0.41 | 0.22 | 0.33 |
| 151 | 17.05 | Al 73% | 0.50 | 0.62 | 0.26 | 0.46 |
| 152 | 17.13 | Al 78% | 0.59 | 0.59 | 0.32 | 0.50 |
| 153 | 17.45 | Al 78% | 0.56 | 0.54 | 0.34 | 0.48 |
| 154 | 17.62 | Al 71% | 0.55 | 0.66 | 0.23 | 0.48 |
| 155 | 18.01 | Al 69% | 0.37 | 0.65 | 0.15 | 0.39 |
| 156 | 18.26 | Al 66% | 0.54 | 0.67 | 0.09 | 0.44 |
| 157 | 19.40 | O 69% | 0.95 | 1.24 | 0.36 | 0.85 |
| 158 | 19.71 | O 73% | 1.07 | 1.01 | 0.33 | 0.80 |
| 159 | 19.85 | O 75% | 1.06 | 1.14 | 0.32 | 0.84 |
| 160 | 20.02 | O 73% | 0.99 | 1.07 | 0.32 | 0.79 |
| 161 | 20.07 | O 73% | 0.96 | 1.02 | 0.27 | 0.75 |
| 162 | 20.44 | O 74% | 0.82 | 1.20 | 0.18 | 0.74 |
| 163 | 20.54 | O 74% | 0.94 | 1.06 | 0.21 | 0.74 |
| 164 | 20.68 | O 74% | 0.97 | 1.08 | 0.22 | 0.76 |
| 165 | 20.83 | O 73% | 0.96 | 0.99 | 0.17 | 0.71 |
| 166 | 20.98 | O 74% | 0.97 | 1.12 | 0.23 | 0.77 |
| 167 | 21.12 | O 75% | 0.77 | 1.14 | −0.03 | 0.63 |
| 168 | 21.24 | O 76% | 1.12 | 1.04 | 0.09 | 0.75 |
| 169 | 21.64 | O 75% | 1.03 | 1.05 | 0.18 | 0.75 |
| 170 | 21.92 | O 87% | 1.00 | 1.00 | 0.01 | 0.67 |
| 171 | 22.22 | O 83% | 0.88 | 1.09 | 0.17 | 0.71 |
| 172 | 22.29 | O 82% | 0.84 | 0.96 | 0.03 | 0.61 |
| 173 | 22.61 | O 82% | 0.98 | 1.10 | 0.20 | 0.76 |
| 174 | 22.70 | O 76% | 0.88 | 0.80 | 0.05 | 0.58 |
| 175 | 22.73 | O 77% | 0.90 | 0.80 | 0.08 | 0.59 |
| 176 | 23.01 | O 77% | 0.76 | 0.86 | 0.00 | 0.54 |
| 177 | 23.39 | O 74% | 0.77 | 0.95 | 0.13 | 0.62 |
| 178 | 23.47 | O 68% | 0.77 | 0.92 | 0.08 | 0.59 |
| 179 | 23.71 | O 68% | 0.78 | 0.83 | 0.08 | 0.56 |
| 180 | 24.06 | O 71% | 0.84 | 0.89 | 0.09 | 0.61 |

Over the whole mesh, with the branches numbered by frequency at each wave vector:

| Branch | Range (THz) | Mean γ | Its standard deviation | Heat capacity at 300 K (k) | Mostly |
| --- | --- | --- | --- | --- | --- |
| 1 | 0.27 to 1.41 | 0.21 | 0.65 | 0.998 | Cl 42% |
| 2 | 0.39 to 1.52 | 0.64 | 0.55 | 0.997 | Cl 46% |
| 3 | 0.60 to 1.62 | 1.31 | 0.69 | 0.996 | Cl 52% |
| 4 | 1.02 to 1.72 | 0.84 | 0.71 | 0.995 | Cl 56% |
| 5 | 1.14 to 1.81 | 0.73 | 0.56 | 0.995 | Cl 49% |
| 6 | 1.28 to 1.89 | 0.88 | 0.62 | 0.994 | Cl 54% |
| 7 | 1.44 to 1.98 | 0.59 | 0.70 | 0.993 | Cl 53% |
| 8 | 1.61 to 2.05 | 0.71 | 0.50 | 0.993 | Cl 53% |
| 9 | 1.67 to 2.11 | 0.60 | 0.46 | 0.992 | Cl 48% |
| 10 | 1.77 to 2.17 | 0.51 | 0.39 | 0.991 | Cl 43% |
| 11 | 1.88 to 2.25 | 0.76 | 0.42 | 0.991 | Cl 42% |
| 12 | 2.00 to 2.33 | 0.78 | 0.34 | 0.990 | Cl 39% |
| 13 | 2.08 to 2.40 | 0.78 | 0.30 | 0.989 | Cl 41% |
| 14 | 2.16 to 2.46 | 0.82 | 0.33 | 0.989 | Cl 41% |
| 15 | 2.22 to 2.52 | 0.90 | 0.33 | 0.988 | Cl 42% |
| 16 | 2.28 to 2.56 | 0.89 | 0.34 | 0.987 | Cl 39% |
| 17 | 2.33 to 2.62 | 0.98 | 0.32 | 0.987 | Cl 39% |
| 18 | 2.47 to 2.68 | 0.97 | 0.33 | 0.986 | Cl 38% |
| 19 | 2.51 to 2.73 | 0.93 | 0.32 | 0.985 | Cl 39% |
| 20 | 2.57 to 2.80 | 0.92 | 0.38 | 0.985 | Cl 41% |
| 21 | 2.60 to 2.87 | 0.95 | 0.34 | 0.984 | Cl 40% |
| 22 | 2.69 to 2.92 | 0.92 | 0.32 | 0.983 | Cl 40% |
| 23 | 2.74 to 2.97 | 0.93 | 0.35 | 0.983 | Cl 39% |
| 24 | 2.81 to 3.03 | 0.85 | 0.30 | 0.982 | Cl 37% |
| 25 | 2.86 to 3.10 | 0.91 | 0.31 | 0.981 | Cl 37% |
| 26 | 2.95 to 3.16 | 0.91 | 0.32 | 0.980 | Cl 37% |
| 27 | 2.98 to 3.20 | 0.95 | 0.29 | 0.980 | Ca 37% |
| 28 | 3.08 to 3.26 | 0.76 | 0.33 | 0.979 | Cl 37% |
| 29 | 3.16 to 3.32 | 0.77 | 0.31 | 0.978 | Cl 35% |
| 30 | 3.22 to 3.38 | 0.77 | 0.19 | 0.977 | Cl 38% |
| 31 | 3.28 to 3.43 | 0.81 | 0.19 | 0.976 | Cl 36% |
| 32 | 3.38 to 3.51 | 0.80 | 0.18 | 0.975 | Ca 33% |
| 33 | 3.45 to 3.60 | 0.86 | 0.20 | 0.974 | Cl 35% |
| 34 | 3.51 to 3.64 | 0.86 | 0.19 | 0.973 | Cl 39% |
| 35 | 3.56 to 3.75 | 0.96 | 0.24 | 0.972 | Cl 40% |
| 36 | 3.62 to 3.81 | 0.90 | 0.19 | 0.971 | Cl 40% |
| 37 | 3.69 to 3.89 | 0.92 | 0.18 | 0.970 | Cl 41% |
| 38 | 3.74 to 3.96 | 0.97 | 0.20 | 0.969 | Cl 43% |
| 39 | 3.80 to 4.02 | 1.00 | 0.18 | 0.968 | Cl 43% |
| 40 | 3.85 to 4.05 | 0.98 | 0.17 | 0.967 | Cl 42% |
| 41 | 3.91 to 4.10 | 0.98 | 0.21 | 0.966 | Cl 42% |
| 42 | 3.98 to 4.17 | 0.91 | 0.16 | 0.965 | Cl 39% |
| 43 | 4.03 to 4.23 | 0.88 | 0.16 | 0.964 | Cl 37% |
| 44 | 4.11 to 4.33 | 0.97 | 0.14 | 0.963 | Cl 41% |
| 45 | 4.13 to 4.39 | 0.87 | 0.16 | 0.962 | Cl 36% |
| 46 | 4.22 to 4.46 | 0.88 | 0.13 | 0.961 | Cl 35% |
| 47 | 4.28 to 4.52 | 0.85 | 0.14 | 0.960 | Cl 34% |
| 48 | 4.36 to 4.57 | 0.85 | 0.15 | 0.959 | Cl 31% |
| 49 | 4.43 to 4.64 | 0.88 | 0.12 | 0.958 | Cl 33% |
| 50 | 4.45 to 4.70 | 0.85 | 0.12 | 0.956 | Cl 32% |
| 51 | 4.56 to 4.76 | 0.87 | 0.12 | 0.955 | Cl 34% |
| 52 | 4.62 to 4.81 | 0.91 | 0.12 | 0.954 | Cl 35% |
| 53 | 4.68 to 4.87 | 0.89 | 0.13 | 0.953 | Cl 34% |
| 54 | 4.76 to 4.90 | 0.88 | 0.13 | 0.952 | S 33% |
| 55 | 4.82 to 4.97 | 0.88 | 0.13 | 0.950 | Cl 32% |
| 56 | 4.87 to 5.02 | 0.89 | 0.12 | 0.949 | S 31% |
| 57 | 4.93 to 5.08 | 0.93 | 0.11 | 0.948 | Cl 33% |
| 58 | 4.98 to 5.16 | 0.94 | 0.12 | 0.947 | Cl 35% |
| 59 | 5.06 to 5.19 | 0.95 | 0.10 | 0.946 | Cl 35% |
| 60 | 5.12 to 5.23 | 0.97 | 0.10 | 0.945 | Cl 34% |
| 61 | 5.17 to 5.32 | 0.96 | 0.10 | 0.944 | Cl 34% |
| 62 | 5.24 to 5.38 | 0.93 | 0.12 | 0.942 | Cl 32% |
| 63 | 5.30 to 5.42 | 0.92 | 0.12 | 0.941 | Cl 31% |
| 64 | 5.33 to 5.48 | 0.90 | 0.12 | 0.940 | Cl 30% |
| 65 | 5.41 to 5.55 | 0.90 | 0.12 | 0.938 | Cl 30% |
| 66 | 5.47 to 5.62 | 0.88 | 0.13 | 0.937 | Cl 30% |
| 67 | 5.56 to 5.66 | 0.85 | 0.13 | 0.935 | Cl 29% |
| 68 | 5.63 to 5.74 | 0.83 | 0.16 | 0.934 | Cl 29% |
| 69 | 5.67 to 5.81 | 0.85 | 0.11 | 0.933 | Cl 29% |
| 70 | 5.74 to 5.87 | 0.85 | 0.12 | 0.931 | S 30% |
| 71 | 5.79 to 5.93 | 0.84 | 0.10 | 0.930 | S 29% |
| 72 | 5.85 to 6.00 | 0.83 | 0.11 | 0.928 | S 30% |
| 73 | 5.89 to 6.06 | 0.80 | 0.11 | 0.927 | S 31% |
| 74 | 5.96 to 6.13 | 0.78 | 0.10 | 0.925 | S 32% |
| 75 | 6.00 to 6.21 | 0.75 | 0.10 | 0.924 | S 31% |
| 76 | 6.09 to 6.27 | 0.75 | 0.13 | 0.922 | S 30% |
| 77 | 6.17 to 6.33 | 0.75 | 0.11 | 0.921 | S 30% |
| 78 | 6.21 to 6.39 | 0.74 | 0.12 | 0.919 | S 30% |
| 79 | 6.25 to 6.45 | 0.76 | 0.13 | 0.917 | Cl 30% |
| 80 | 6.33 to 6.55 | 0.79 | 0.13 | 0.916 | Cl 28% |
| 81 | 6.38 to 6.67 | 0.79 | 0.13 | 0.914 | S 28% |
| 82 | 6.46 to 6.73 | 0.78 | 0.14 | 0.913 | S 27% |
| 83 | 6.52 to 6.82 | 0.80 | 0.15 | 0.911 | S 27% |
| 84 | 6.58 to 6.89 | 0.82 | 0.17 | 0.909 | Ca 28% |
| 85 | 6.66 to 6.95 | 0.79 | 0.17 | 0.907 | Ca 28% |
| 86 | 6.78 to 7.02 | 0.78 | 0.16 | 0.905 | S 28% |
| 87 | 6.83 to 7.07 | 0.79 | 0.17 | 0.904 | S 29% |
| 88 | 6.89 to 7.11 | 0.77 | 0.18 | 0.902 | S 29% |
| 89 | 6.96 to 7.14 | 0.86 | 0.22 | 0.901 | Ca 30% |
| 90 | 7.00 to 7.18 | 0.88 | 0.19 | 0.899 | Ca 30% |
| 91 | 7.06 to 7.25 | 0.93 | 0.22 | 0.898 | Ca 31% |
| 92 | 7.12 to 7.30 | 0.98 | 0.20 | 0.896 | Ca 32% |
| 93 | 7.16 to 7.33 | 1.00 | 0.20 | 0.895 | Ca 32% |
| 94 | 7.21 to 7.41 | 1.05 | 0.25 | 0.893 | Ca 32% |
| 95 | 7.27 to 7.47 | 1.05 | 0.24 | 0.892 | Ca 32% |
| 96 | 7.31 to 7.56 | 1.02 | 0.23 | 0.890 | Ca 31% |
| 97 | 7.36 to 7.62 | 1.04 | 0.21 | 0.889 | Ca 32% |
| 98 | 7.40 to 7.67 | 1.09 | 0.22 | 0.887 | Ca 33% |
| 99 | 7.44 to 7.74 | 1.02 | 0.20 | 0.886 | Ca 34% |
| 100 | 7.49 to 7.79 | 0.92 | 0.21 | 0.884 | Ca 32% |
| 101 | 7.53 to 7.86 | 0.97 | 0.21 | 0.882 | Ca 34% |
| 102 | 7.66 to 7.90 | 0.95 | 0.23 | 0.881 | Ca 35% |
| 103 | 7.73 to 7.97 | 0.95 | 0.15 | 0.879 | Ca 37% |
| 104 | 7.77 to 8.01 | 0.89 | 0.16 | 0.877 | Ca 38% |
| 105 | 7.87 to 8.10 | 0.88 | 0.18 | 0.875 | Ca 38% |
| 106 | 7.97 to 8.15 | 0.88 | 0.20 | 0.872 | Ca 38% |
| 107 | 8.04 to 8.25 | 0.88 | 0.19 | 0.870 | Ca 39% |
| 108 | 8.11 to 8.32 | 0.86 | 0.22 | 0.868 | Ca 37% |
| 109 | 8.18 to 8.43 | 0.76 | 0.18 | 0.866 | Ca 36% |
| 110 | 8.23 to 8.53 | 0.76 | 0.21 | 0.864 | Ca 35% |
| 111 | 8.33 to 8.60 | 0.77 | 0.21 | 0.861 | Ca 33% |
| 112 | 8.40 to 8.64 | 0.70 | 0.20 | 0.859 | Ca 32% |
| 113 | 8.46 to 8.70 | 0.69 | 0.20 | 0.856 | Ca 32% |
| 114 | 8.53 to 8.79 | 0.69 | 0.18 | 0.853 | Ca 32% |
| 115 | 8.71 to 8.90 | 0.62 | 0.17 | 0.850 | Ca 30% |
| 116 | 8.79 to 9.01 | 0.53 | 0.21 | 0.847 | Ca 26% |
| 117 | 8.87 to 9.17 | 0.46 | 0.20 | 0.843 | O 25% |
| 118 | 8.93 to 9.37 | 0.46 | 0.22 | 0.840 | O 26% |
| 119 | 9.08 to 9.48 | 0.42 | 0.23 | 0.836 | O 29% |
| 120 | 9.16 to 9.61 | 0.32 | 0.21 | 0.832 | O 33% |
| 121 | 9.28 to 9.70 | 0.24 | 0.18 | 0.827 | O 37% |
| 122 | 9.40 to 9.82 | 0.15 | 0.08 | 0.822 | O 39% |
| 123 | 9.65 to 9.97 | 0.17 | 0.05 | 0.818 | O 35% |
| 124 | 9.83 to 10.08 | 0.22 | 0.11 | 0.813 | O 37% |
| 125 | 9.89 to 10.31 | 0.17 | 0.06 | 0.808 | O 45% |
| 126 | 10.07 to 10.52 | 0.22 | 0.09 | 0.803 | O 38% |
| 127 | 10.15 to 10.74 | 0.15 | 0.06 | 0.797 | O 43% |
| 128 | 10.37 to 10.86 | 0.17 | 0.07 | 0.791 | O 42% |
| 129 | 10.45 to 11.12 | 0.18 | 0.03 | 0.785 | O 43% |
| 130 | 10.69 to 11.24 | 0.17 | 0.05 | 0.780 | O 44% |
| 131 | 10.83 to 11.48 | 0.17 | 0.04 | 0.772 | O 42% |
| 132 | 11.08 to 11.64 | 0.22 | 0.06 | 0.764 | O 39% |
| 133 | 11.35 to 12.09 | 0.22 | 0.04 | 0.755 | O 42% |
| 134 | 11.59 to 12.33 | 0.26 | 0.04 | 0.746 | O 38% |
| 135 | 11.76 to 12.60 | 0.28 | 0.05 | 0.737 | O 38% |
| 136 | 12.05 to 12.80 | 0.30 | 0.05 | 0.728 | Al 34% |
| 137 | 12.22 to 13.04 | 0.30 | 0.04 | 0.717 | Al 41% |
| 138 | 12.64 to 13.75 | 0.31 | 0.04 | 0.697 | Al 52% |
| 139 | 13.35 to 14.27 | 0.31 | 0.03 | 0.676 | Al 56% |
| 140 | 13.78 to 14.66 | 0.31 | 0.04 | 0.661 | Al 56% |
| 141 | 14.04 to 14.83 | 0.31 | 0.05 | 0.651 | Al 59% |
| 142 | 14.34 to 15.18 | 0.32 | 0.02 | 0.639 | Al 63% |
| 143 | 14.79 to 15.36 | 0.34 | 0.03 | 0.630 | Al 61% |
| 144 | 15.12 to 15.56 | 0.34 | 0.02 | 0.620 | Al 58% |
| 145 | 15.56 to 16.03 | 0.41 | 0.05 | 0.604 | Al 70% |
| 146 | 15.93 to 16.54 | 0.40 | 0.05 | 0.584 | Al 79% |
| 147 | 16.24 to 16.67 | 0.41 | 0.03 | 0.577 | Al 77% |
| 148 | 16.57 to 16.74 | 0.41 | 0.02 | 0.571 | Al 75% |
| 149 | 16.69 to 16.89 | 0.45 | 0.03 | 0.567 | Al 74% |
| 150 | 16.75 to 16.93 | 0.44 | 0.03 | 0.564 | Al 77% |
| 151 | 16.94 to 17.04 | 0.49 | 0.02 | 0.560 | Al 74% |
| 152 | 17.02 to 17.15 | 0.50 | 0.01 | 0.555 | Al 77% |
| 153 | 17.20 to 17.45 | 0.51 | 0.01 | 0.547 | Al 75% |
| 154 | 17.26 to 17.62 | 0.52 | 0.02 | 0.542 | Al 72% |
| 155 | 17.74 to 18.00 | 0.42 | 0.01 | 0.528 | Al 66% |
| 156 | 17.89 to 18.22 | 0.42 | 0.01 | 0.522 | Al 70% |
| 157 | 19.42 to 19.67 | 0.85 | 0.03 | 0.469 | O 71% |
| 158 | 19.63 to 19.86 | 0.80 | 0.04 | 0.463 | O 73% |
| 159 | 19.77 to 19.95 | 0.79 | 0.03 | 0.460 | O 74% |
| 160 | 20.01 to 20.14 | 0.79 | 0.01 | 0.451 | O 73% |
| 161 | 20.09 to 20.27 | 0.81 | 0.03 | 0.447 | O 74% |
| 162 | 20.38 to 20.46 | 0.79 | 0.03 | 0.440 | O 74% |
| 163 | 20.49 to 20.60 | 0.74 | 0.01 | 0.436 | O 74% |
| 164 | 20.67 to 20.83 | 0.72 | 0.03 | 0.429 | O 73% |
| 165 | 20.81 to 20.93 | 0.68 | 0.04 | 0.425 | O 74% |
| 166 | 20.98 to 21.16 | 0.76 | 0.04 | 0.419 | O 75% |
| 167 | 21.11 to 21.44 | 0.73 | 0.04 | 0.410 | O 77% |
| 168 | 21.24 to 21.72 | 0.72 | 0.02 | 0.402 | O 76% |
| 169 | 21.63 to 22.03 | 0.68 | 0.04 | 0.396 | O 79% |
| 170 | 21.90 to 22.22 | 0.69 | 0.04 | 0.389 | O 82% |
| 171 | 22.11 to 22.31 | 0.68 | 0.03 | 0.382 | O 82% |
| 172 | 22.26 to 22.52 | 0.62 | 0.05 | 0.378 | O 80% |
| 173 | 22.34 to 22.72 | 0.67 | 0.05 | 0.373 | O 80% |
| 174 | 22.61 to 22.85 | 0.64 | 0.05 | 0.368 | O 78% |
| 175 | 22.74 to 22.94 | 0.60 | 0.04 | 0.364 | O 76% |
| 176 | 22.99 to 23.22 | 0.61 | 0.02 | 0.358 | O 74% |
| 177 | 23.09 to 23.39 | 0.61 | 0.03 | 0.352 | O 72% |
| 178 | 23.29 to 23.51 | 0.57 | 0.02 | 0.348 | O 70% |
| 179 | 23.46 to 23.74 | 0.55 | 0.03 | 0.341 | O 69% |
| 180 | 23.67 to 24.04 | 0.58 | 0.02 | 0.335 | O 70% |

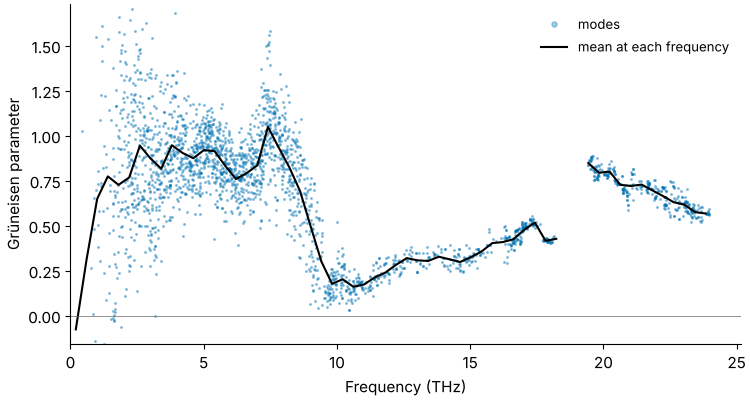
The volume Grüneisen parameters of 2,500 modes of S3 picked at random from the mesh, of which 31 lie outside the plot. A positive one softens as the crystal swells. Modes with a negative one hold 0.9% of the heat capacity at 300 K.

#### Expansion to first order

Warming at a fixed cell builds up a thermal pressure, positive in compression, whose slope with temperature is Σ c·γᵢ/V over the modes, where c is a mode's heat capacity. Letting the cell yield turns that into α = S·Σ c·γ/V. At 300 K, Cv = 2.4407 k per atom and V = 20.914 Å³ per atom, so Cv/V = 1.6112 MPa/K.

| Direction | γ, weighted by heat capacity | Thermal pressure's slope (MPa/K) | α (10⁻⁶/K) |
| --- | --- | --- | --- |
| xx | 0.929 | 1.497 | 12.03 |
| yy | 0.706 | 1.138 | 6.21 |
| zz | 0.588 | 0.948 | 12.72 |
| yz | 0.022 | 0.036 | −1.36 |
| xz | −0.084 | −0.135 | −10.71 |
| xy | 0.053 | 0.085 | 3.44 |

The first three add up to a volume coefficient of 31.0×10⁻⁶/K, and the shears are engineering strains. The tensor's principal values are 5.6, 7.4, 18.0×10⁻⁶/K. Zero-point motion alone swells the static cell by 0.67% in volume. The heat capacity at constant pressure adds T·V·α·C·α, which is 0.0176 k per atom at 300 K.

| T (K) | γ = αBV/Cv | α along a (10⁻⁶/K) | along b | along c | α volume | Volume over the static one (%) | Cp (J/(K mol of atoms)) |
| --- | --- | --- | --- | --- | --- | --- | --- |
| 30 | 0.664 | 2.33 | 0.38 | 0.04 | 2.69 | 0.676 | 1.829 |
| 40 | 0.719 | 3.51 | 0.81 | 0.43 | 5.01 | 0.679 | 3.142 |
| 50 | 0.747 | 4.58 | 1.31 | 1.11 | 7.49 | 0.686 | 4.526 |
| 75 | 0.768 | 6.67 | 2.56 | 3.33 | 13.36 | 0.712 | 7.845 |
| 100 | 0.763 | 8.07 | 3.55 | 5.42 | 17.93 | 0.751 | 10.608 |
| 125 | 0.751 | 9.04 | 4.31 | 7.03 | 21.28 | 0.801 | 12.804 |
| 150 | 0.738 | 9.75 | 4.92 | 8.20 | 23.77 | 0.857 | 14.568 |
| 200 | 0.715 | 10.78 | 5.88 | 9.67 | 27.19 | 0.985 | 17.219 |
| 250 | 0.699 | 11.51 | 6.62 | 10.47 | 29.43 | 1.127 | 19.090 |
| 300 | 0.688 | 12.04 | 7.19 | 10.93 | 30.97 | 1.278 | 20.440 |
| 350 | 0.680 | 12.43 | 7.63 | 11.22 | 32.07 | 1.436 | 21.432 |
| 400 | 0.675 | 12.73 | 7.96 | 11.40 | 32.87 | 1.598 | 22.175 |
| 450 | 0.671 | 12.95 | 8.21 | 11.53 | 33.46 | 1.764 | 22.743 |
| 500 | 0.668 | 13.13 | 8.41 | 11.62 | 33.92 | 1.933 | 23.186 |
| 600 | 0.664 | 13.38 | 8.69 | 11.74 | 34.55 | 2.275 | 23.826 |
| 700 | 0.661 | 13.54 | 8.87 | 11.81 | 34.96 | 2.623 | 24.263 |
| 800 | 0.660 | 13.65 | 9.00 | 11.85 | 35.23 | 2.974 | 24.580 |
| 900 | 0.659 | 13.72 | 9.09 | 11.89 | 35.42 | 3.327 | 24.824 |
| 1000 | 0.658 | 13.78 | 9.15 | 11.91 | 35.56 | 3.682 | 25.020 |

Under 30 K the mesh is too coarse for the few modes that count.

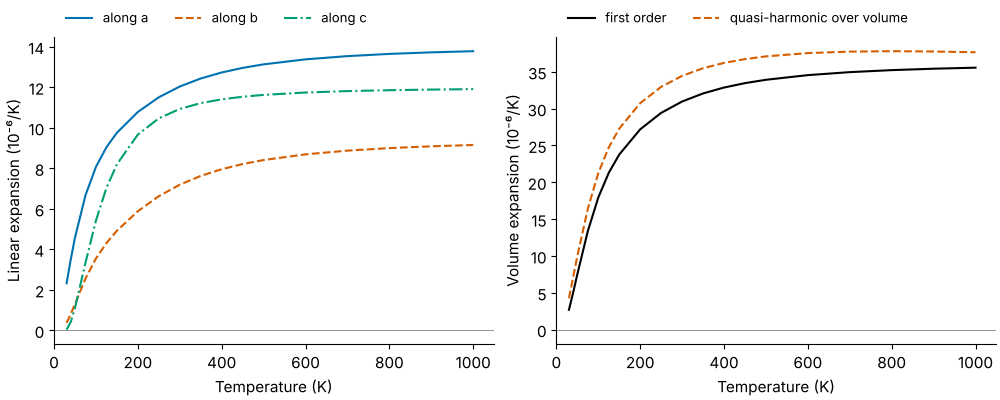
The coefficients of thermal expansion of S3, along the conventional cell's axes to first order (left) and of its volume (right). The quasi-harmonic curve ends where its least free energy leaves the volumes in the fit, or at 1,000 K.

#### The quasi-harmonic approximation over volume

At each of these volumes the cell's shape and the atoms were relaxed in the static potential, and the phonons were calculated again. Energies are in meV per atom, the static one being measured from the static minimum.

| Change (%) | Volume (Å³/atom) | Static energy | Static pressure (GPa) | Lowest mode (THz) | Mean (THz) | Phonons' free energy at 0 K | 300 K | 600 K | 900 K | In the fit |
| --- | --- | --- | --- | --- | --- | --- | --- | --- | --- | --- |
| −3.5 | 20.182 | 2.58 | 1.224 | 0.26 | 9.259 | 57.44 | 20.98 | −80.09 | −218.72 | yes |
| −2.0 | 20.496 | 0.97 | 0.754 | 0.27 | 9.193 | 57.03 | 20.05 | −81.80 | −221.26 | yes |
| −1.0 | 20.705 | 0.24 | 0.368 | 0.27 | 9.142 | 56.71 | 19.48 | −82.81 | −222.73 | yes |
| 0.0 | 20.914 | 0.00 | 0.000 | 0.28 | 9.091 | 56.39 | 18.89 | −83.85 | −224.24 | yes |
| 1.0 | 21.123 | 0.23 | −0.348 | 0.28 | 9.040 | 56.08 | 18.30 | −84.92 | −225.81 | yes |
| 2.0 | 21.333 | 0.90 | −0.678 | 0.28 | 8.991 | 55.78 | 17.69 | −86.00 | −227.40 | yes |
| 3.5 | 21.646 | 2.68 | −1.136 | 0.28 | 8.921 | 55.34 | 16.80 | −87.61 | −229.75 | yes |
| 5.0 | 21.960 | 5.32 | −1.544 | 0.28 | 8.854 | 54.93 | 15.87 | −89.29 | −232.23 | yes |
| 7.0 | 22.378 | 9.98 | −2.010 | 0.27 | 8.774 | 54.43 | 14.78 | −91.27 | −235.12 | yes |
| 9.5 | 22.901 | 17.38 | −2.540 | 0.28 | 8.678 | 53.84 | 13.76 | −93.04 | −237.71 | yes |

The static energy is fitted by a third-order Birch–Murnaghan curve, which gives the calculated pressures within 0.10 GPa, and the phonons' free energy by a parabola, which misses it at 300 K by at most 0.128 meV per atom. Their sum F is least at the equilibrium volume. There B = V·∂²F/∂V², α = (∂s/∂V)/B with s the entropy, and Cp = Cv + T·V·B·α².

| T (K) | Volume (Å³/atom) | B (GPa) | α volume (10⁻⁶/K) | The same to first order | Cp (J/(K mol of atoms)) |
| --- | --- | --- | --- | --- | --- |
| 0 | 21.0373 | 33.0 | 0.0 | 0.0 | 0.000 |
| 50 | 21.0407 | 33.0 | 10.0 | 7.5 | 4.563 |
| 75 | 21.0475 | 33.0 | 16.4 | 13.4 | 7.891 |
| 100 | 21.0577 | 32.9 | 21.2 | 17.9 | 10.657 |
| 125 | 21.0699 | 32.9 | 24.7 | 21.3 | 12.853 |
| 150 | 21.0835 | 32.9 | 27.3 | 23.8 | 14.617 |
| 200 | 21.1141 | 32.8 | 30.7 | 27.2 | 17.268 |
| 250 | 21.1481 | 32.7 | 33.0 | 29.4 | 19.138 |
| 300 | 21.1841 | 32.7 | 34.5 | 31.0 | 20.485 |
| 350 | 21.2208 | 32.6 | 35.5 | 32.1 | 21.474 |
| 400 | 21.2589 | 32.5 | 36.2 | 32.9 | 22.213 |
| 450 | 21.2976 | 32.5 | 36.7 | 33.5 | 22.776 |
| 500 | 21.3371 | 32.4 | 37.1 | 33.9 | 23.215 |
| 600 | 21.4173 | 32.2 | 37.5 | 34.6 | 23.844 |
| 700 | 21.4981 | 32.1 | 37.7 | 35.0 | 24.269 |
| 800 | 21.5790 | 32.0 | 37.8 | 35.2 | 24.574 |
| 900 | 21.6606 | 31.9 | 37.8 | 35.4 | 24.805 |
| 1000 | 21.7428 | 31.8 | 37.7 | 35.6 | 24.986 |

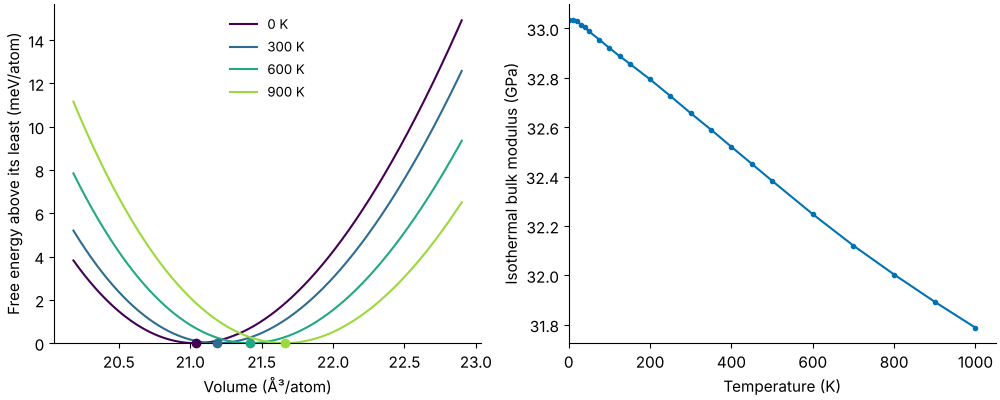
The fitted quasi-harmonic free energy of S3 against volume, each curve measured from its own lowest value, with a dot on each minimum that lies inside the range (left). The bulk modulus is the curvature at the minimum (right).

#### Error bars

The first-order calculation was repeated with a supercell of 180 atoms, a mesh of 8×4×4 and strains of ±1.0%. Its lowest mode is 0.24i THz. At 300 K the two runs give the following.

| Run | α along a (10⁻⁶/K) | along b | along c | α volume | γ = αBV/Cv | Static B (GPa) | Cp (J/(K mol of atoms)) | Entropy (J/(K mol of atoms)) |
| --- | --- | --- | --- | --- | --- | --- | --- | --- |
| Main | 12.04 | 7.19 | 10.93 | 30.97 | 0.69 | 35.79 | 20.44 | 24.68 |
| Repeated | 11.88 | 7.33 | 9.57 | 30.22 | 0.67 | 35.80 | 20.44 | 24.72 |

The fit over volume was repeated without an outer volume.

| Fit | B (GPa) | α volume (10⁻⁶/K) |
| --- | --- | --- |
| All volumes | 32.66 | 34.45 |
| Without the smallest | 34.95 | 32.52 |
| Without the largest | 31.98 | 35.46 |

| Value | Source | Arithmetic | Change |
| --- | --- | --- | --- |
| Volume expansion, first order (10⁻⁶/K) | supercell, mesh and strain | 30.22 − 30.97 | −0.75 |
| Volume expansion, first order (10⁻⁶/K) | the two theories | 34.45 − 30.97 | 3.48 |
| Volume expansion, quasi-harmonic over volume (10⁻⁶/K) | the two theories | 30.97 − 34.45 | −3.48 |
| Volume expansion, quasi-harmonic over volume (10⁻⁶/K) | the fit's range | 32.52 − 34.45 | −1.93 |
| Grüneisen parameter, αBV/Cv | supercell, mesh and strain | 0.67 − 0.69 | −0.02 |
| Grüneisen parameter, αBV/Cv | the two theories | 3.48 × 0.0222, which is BV/Cv in 10⁶ K | 0.08 |
| Cp (J/(K mol of atoms)) | supercell, mesh and strain | 20.44 − 20.44 | 0.00 |
| Cp (J/(K mol of atoms)) | the expansion's bar | 2 × 3.56/30.97 × 0.15, which is Cp − Cv | 0.03 |
| Vibrational entropy (J/(K mol of atoms)) | supercell, mesh and strain | 24.72 − 24.68 | 0.04 |
| Static bulk modulus (GPa) | supercell, mesh and strain | 35.80 − 35.79 | 0.01 |
| Bulk modulus, quasi-harmonic over volume (GPa) | the fit's range | 34.95 − 32.66 | 2.29 |

A value's bar is the root of the sum of the squares of its changes, and at least one in the last place that is printed.

### The polymorph's values

| At 300 K | Value | Error bar | The bar covers |
| --- | --- | --- | --- |
| Volume expansion, first order (10⁻⁶/K) | 31.0 | ±3.6 | supercell, mesh and strain; the two theories |
| Volume expansion, quasi-harmonic over volume (10⁻⁶/K) | 34.5 | ±4.0 | the two theories; the fit's range |
| Grüneisen parameter, αBV/Cv | 0.69 | ±0.08 | supercell, mesh and strain; the two theories |
| Cp (J/(K mol of atoms)) | 20.44 | ±0.03 | supercell, mesh and strain; the expansion's bar |
| Vibrational entropy (J/(K mol of atoms)) | 24.68 | ±0.04 | supercell, mesh and strain |
| Static bulk modulus (GPa) | 35.8 | ±0.1 | supercell, mesh and strain |
| Bulk modulus, quasi-harmonic over volume (GPa) | 32.7 | ±2.3 | the fit's range |
| Cp (J/(g K)) | 0.679 | ±0.001 | supercell, mesh and strain; the expansion's bar |
| Debye temperature of the hot limit, from the mean square frequency (K) | 687 | not calculated | nothing |

The linear expansion of S3 at 300 K, to first order and in 10⁻⁶/K, is:

| Run | Along a | Along b | Along c | Least principal value | Middle | Greatest |
| --- | --- | --- | --- | --- | --- | --- |
| Main | 12.0 | 7.2 | 10.9 | 5.6 | 7.4 | 18.0 |
| Repeated with other settings | 11.9 | 7.3 | 9.6 | 4.6 | 5.9 | 19.7 |

As a test, six supercells were drawn from the harmonic phonons' own distribution of displacements, with zero-point motion. This is the rms force that the harmonic constants miss in them, as a share of the whole, at the first of 100, 300 and 600 K where it passes 40%. A large share need not shift an element's mean frequency much.

| T (K) | All atoms of S3 | O | Al | S | Cl | Ca |
| --- | --- | --- | --- | --- | --- | --- |
| 600 | 38% | 21% | 25% | 31% | 67% | 60% |

No bar covers anharmonicity beyond the quasi-harmonic level or the functional's error. For Cl in S3 67% of the rms force isn't harmonic at 600 K, so that element's motion is rough from there. No separate long-range electric term is added to the phonons, so the splitting of longitudinal from transverse optical modes is missing at Γ and rough near it. Values above room temperature assume that the phase survives.

## Powder patterns and thermal motion of polymorph S3

DFT here is VASP in r²SCAN+rVV10.

The phonons here are calculated in the learned interatomic potential that was used for the structure search.

A powder pattern is how a laboratory would recognise the phase. The lines' places follow from the cell by Bragg's law, λ = 2d sin θ, and their strengths from the structure factor F = Σ f·exp(−2π² g·U·g)·exp(2πi g·r), summed over the atoms. Here g is the reciprocal vector of length 1/d, r an atom's place, U its tensor of mean square displacements, and f its scattering strength. For X-rays f starts at the atomic number and falls with sin θ/λ, and for neutrons it's a fixed length, which doesn't grow with the atomic number. Both come from standard tables for neutral, natural atoms. The wavelength is set to λ = 1.5406 Å (copper Kα₁) throughout.

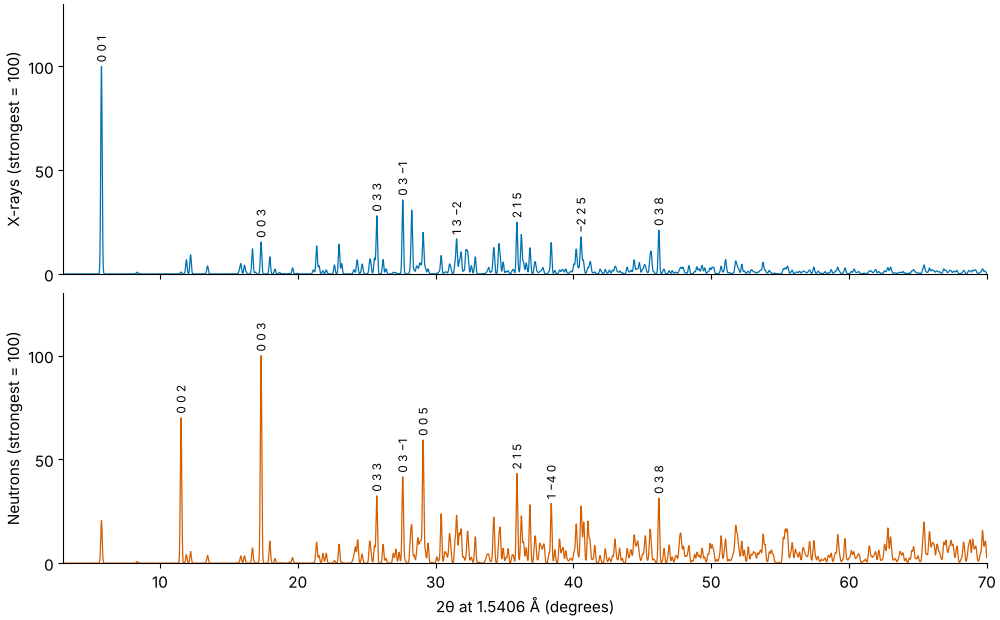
The calculated powder pattern of S3, for X-rays (top) and neutrons (bottom). Lines are given a full width of 0.12°, and some strong peaks are labelled, in the conventional cell of S3, by the reflection that adds the most at their top.

### Polymorph S3

DFT's static cell, in P1, has a = 7.366, b = 11.381 and c = 16.139 Å, with α = 71.1°, β = 85.4° and γ = 77.8°. The thermal strain comes from the learned potential's phonons in twelve strained cells. To first order it is the elastic compliance times Σ E·γ/V, where E is a mode's energy with its zero-point part, γ its Grüneisen tensor and V the volume. At 300 K that gives 0.50%, 0.37% and 0.39% along a, b and c. The cell then has a = 7.403, b = 11.423 and c = 16.202 Å, with α = 71.1°, β = 85.5° and γ = 77.7°, which is 1.3% larger in volume. The fractional coordinates are left as DFT's.

#### Thermal motion

An atom of mass m has U = Σ E·e·e*/(m·ω²), averaged over the mesh's wave vectors and summed over the branches, where E is a mode's energy with its zero-point part and e the atom's part of its eigenvector. These come from the learned potential's harmonic phonons, on a mesh of 10×6×4. A finite mesh misses a little of the longest waves' motion. At 300 K the distinct sites have the following, in Å², with B = 8π²U for the mean.

| Element and Wyckoff letter | x | y | z | Least U | Middle | Greatest | Mean U | B |
| --- | --- | --- | --- | --- | --- | --- | --- | --- |
| O a | 0.2286 | 0.2726 | 0.0140 | 0.0055 | 0.0060 | 0.0125 | 0.0080 | 0.63 |
| O a | 0.2362 | 0.7907 | 0.9766 | 0.0051 | 0.0058 | 0.0114 | 0.0074 | 0.59 |
| O a | 0.9100 | 0.7014 | 0.9804 | 0.0053 | 0.0057 | 0.0113 | 0.0074 | 0.59 |
| O a | 0.8911 | 0.1817 | 0.0317 | 0.0053 | 0.0063 | 0.0152 | 0.0089 | 0.71 |
| O a | 0.5721 | 0.6049 | 0.0197 | 0.0051 | 0.0057 | 0.0113 | 0.0074 | 0.58 |
| O a | 0.5625 | 0.1183 | 0.9847 | 0.0053 | 0.0059 | 0.0131 | 0.0081 | 0.64 |
| O a | 0.2403 | 0.0409 | 0.9727 | 0.0052 | 0.0057 | 0.0114 | 0.0074 | 0.59 |
| O a | 0.2443 | 0.5178 | 0.0168 | 0.0051 | 0.0058 | 0.0116 | 0.0075 | 0.59 |
| O a | 0.9034 | 0.9379 | 0.0178 | 0.0051 | 0.0057 | 0.0112 | 0.0073 | 0.58 |
| O a | 0.9111 | 0.4565 | 0.9646 | 0.0053 | 0.0063 | 0.0146 | 0.0088 | 0.69 |
| O a | 0.5742 | 0.3646 | 0.9871 | 0.0052 | 0.0059 | 0.0118 | 0.0076 | 0.60 |
| O a | 0.5740 | 0.8489 | 0.0220 | 0.0052 | 0.0058 | 0.0111 | 0.0074 | 0.58 |
| Al a | 0.9948 | 0.8485 | 0.9437 | 0.0051 | 0.0055 | 0.0085 | 0.0064 | 0.50 |
| Al a | 0.0425 | 0.0316 | 0.0454 | 0.0049 | 0.0055 | 0.0094 | 0.0066 | 0.52 |
| Al a | 0.0489 | 0.5753 | 0.9435 | 0.0051 | 0.0056 | 0.0086 | 0.0064 | 0.51 |
| Al a | 0.9899 | 0.3040 | 0.0460 | 0.0051 | 0.0059 | 0.0107 | 0.0072 | 0.57 |
| Al a | 0.3301 | 0.1851 | 0.9404 | 0.0052 | 0.0057 | 0.0099 | 0.0070 | 0.55 |
| Al a | 0.3688 | 0.3524 | 0.0555 | 0.0053 | 0.0057 | 0.0093 | 0.0068 | 0.54 |
| Al a | 0.3824 | 0.9065 | 0.9463 | 0.0050 | 0.0055 | 0.0084 | 0.0063 | 0.50 |
| Al a | 0.3284 | 0.6342 | 0.0492 | 0.0050 | 0.0054 | 0.0085 | 0.0063 | 0.50 |
| Al a | 0.6636 | 0.5076 | 0.9518 | 0.0050 | 0.0056 | 0.0093 | 0.0066 | 0.52 |
| Al a | 0.7145 | 0.6882 | 0.0568 | 0.0050 | 0.0057 | 0.0086 | 0.0064 | 0.51 |
| Al a | 0.7064 | 0.2349 | 0.9533 | 0.0050 | 0.0059 | 0.0113 | 0.0074 | 0.58 |
| Al a | 0.6621 | 0.9625 | 0.0548 | 0.0050 | 0.0056 | 0.0091 | 0.0066 | 0.52 |
| S a | 0.8046 | 0.6308 | 0.1913 | 0.0080 | 0.0109 | 0.0131 | 0.0107 | 0.84 |
| S a | 0.9504 | 0.9603 | 0.8070 | 0.0084 | 0.0107 | 0.0124 | 0.0105 | 0.83 |
| S a | 0.6596 | 0.9429 | 0.1932 | 0.0075 | 0.0100 | 0.0149 | 0.0108 | 0.85 |
| S a | 0.1077 | 0.6500 | 0.8041 | 0.0076 | 0.0110 | 0.0134 | 0.0107 | 0.84 |
| S a | 0.1286 | 0.9839 | 0.1791 | 0.0075 | 0.0124 | 0.0166 | 0.0122 | 0.96 |
| S a | 0.3495 | 0.3168 | 0.8088 | 0.0084 | 0.0104 | 0.0207 | 0.0132 | 1.04 |
| S a | 0.8884 | 0.3498 | 0.1608 | 0.0075 | 0.0146 | 0.0208 | 0.0143 | 1.13 |
| S a | 0.4728 | 0.9656 | 0.8111 | 0.0081 | 0.0117 | 0.0151 | 0.0117 | 0.92 |
| S a | 0.4185 | 0.2667 | 0.1951 | 0.0088 | 0.0108 | 0.0152 | 0.0116 | 0.92 |
| S a | 0.6334 | 0.6054 | 0.8137 | 0.0087 | 0.0099 | 0.0165 | 0.0117 | 0.93 |
| S a | 0.2883 | 0.6220 | 0.1856 | 0.0082 | 0.0115 | 0.0174 | 0.0123 | 0.97 |
| S a | 0.8769 | 0.2441 | 0.8391 | 0.0093 | 0.0110 | 0.0211 | 0.0138 | 1.09 |
| Cl a | 0.2696 | 0.7671 | 0.3735 | 0.0153 | 0.0183 | 0.0197 | 0.0178 | 1.40 |
| Cl a | 0.7744 | 0.3778 | 0.3972 | 0.0129 | 0.0159 | 0.0301 | 0.0196 | 1.55 |
| Cl a | 0.6256 | 0.0323 | 0.3931 | 0.0106 | 0.0191 | 0.0491 | 0.0263 | 2.07 |
| Cl a | 0.9911 | 0.2035 | 0.6017 | 0.0130 | 0.0164 | 0.0305 | 0.0200 | 1.58 |
| Cl a | 0.7778 | 0.6812 | 0.4027 | 0.0145 | 0.0179 | 0.0223 | 0.0182 | 1.44 |
| Cl a | 0.9877 | 0.8996 | 0.5948 | 0.0145 | 0.0187 | 0.0217 | 0.0183 | 1.44 |
| Cl a | 0.2587 | 0.4354 | 0.4014 | 0.0131 | 0.0168 | 0.0456 | 0.0252 | 1.99 |
| Cl a | 0.6894 | 0.4524 | 0.6335 | 0.0105 | 0.0231 | 0.0442 | 0.0259 | 2.05 |
| Cl a | 0.0708 | 0.1292 | 0.3642 | 0.0105 | 0.0238 | 0.0362 | 0.0235 | 1.86 |
| Cl a | 0.5106 | 0.1439 | 0.5999 | 0.0127 | 0.0178 | 0.0514 | 0.0273 | 2.16 |
| Cl a | 0.1375 | 0.5499 | 0.6047 | 0.0109 | 0.0198 | 0.0523 | 0.0276 | 2.18 |
| Cl a | 0.4927 | 0.8179 | 0.6217 | 0.0154 | 0.0181 | 0.0213 | 0.0182 | 1.44 |
| Ca a | 0.7651 | 0.8240 | 0.7389 | 0.0103 | 0.0126 | 0.0171 | 0.0133 | 1.05 |
| Ca a | 0.9948 | 0.7660 | 0.2571 | 0.0105 | 0.0124 | 0.0164 | 0.0131 | 1.03 |
| Ca a | 0.9600 | 0.4587 | 0.5065 | 0.0104 | 0.0155 | 0.0189 | 0.0149 | 1.18 |
| Ca a | 0.8033 | 0.1224 | 0.4919 | 0.0103 | 0.0156 | 0.0192 | 0.0151 | 1.19 |
| Ca a | 0.2343 | 0.9808 | 0.6825 | 0.0107 | 0.0147 | 0.0250 | 0.0168 | 1.33 |
| Ca a | 0.7984 | 0.1259 | 0.2357 | 0.0107 | 0.0139 | 0.0193 | 0.0146 | 1.16 |
| Ca a | 0.6570 | 0.1818 | 0.7398 | 0.0108 | 0.0154 | 0.0183 | 0.0148 | 1.17 |
| Ca a | 0.3608 | 0.0067 | 0.2916 | 0.0087 | 0.0106 | 0.0209 | 0.0134 | 1.06 |
| Ca a | 0.4011 | 0.5805 | 0.7033 | 0.0088 | 0.0110 | 0.0252 | 0.0150 | 1.18 |
| Ca a | 0.1108 | 0.4055 | 0.2597 | 0.0103 | 0.0153 | 0.0213 | 0.0156 | 1.23 |
| Ca a | 0.9661 | 0.4651 | 0.7627 | 0.0097 | 0.0143 | 0.0247 | 0.0162 | 1.28 |
| Ca a | 0.5272 | 0.5993 | 0.3172 | 0.0107 | 0.0146 | 0.0225 | 0.0159 | 1.26 |

| T (K) | Mean U of O | Mean U of Al | Mean U of S | Mean U of Cl | Mean U of Ca |
| --- | --- | --- | --- | --- | --- |
| 0 | 0.0029 | 0.0021 | 0.0030 | 0.0042 | 0.0031 |
| 100 | 0.0039 | 0.0031 | 0.0049 | 0.0084 | 0.0058 |
| 200 | 0.0057 | 0.0048 | 0.0083 | 0.0152 | 0.0102 |
| 300 | 0.0078 | 0.0067 | 0.0120 | 0.0223 | 0.0149 |
| 400 | 0.0099 | 0.0086 | 0.0157 | 0.0296 | 0.0197 |
| 600 | 0.0144 | 0.0127 | 0.0233 | 0.0441 | 0.0293 |
| 900 | 0.0213 | 0.0188 | 0.0348 | 0.0660 | 0.0439 |

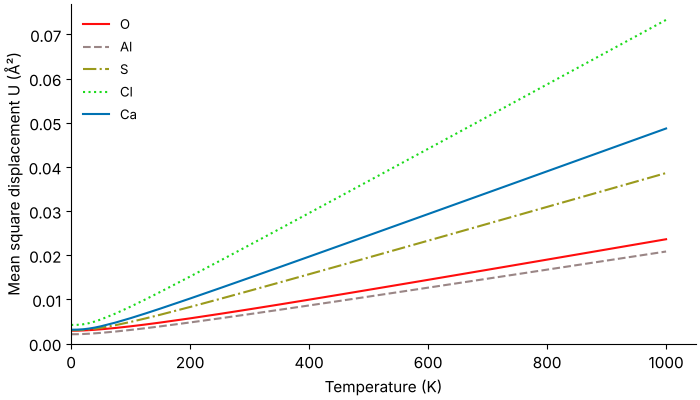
The harmonic mean square displacement along one direction in S3, averaged over directions and over each element's atoms. What remains at 0 K is zero-point motion.

#### The strongest X-ray line, worked through

For 0 0 1, d = 15.3318 Å, so 2θ = 5.76° and sin θ/λ = 0.0326 per Å. Each element's sum is over its atoms in the calculated cell of 60, and holds their phases and thermal factors.

| Element | f (electrons) | Sum, real part | Imaginary part |
| --- | --- | --- | --- |
| O | 7.91 | 11.870 | −0.074 |
| Al | 12.75 | 11.342 | −0.080 |
| S | 15.78 | 4.740 | −0.028 |
| Cl | 16.79 | −9.180 | 0.055 |
| Ca | 19.58 | −3.432 | 0.021 |

Adding f times each sum gives |F| = 92.0 electrons. The line's strength is |F|² times the number of equivalent reflections, 2, times the Lorentz and polarisation factor (1 + cos²2θ)/(sin²θ·cos θ) = 789.3. Neutrons have the same form without the factor 1 + cos²2θ.

#### Lines

From 2θ = 3.1° to 70°, 455 distinct reflections reach 1% of the strongest for X-rays or for neutrons. These are the 150 strongest. Reflections that overlap are listed apart.

| h k l | d (Å) | 2θ (°) | Equivalents | X-ray F (electrons) | X-ray strength (strongest = 100) | Neutron F (fm) | Neutron strength (strongest = 100) |
| --- | --- | --- | --- | --- | --- | --- | --- |
| 0 0 1 | 15.3318 | 5.76 | 2 | 92.0 | 100.0 | 17.4 | 20.5 |
| 0 0 2 | 7.6659 | 11.53 | 2 | 14.4 | 0.6 | 64.2 | 69.6 |
| 0 1 2 | 7.4177 | 11.92 | 2 | 50.1 | 6.9 | 16.0 | 4.1 |
| 1 0 0 | 7.2336 | 12.23 | 2 | 59.7 | 9.3 | 19.3 | 5.6 |
| 0 2 1 | 5.5786 | 15.87 | 2 | 55.8 | 4.8 | 19.5 | 3.4 |
| 0 1 3 | 5.3022 | 16.71 | 2 | 67.4 | 6.2 | 23.2 | 4.4 |
| 0 2 0 | 5.2980 | 16.72 | 2 | 63.6 | 5.6 | 17.3 | 2.4 |
| 0 0 3 | 5.1106 | 17.34 | 2 | 109.9 | 15.4 | 115.1 | 100.0 |
| 1 −1 1 | 4.9310 | 17.97 | 2 | 83.5 | 8.2 | 38.8 | 10.6 |
| 1 0 −3 | 4.1534 | 21.38 | 2 | 126.6 | 13.3 | 43.3 | 9.4 |
| −1 1 3 | 4.0682 | 21.83 | 2 | 44.8 | 1.6 | 31.3 | 4.7 |
| −1 2 2 | 3.8640 | 23.00 | 2 | 141.8 | 14.3 | 45.8 | 9.1 |
| 0 3 2 | 3.6778 | 24.18 | 2 | 16.1 | 0.2 | 42.9 | 7.3 |
| 1 1 4 | 3.6599 | 24.30 | 2 | 92.3 | 5.4 | 25.7 | 2.6 |
| 2 1 1 | 3.6512 | 24.36 | 2 | 26.6 | 0.4 | 39.2 | 6.0 |
| 2 0 1 | 3.5285 | 25.22 | 2 | 68.8 | 2.8 | 44.3 | 7.2 |
| 1 2 4 | 3.5200 | 25.28 | 2 | 86.6 | 4.4 | 28.4 | 2.9 |
| 1 −1 3 | 3.4810 | 25.57 | 2 | 115.2 | 7.5 | 47.9 | 8.1 |
| 0 3 3 | 3.4590 | 25.73 | 2 | 169.3 | 16.1 | 88.4 | 27.4 |
| 1 3 0 | 3.4552 | 25.76 | 2 | 111.1 | 6.9 | 1.9 | 0.0 |
| −1 1 4 | 3.3998 | 26.19 | 2 | 106.3 | 6.1 | 41.6 | 5.9 |
| 2 2 0 | 3.3078 | 26.93 | 2 | 39.6 | 0.8 | 38.2 | 4.7 |
| 2 0 2 | 3.2844 | 27.13 | 2 | 32.3 | 0.5 | 44.1 | 6.2 |
| 2 0 −2 | 3.2578 | 27.35 | 2 | 21.2 | 0.2 | 41.0 | 5.2 |
| 0 3 −1 | 3.2268 | 27.62 | 2 | 271.1 | 35.5 | 112.6 | 38.8 |
| 1 3 −1 | 3.1650 | 28.17 | 2 | 67.7 | 2.1 | 60.6 | 10.8 |
| 2 1 3 | 3.1538 | 28.27 | 2 | 228.8 | 24.1 | 72.9 | 15.6 |
| 2 1 −2 | 3.1538 | 28.27 | 2 | 117.9 | 6.4 | 20.4 | 1.2 |
| 2 −1 1 | 3.1092 | 28.69 | 2 | 55.1 | 1.4 | 47.0 | 6.3 |
| 2 2 −1 | 3.1042 | 28.74 | 2 | 52.8 | 1.2 | 48.6 | 6.7 |
| 1 3 4 | 3.0923 | 28.85 | 2 | 103.9 | 4.8 | 54.5 | 8.4 |
| 2 2 3 | 3.0818 | 28.95 | 2 | 84.3 | 3.1 | 56.3 | 8.9 |
| 0 0 5 | 3.0664 | 29.10 | 2 | 209.7 | 19.0 | 145.3 | 58.6 |
| −1 3 2 | 3.0298 | 29.46 | 2 | 64.4 | 1.7 | 56.4 | 8.6 |
| 2 0 −3 | 2.9377 | 30.40 | 2 | 135.3 | 7.2 | 82.4 | 17.4 |
| 1 −1 4 | 2.9362 | 30.42 | 2 | 66.0 | 1.7 | 50.9 | 6.6 |
| 2 3 1 | 2.9131 | 30.67 | 2 | 43.6 | 0.7 | 45.5 | 5.2 |
| 0 3 −2 | 2.8817 | 31.01 | 2 | 104.9 | 4.2 | 71.5 | 12.6 |
| −1 1 5 | 2.8734 | 31.10 | 2 | 82.5 | 2.6 | 51.4 | 6.5 |
| −2 1 3 | 2.8456 | 31.41 | 2 | 111.0 | 4.5 | 63.3 | 9.6 |
| 1 3 −2 | 2.8352 | 31.53 | 2 | 211.6 | 16.3 | 91.5 | 20.0 |
| 2 3 0 | 2.8218 | 31.68 | 2 | 77.1 | 2.1 | 55.2 | 7.2 |
| 2 1 −3 | 2.8165 | 31.75 | 2 | 82.0 | 2.4 | 51.7 | 6.3 |
| 2 2 4 | 2.8067 | 31.86 | 2 | 165.9 | 9.8 | 81.4 | 15.5 |
| −2 2 1 | 2.7774 | 32.20 | 2 | 164.5 | 9.4 | 25.5 | 1.5 |
| 1 −3 1 | 2.7685 | 32.31 | 2 | 160.0 | 8.8 | 74.0 | 12.5 |
| 1 3 5 | 2.7624 | 32.38 | 2 | 108.7 | 4.1 | 53.1 | 6.4 |
| −2 2 2 | 2.7213 | 32.89 | 2 | 154.5 | 7.9 | 74.0 | 12.1 |
| 2 3 4 | 2.6204 | 34.19 | 2 | 135.7 | 5.6 | 67.7 | 9.4 |
| 2 0 −4 | 2.6168 | 34.24 | 2 | 146.4 | 6.5 | 76.9 | 12.1 |
| −2 2 3 | 2.5912 | 34.59 | 2 | 209.8 | 13.1 | 72.3 | 10.5 |
| −2 1 4 | 2.5839 | 34.69 | 2 | 150.7 | 6.7 | 85.8 | 14.7 |
| 1 1 6 | 2.5682 | 34.91 | 2 | 140.3 | 5.7 | 60.5 | 7.2 |
| 1 −3 2 | 2.5428 | 35.27 | 2 | 70.6 | 1.4 | 59.6 | 6.9 |
| 2 1 5 | 2.4993 | 35.90 | 2 | 230.2 | 14.5 | 119.4 | 26.7 |
| 2 1 −4 | 2.4992 | 35.90 | 2 | 191.7 | 10.1 | 92.2 | 15.9 |
| 2 4 2 | 2.4780 | 36.22 | 2 | 258.2 | 17.9 | 106.0 | 20.7 |
| −1 1 6 | 2.4676 | 36.38 | 2 | 90.6 | 2.2 | 49.8 | 4.5 |
| 2 −2 2 | 2.4655 | 36.41 | 2 | 97.4 | 2.5 | 49.2 | 4.4 |
| 2 4 1 | 2.4546 | 36.58 | 2 | 133.8 | 4.7 | 61.7 | 6.9 |
| 2 4 3 | 2.4379 | 36.84 | 2 | 198.2 | 10.2 | 118.2 | 25.0 |
| −1 4 2 | 2.4347 | 36.89 | 2 | 115.3 | 3.4 | 51.0 | 4.6 |
| −1 4 1 | 2.4165 | 37.18 | 2 | 75.4 | 1.4 | 56.8 | 5.7 |
| 2 3 5 | 2.4118 | 37.25 | 2 | 79.2 | 1.6 | 53.9 | 5.1 |
| −1 4 3 | 2.3927 | 37.56 | 2 | 65.4 | 1.1 | 71.7 | 8.9 |
| 3 0 1 | 2.3858 | 37.67 | 2 | 75.5 | 1.4 | 63.7 | 7.0 |
| 3 0 −1 | 2.3781 | 37.80 | 2 | 86.5 | 1.8 | 52.1 | 4.6 |
| 2 4 0 | 2.3729 | 37.89 | 2 | 30.6 | 0.2 | 61.9 | 6.5 |
| 2 4 4 | 2.3431 | 38.39 | 2 | 193.9 | 8.9 | 73.3 | 8.9 |
| 1 −4 0 | 2.3421 | 38.40 | 2 | 128.1 | 3.9 | 99.2 | 16.3 |
| −2 1 5 | 2.3276 | 38.65 | 2 | 76.6 | 1.4 | 58.3 | 5.6 |
| 3 0 2 | 2.3071 | 39.01 | 2 | 78.8 | 1.4 | 70.9 | 8.1 |
| 3 0 −2 | 2.2932 | 39.26 | 2 | 66.5 | 1.0 | 58.4 | 5.4 |
| 2 2 −4 | 2.2823 | 39.45 | 2 | 99.4 | 2.2 | 58.9 | 5.5 |
| 1 3 −4 | 2.2412 | 40.20 | 2 | 224.8 | 10.8 | 101.8 | 15.8 |
| −2 2 5 | 2.2235 | 40.54 | 2 | 201.2 | 8.5 | 88.5 | 11.8 |
| 2 1 6 | 2.2215 | 40.58 | 2 | 176.8 | 6.5 | 89.3 | 12.0 |
| 3 −1 1 | 2.2142 | 40.72 | 2 | 167.9 | 5.9 | 82.8 | 10.2 |
| 2 4 5 | 2.2110 | 40.78 | 2 | 67.0 | 0.9 | 93.5 | 13.0 |
| 0 3 7 | 2.1966 | 41.06 | 2 | 103.9 | 2.2 | 107.7 | 17.1 |
| 1 −1 6 | 2.1903 | 41.18 | 2 | 111.4 | 2.5 | 72.6 | 7.7 |
| 2 −1 5 | 2.1344 | 42.31 | 2 | 103.9 | 2.1 | 67.0 | 6.3 |
| 2 4 −2 | 2.1018 | 43.00 | 2 | 65.1 | 0.8 | 69.8 | 6.6 |
| 1 −4 2 | 2.0855 | 43.35 | 2 | 34.4 | 0.2 | 71.8 | 6.9 |
| 2 4 6 | 2.0608 | 43.90 | 2 | 112.2 | 2.2 | 64.3 | 5.4 |
| 3 4 1 | 2.0384 | 44.41 | 2 | 192.8 | 6.4 | 95.0 | 11.6 |
| −1 4 6 | 2.0261 | 44.69 | 2 | 66.5 | 0.7 | 67.5 | 5.8 |
| −1 5 3 | 2.0065 | 45.15 | 2 | 148.8 | 3.6 | 61.5 | 4.7 |
| 1 3 −5 | 2.0033 | 45.23 | 2 | 101.2 | 1.7 | 89.8 | 10.0 |
| 3 4 0 | 1.9902 | 45.54 | 2 | 98.5 | 1.6 | 67.1 | 5.5 |
| −1 5 1 | 1.9893 | 45.56 | 2 | 176.1 | 5.0 | 79.8 | 7.8 |
| 2 1 −6 | 1.9854 | 45.66 | 2 | 195.1 | 6.1 | 55.5 | 3.8 |
| 0 3 8 | 1.9633 | 46.20 | 2 | 366.4 | 21.0 | 157.5 | 29.7 |
| 2 4 −3 | 1.9480 | 46.58 | 2 | 112.8 | 2.0 | 66.4 | 5.2 |
| 1 −1 7 | 1.9337 | 46.95 | 2 | 85.1 | 1.1 | 69.8 | 5.7 |
| 3 0 5 | 1.9052 | 47.70 | 2 | 62.1 | 0.6 | 64.8 | 4.8 |
| −1 1 8 | 1.9035 | 47.74 | 2 | 89.4 | 1.2 | 63.6 | 4.6 |
| 1 6 3 | 1.9010 | 47.81 | 2 | 125.7 | 2.3 | 94.2 | 10.0 |
| 1 6 2 | 1.8936 | 48.01 | 2 | 56.5 | 0.5 | 71.6 | 5.7 |
| 1 6 4 | 1.8796 | 48.39 | 2 | 166.7 | 3.9 | 78.7 | 6.9 |
| 4 1 1 | 1.8454 | 49.34 | 2 | 127.0 | 2.2 | 66.0 | 4.7 |
| 4 2 0 | 1.8256 | 49.92 | 2 | 135.8 | 2.4 | 84.6 | 7.5 |
| 4 1 2 | 1.8204 | 50.07 | 2 | 138.5 | 2.5 | 79.6 | 6.6 |
| 4 0 1 | 1.7981 | 50.73 | 2 | 146.3 | 2.7 | 92.3 | 8.7 |
| 4 2 −1 | 1.7879 | 51.04 | 2 | 186.3 | 4.3 | 87.0 | 7.7 |
| 1 6 6 | 1.7643 | 51.78 | 2 | 170.1 | 3.5 | 99.1 | 9.7 |
| −3 3 4 | 1.7608 | 51.89 | 2 | 124.5 | 1.9 | 67.4 | 4.5 |
| 2 4 8 | 1.7600 | 51.91 | 2 | 65.7 | 0.5 | 78.7 | 6.1 |
| 4 3 0 | 1.7571 | 52.00 | 2 | 125.6 | 1.9 | 72.1 | 5.1 |
| 1 −2 7 | 1.7502 | 52.22 | 2 | 178.4 | 3.8 | 98.3 | 9.4 |
| 3 0 −6 | 1.7445 | 52.41 | 2 | 93.7 | 1.0 | 68.1 | 4.5 |
| −1 4 8 | 1.7353 | 52.71 | 2 | 84.1 | 0.8 | 75.9 | 5.5 |
| 3 −3 2 | 1.7205 | 53.19 | 2 | 87.0 | 0.9 | 68.1 | 4.4 |
| 0 0 9 | 1.7035 | 53.77 | 2 | 206.0 | 4.7 | 109.6 | 11.2 |
| 4 2 −3 | 1.6578 | 55.38 | 2 | 111.1 | 1.3 | 71.3 | 4.5 |
| −4 1 3 | 1.6568 | 55.41 | 2 | 57.5 | 0.3 | 71.5 | 4.5 |
| 1 −4 5 | 1.6548 | 55.49 | 2 | 83.6 | 0.7 | 83.9 | 6.2 |
| 4 4 0 | 1.6539 | 55.52 | 2 | 126.1 | 1.6 | 77.8 | 5.3 |
| 0 6 7 | 1.6521 | 55.58 | 2 | 134.1 | 1.8 | 70.5 | 4.4 |
| 1 6 −2 | 1.6382 | 56.10 | 2 | 49.6 | 0.2 | 74.8 | 4.9 |
| 2 4 9 | 1.6238 | 56.64 | 2 | 92.9 | 0.8 | 76.4 | 5.0 |
| 0 3 10 | 1.6026 | 57.46 | 2 | 151.1 | 2.2 | 94.1 | 7.4 |
| 1 −1 9 | 1.5600 | 59.18 | 2 | 87.7 | 0.7 | 84.9 | 5.8 |
| 3 −3 4 | 1.5599 | 59.18 | 2 | 148.9 | 2.0 | 81.3 | 5.3 |
| 1 6 −3 | 1.5480 | 59.69 | 2 | 107.1 | 1.0 | 85.7 | 5.8 |
| 3 −4 2 | 1.5368 | 60.16 | 2 | 108.5 | 1.0 | 83.6 | 5.5 |
| 2 1 10 | 1.4778 | 62.83 | 2 | 130.5 | 1.3 | 108.6 | 8.6 |
| 3 −3 5 | 1.4739 | 63.02 | 2 | 183.2 | 2.6 | 111.1 | 9.0 |
| −3 4 7 | 1.4426 | 64.55 | 2 | 123.6 | 1.1 | 81.0 | 4.6 |
| 1 8 4 | 1.4270 | 65.34 | 2 | 129.4 | 1.2 | 106.0 | 7.8 |
| 1 8 3 | 1.4249 | 65.45 | 2 | 118.8 | 1.0 | 103.0 | 7.3 |
| 4 5 7 | 1.4248 | 65.45 | 2 | 165.0 | 1.9 | 98.1 | 6.6 |
| 1 8 5 | 1.4167 | 65.87 | 2 | 105.5 | 0.8 | 95.7 | 6.3 |
| 3 7 0 | 1.4144 | 66.00 | 2 | 144.3 | 1.5 | 92.0 | 5.8 |
| 5 4 2 | 1.4128 | 66.08 | 2 | 115.2 | 0.9 | 99.2 | 6.7 |
| 1 8 2 | 1.4108 | 66.19 | 2 | 114.0 | 0.9 | 101.3 | 7.0 |
| 5 4 1 | 1.4076 | 66.36 | 2 | 109.6 | 0.8 | 96.2 | 6.3 |
| 5 4 3 | 1.4060 | 66.44 | 2 | 105.8 | 0.8 | 95.8 | 6.2 |
| −1 7 7 | 1.3980 | 66.87 | 2 | 144.7 | 1.4 | 100.1 | 6.7 |
| 1 8 6 | 1.3951 | 67.03 | 2 | 89.4 | 0.5 | 88.9 | 5.3 |
| 5 4 0 | 1.3909 | 67.26 | 2 | 99.3 | 0.7 | 90.8 | 5.5 |
| 5 4 4 | 1.3879 | 67.43 | 2 | 95.2 | 0.6 | 93.0 | 5.7 |
| −4 4 3 | 1.3800 | 67.86 | 2 | 91.4 | 0.6 | 88.2 | 5.1 |
| 4 −4 0 | 1.3723 | 68.29 | 2 | 130.8 | 1.1 | 94.4 | 5.8 |
| −4 4 4 | 1.3607 | 68.96 | 2 | 157.9 | 1.6 | 119.6 | 9.2 |
| −3 3 9 | 1.3561 | 69.23 | 2 | 103.8 | 0.7 | 84.6 | 4.6 |
| 4 −4 1 | 1.3484 | 69.68 | 2 | 145.1 | 1.3 | 120.2 | 9.1 |
| 3 7 8 | 1.3477 | 69.72 | 2 | 107.9 | 0.7 | 93.8 | 5.6 |
| 2 −5 5 | 1.3458 | 69.83 | 2 | 101.9 | 0.6 | 85.9 | 4.7 |
| 0 3 12 | 1.3444 | 69.92 | 2 | 45.4 | 0.1 | 94.8 | 5.7 |

### Limits

As a test, six supercells were drawn from the harmonic phonons' own distribution of displacements, with zero-point motion. This is the rms force that the harmonic constants miss in them, as a share of the whole, at the first of 100, 300 and 600 K where it passes 40%. A large share need not shift an element's mean frequency much.

| T (K) | All atoms of S3 | O | Al | S | Cl | Ca |
| --- | --- | --- | --- | --- | --- | --- |
| 600 | 38% | 21% | 25% | 31% | 67% | 60% |

Texture, absorption, anomalous scattering and diffuse scattering are left out. For Cl in S3 67% of the rms force isn't harmonic at 600 K, so that element's motion is rough from there. No separate long-range electric term is added to the phonons, so the splitting of longitudinal from transverse optical modes is missing at Γ and rough near it.

## Local structure and the atoms' vibrations of polymorph S3

The phonons here are calculated in the learned interatomic potential that was used for the structure search.

Total scattering and X-ray absorption fine structure see distances between atoms, blurred by vibration. Neighbours tend to move together, so the blur is less than their separate motions would give. For two atoms joined by the unit vector d, the mean square relative displacement is σ² = d·U₁·d + d·U₂·d − 2⟨(d·u₁)(d·u₂)⟩, where U is an atom's own mean square displacement and the last term is summed over all the phonons with their phases.

### Polymorph S3

The phonons are the learned potential's, from a supercell of 300 atoms and a mesh of 10×6×4 wave vectors. Distances are those of its static structure, with no thermal expansion.

#### Near contacts

Each row is a set of contacts that symmetry makes equal, in the first shell of its two elements. Two elements are listed if their shortest distance is within 1.25 times the larger of their nearest-neighbour distances. A shell ends at the widest gap in their distances that begins within 1.35 times the shortest. σ² is in Å². The last column is the share of the two atoms' separate motion at 300 K that their moving together removes.

| Pair | Length (Å) | In the primitive cell | σ² at 20 K | σ² at 100 K | σ² at 200 K | σ² at 300 K | σ² at 450 K | σ² at 600 K | Correlation |
| --- | --- | --- | --- | --- | --- | --- | --- | --- | --- |
| Al–O | 1.781 | 1 | 0.0024 | 0.0024 | 0.0025 | 0.0027 | 0.0032 | 0.0038 | 74% |
| Al–O | 1.784 | 1 | 0.0024 | 0.0025 | 0.0025 | 0.0027 | 0.0032 | 0.0038 | 74% |
| Al–O | 1.785 | 1 | 0.0024 | 0.0025 | 0.0025 | 0.0028 | 0.0033 | 0.0039 | 76% |
| Al–O | 1.786 | 1 | 0.0024 | 0.0024 | 0.0025 | 0.0027 | 0.0032 | 0.0038 | 77% |
| Al–O | 1.787 | 1 | 0.0024 | 0.0024 | 0.0025 | 0.0027 | 0.0032 | 0.0037 | 75% |
| Al–O | 1.791 | 1 | 0.0025 | 0.0025 | 0.0025 | 0.0027 | 0.0032 | 0.0038 | 75% |
| Al–O | 1.791 | 1 | 0.0024 | 0.0025 | 0.0025 | 0.0027 | 0.0032 | 0.0038 | 79% |
| Al–O | 1.794 | 1 | 0.0025 | 0.0025 | 0.0026 | 0.0028 | 0.0032 | 0.0039 | 73% |
| Al–O | 1.795 | 1 | 0.0025 | 0.0025 | 0.0026 | 0.0028 | 0.0033 | 0.0039 | 73% |
| Al–O | 1.796 | 1 | 0.0025 | 0.0025 | 0.0026 | 0.0028 | 0.0033 | 0.0039 | 74% |
| Al–O | 1.796 | 1 | 0.0025 | 0.0025 | 0.0026 | 0.0028 | 0.0033 | 0.0039 | 77% |
| Al–O | 1.796 | 1 | 0.0025 | 0.0025 | 0.0027 | 0.0029 | 0.0035 | 0.0041 | 75% |
| Al–O | 1.798 | 1 | 0.0025 | 0.0025 | 0.0026 | 0.0028 | 0.0034 | 0.0040 | 77% |
| Al–O | 1.799 | 1 | 0.0026 | 0.0026 | 0.0027 | 0.0030 | 0.0036 | 0.0043 | 81% |
| Al–O | 1.799 | 1 | 0.0025 | 0.0025 | 0.0026 | 0.0029 | 0.0034 | 0.0041 | 79% |
| Al–O | 1.799 | 1 | 0.0025 | 0.0025 | 0.0026 | 0.0028 | 0.0034 | 0.0040 | 79% |
| Al–O | 1.801 | 1 | 0.0025 | 0.0025 | 0.0026 | 0.0028 | 0.0033 | 0.0040 | 73% |
| Al–O | 1.801 | 1 | 0.0025 | 0.0025 | 0.0026 | 0.0028 | 0.0033 | 0.0040 | 74% |
| Al–O | 1.803 | 1 | 0.0025 | 0.0025 | 0.0026 | 0.0029 | 0.0034 | 0.0041 | 76% |
| Al–O | 1.805 | 1 | 0.0026 | 0.0026 | 0.0027 | 0.0029 | 0.0035 | 0.0042 | 80% |
| Al–O | 1.805 | 1 | 0.0025 | 0.0026 | 0.0026 | 0.0029 | 0.0034 | 0.0041 | 73% |
| Al–O | 1.808 | 1 | 0.0026 | 0.0026 | 0.0027 | 0.0029 | 0.0035 | 0.0042 | 77% |
| Al–O | 1.808 | 1 | 0.0026 | 0.0026 | 0.0027 | 0.0029 | 0.0035 | 0.0042 | 74% |
| Al–O | 1.808 | 1 | 0.0026 | 0.0026 | 0.0027 | 0.0029 | 0.0035 | 0.0042 | 77% |
| Al–O | 1.809 | 1 | 0.0026 | 0.0026 | 0.0027 | 0.0029 | 0.0035 | 0.0042 | 74% |
| Al–O | 1.811 | 1 | 0.0026 | 0.0026 | 0.0027 | 0.0030 | 0.0035 | 0.0043 | 77% |
| Al–O | 1.812 | 1 | 0.0026 | 0.0026 | 0.0027 | 0.0030 | 0.0036 | 0.0043 | 76% |
| Al–O | 1.813 | 1 | 0.0026 | 0.0027 | 0.0028 | 0.0031 | 0.0037 | 0.0045 | 80% |
| Al–O | 1.814 | 1 | 0.0026 | 0.0026 | 0.0028 | 0.0030 | 0.0036 | 0.0044 | 77% |
| Al–O | 1.814 | 1 | 0.0026 | 0.0026 | 0.0027 | 0.0030 | 0.0036 | 0.0043 | 73% |
| Al–O | 1.816 | 1 | 0.0026 | 0.0026 | 0.0028 | 0.0030 | 0.0036 | 0.0044 | 73% |
| Al–O | 1.816 | 1 | 0.0026 | 0.0027 | 0.0028 | 0.0031 | 0.0037 | 0.0045 | 75% |
| Al–O | 1.818 | 1 | 0.0026 | 0.0026 | 0.0028 | 0.0030 | 0.0036 | 0.0044 | 73% |
| Al–O | 1.821 | 1 | 0.0027 | 0.0027 | 0.0028 | 0.0031 | 0.0037 | 0.0045 | 73% |
| Al–O | 1.832 | 1 | 0.0027 | 0.0028 | 0.0029 | 0.0032 | 0.0039 | 0.0048 | 73% |
| Al–O | 1.838 | 1 | 0.0028 | 0.0028 | 0.0030 | 0.0033 | 0.0040 | 0.0049 | 72% |
| Ca–O | 3.224 | 1 | 0.0082 | 0.0132 | 0.0223 | 0.0322 | 0.0473 | 0.0627 | 1% |
| Ca–O | 3.252 | 1 | 0.0088 | 0.0152 | 0.0264 | 0.0383 | 0.0565 | 0.0749 | −6% |
| Al–S | 2.117 | 1 | 0.0020 | 0.0020 | 0.0022 | 0.0024 | 0.0030 | 0.0036 | 87% |
| Al–S | 2.124 | 1 | 0.0021 | 0.0021 | 0.0022 | 0.0025 | 0.0031 | 0.0038 | 87% |
| Al–S | 2.146 | 1 | 0.0021 | 0.0022 | 0.0023 | 0.0026 | 0.0032 | 0.0040 | 86% |
| Al–S | 2.154 | 1 | 0.0022 | 0.0022 | 0.0023 | 0.0026 | 0.0033 | 0.0041 | 84% |
| Al–S | 2.157 | 1 | 0.0022 | 0.0022 | 0.0024 | 0.0027 | 0.0034 | 0.0041 | 85% |
| Al–S | 2.158 | 1 | 0.0022 | 0.0022 | 0.0024 | 0.0027 | 0.0034 | 0.0041 | 84% |
| Al–S | 2.164 | 1 | 0.0022 | 0.0023 | 0.0024 | 0.0028 | 0.0035 | 0.0044 | 83% |
| Al–S | 2.166 | 1 | 0.0023 | 0.0023 | 0.0024 | 0.0028 | 0.0035 | 0.0044 | 84% |
| Al–S | 2.167 | 1 | 0.0022 | 0.0023 | 0.0024 | 0.0028 | 0.0035 | 0.0043 | 84% |
| Al–S | 2.169 | 1 | 0.0023 | 0.0023 | 0.0025 | 0.0028 | 0.0036 | 0.0044 | 85% |
| Al–S | 2.170 | 1 | 0.0023 | 0.0023 | 0.0025 | 0.0028 | 0.0036 | 0.0044 | 84% |
| Al–S | 2.177 | 1 | 0.0023 | 0.0023 | 0.0025 | 0.0029 | 0.0037 | 0.0045 | 84% |
| S–Cl | 3.329 | 1 | 0.0047 | 0.0060 | 0.0092 | 0.0128 | 0.0186 | 0.0245 | 48% |
| S–Cl | 3.372 | 1 | 0.0049 | 0.0062 | 0.0096 | 0.0135 | 0.0196 | 0.0258 | 49% |
| S–Cl | 3.381 | 1 | 0.0053 | 0.0077 | 0.0126 | 0.0180 | 0.0263 | 0.0348 | 42% |
| S–Cl | 3.453 | 1 | 0.0056 | 0.0079 | 0.0129 | 0.0184 | 0.0269 | 0.0356 | 45% |
| S–Cl | 3.559 | 1 | 0.0064 | 0.0089 | 0.0147 | 0.0211 | 0.0309 | 0.0409 | 53% |
| S–Cl | 3.567 | 1 | 0.0063 | 0.0087 | 0.0143 | 0.0205 | 0.0301 | 0.0398 | 53% |
| S–Cl | 3.611 | 1 | 0.0054 | 0.0072 | 0.0116 | 0.0165 | 0.0241 | 0.0318 | 37% |
| S–Cl | 3.627 | 1 | 0.0060 | 0.0092 | 0.0155 | 0.0223 | 0.0328 | 0.0435 | 34% |
| S–Cl | 3.628 | 1 | 0.0056 | 0.0081 | 0.0134 | 0.0192 | 0.0281 | 0.0372 | 30% |
| S–Cl | 3.669 | 1 | 0.0052 | 0.0077 | 0.0127 | 0.0181 | 0.0265 | 0.0350 | 32% |
| S–Cl | 3.671 | 1 | 0.0055 | 0.0074 | 0.0118 | 0.0167 | 0.0244 | 0.0323 | 39% |
| S–Cl | 3.675 | 1 | 0.0058 | 0.0084 | 0.0139 | 0.0199 | 0.0292 | 0.0386 | 32% |
| S–Cl | 3.680 | 1 | 0.0055 | 0.0079 | 0.0129 | 0.0184 | 0.0270 | 0.0357 | 28% |
| S–Cl | 3.697 | 1 | 0.0063 | 0.0099 | 0.0168 | 0.0243 | 0.0358 | 0.0475 | 36% |
| S–Cl | 3.727 | 1 | 0.0054 | 0.0077 | 0.0125 | 0.0179 | 0.0262 | 0.0346 | 40% |
| S–Cl | 3.739 | 1 | 0.0059 | 0.0086 | 0.0142 | 0.0204 | 0.0299 | 0.0396 | 27% |
| S–Cl | 3.792 | 1 | 0.0062 | 0.0096 | 0.0161 | 0.0232 | 0.0342 | 0.0453 | 27% |
| S–Cl | 3.798 | 1 | 0.0064 | 0.0100 | 0.0170 | 0.0245 | 0.0361 | 0.0478 | 26% |
| S–Cl | 3.806 | 1 | 0.0069 | 0.0114 | 0.0199 | 0.0288 | 0.0426 | 0.0565 | 28% |
| S–Cl | 3.807 | 1 | 0.0058 | 0.0088 | 0.0146 | 0.0210 | 0.0309 | 0.0409 | 25% |
| S–Cl | 3.855 | 1 | 0.0057 | 0.0081 | 0.0133 | 0.0190 | 0.0278 | 0.0368 | 31% |
| S–Cl | 3.896 | 1 | 0.0059 | 0.0083 | 0.0135 | 0.0194 | 0.0284 | 0.0376 | 35% |
| S–Cl | 3.945 | 1 | 0.0069 | 0.0119 | 0.0210 | 0.0306 | 0.0453 | 0.0600 | 8% |
| S–Cl | 4.020 | 1 | 0.0071 | 0.0121 | 0.0214 | 0.0311 | 0.0460 | 0.0611 | 11% |
| Ca–S | 2.614 | 1 | 0.0029 | 0.0031 | 0.0038 | 0.0048 | 0.0066 | 0.0085 | 78% |
| Ca–S | 2.636 | 1 | 0.0031 | 0.0033 | 0.0041 | 0.0053 | 0.0074 | 0.0095 | 80% |
| Ca–S | 2.672 | 1 | 0.0032 | 0.0035 | 0.0045 | 0.0059 | 0.0082 | 0.0107 | 76% |
| Ca–S | 2.688 | 1 | 0.0032 | 0.0035 | 0.0046 | 0.0060 | 0.0084 | 0.0109 | 70% |
| Ca–S | 2.699 | 1 | 0.0035 | 0.0037 | 0.0050 | 0.0066 | 0.0093 | 0.0121 | 76% |
| Ca–S | 2.702 | 1 | 0.0033 | 0.0036 | 0.0048 | 0.0064 | 0.0090 | 0.0117 | 64% |
| Ca–S | 2.723 | 1 | 0.0034 | 0.0037 | 0.0048 | 0.0064 | 0.0090 | 0.0117 | 65% |
| Ca–S | 2.732 | 1 | 0.0035 | 0.0038 | 0.0050 | 0.0067 | 0.0095 | 0.0123 | 69% |
| Ca–S | 2.737 | 1 | 0.0034 | 0.0038 | 0.0051 | 0.0068 | 0.0096 | 0.0125 | 61% |
| Ca–S | 2.737 | 1 | 0.0037 | 0.0040 | 0.0053 | 0.0071 | 0.0100 | 0.0131 | 71% |
| Ca–S | 2.756 | 1 | 0.0038 | 0.0042 | 0.0058 | 0.0078 | 0.0111 | 0.0146 | 72% |
| Ca–S | 2.769 | 1 | 0.0039 | 0.0043 | 0.0061 | 0.0082 | 0.0117 | 0.0153 | 70% |
| Ca–S | 2.769 | 1 | 0.0038 | 0.0042 | 0.0057 | 0.0077 | 0.0109 | 0.0143 | 68% |
| Ca–S | 2.772 | 1 | 0.0038 | 0.0042 | 0.0057 | 0.0077 | 0.0109 | 0.0143 | 62% |
| Ca–S | 2.780 | 1 | 0.0039 | 0.0043 | 0.0059 | 0.0080 | 0.0114 | 0.0149 | 65% |
| Ca–S | 2.781 | 1 | 0.0038 | 0.0043 | 0.0060 | 0.0081 | 0.0115 | 0.0151 | 64% |
| Ca–S | 2.788 | 1 | 0.0039 | 0.0044 | 0.0061 | 0.0084 | 0.0119 | 0.0156 | 64% |
| Ca–S | 2.807 | 1 | 0.0042 | 0.0047 | 0.0067 | 0.0092 | 0.0132 | 0.0173 | 62% |
| Ca–S | 2.809 | 1 | 0.0042 | 0.0047 | 0.0067 | 0.0092 | 0.0132 | 0.0173 | 66% |
| Ca–S | 2.817 | 1 | 0.0041 | 0.0047 | 0.0066 | 0.0091 | 0.0130 | 0.0171 | 62% |
| Ca–S | 2.822 | 1 | 0.0043 | 0.0048 | 0.0069 | 0.0095 | 0.0136 | 0.0179 | 60% |
| Ca–S | 2.828 | 1 | 0.0042 | 0.0047 | 0.0068 | 0.0093 | 0.0134 | 0.0175 | 61% |
| Ca–S | 2.838 | 1 | 0.0045 | 0.0052 | 0.0076 | 0.0104 | 0.0150 | 0.0198 | 65% |
| Ca–S | 2.861 | 1 | 0.0044 | 0.0052 | 0.0077 | 0.0106 | 0.0153 | 0.0201 | 55% |
| Ca–S | 2.875 | 1 | 0.0048 | 0.0057 | 0.0084 | 0.0118 | 0.0170 | 0.0224 | 60% |
| Ca–S | 2.890 | 1 | 0.0047 | 0.0058 | 0.0088 | 0.0123 | 0.0179 | 0.0235 | 50% |
| Ca–S | 2.895 | 1 | 0.0052 | 0.0062 | 0.0096 | 0.0134 | 0.0195 | 0.0258 | 60% |
| Ca–S | 2.906 | 1 | 0.0049 | 0.0062 | 0.0095 | 0.0134 | 0.0194 | 0.0256 | 45% |
| Ca–S | 2.911 | 1 | 0.0050 | 0.0061 | 0.0094 | 0.0132 | 0.0192 | 0.0252 | 53% |
| Ca–S | 2.931 | 1 | 0.0051 | 0.0066 | 0.0105 | 0.0148 | 0.0216 | 0.0285 | 41% |
| Ca–S | 2.957 | 1 | 0.0056 | 0.0076 | 0.0124 | 0.0177 | 0.0259 | 0.0343 | 39% |
| Ca–S | 2.968 | 1 | 0.0057 | 0.0077 | 0.0125 | 0.0178 | 0.0262 | 0.0346 | 43% |
| Ca–S | 3.000 | 1 | 0.0058 | 0.0081 | 0.0134 | 0.0192 | 0.0282 | 0.0373 | 32% |
| Ca–S | 3.017 | 1 | 0.0061 | 0.0093 | 0.0158 | 0.0227 | 0.0335 | 0.0444 | 31% |
| Cl–Cl | 3.349 | 1 | 0.0054 | 0.0072 | 0.0115 | 0.0163 | 0.0239 | 0.0315 | 56% |
| Cl–Cl | 3.362 | 1 | 0.0054 | 0.0073 | 0.0117 | 0.0166 | 0.0243 | 0.0321 | 54% |
| Cl–Cl | 3.466 | 1 | 0.0055 | 0.0071 | 0.0112 | 0.0159 | 0.0232 | 0.0306 | 52% |
| Cl–Cl | 3.478 | 1 | 0.0055 | 0.0072 | 0.0114 | 0.0161 | 0.0236 | 0.0312 | 53% |
| Cl–Cl | 3.535 | 1 | 0.0056 | 0.0074 | 0.0119 | 0.0169 | 0.0247 | 0.0326 | 41% |
| Cl–Cl | 3.612 | 1 | 0.0064 | 0.0091 | 0.0153 | 0.0220 | 0.0324 | 0.0429 | 52% |
| Cl–Cl | 3.635 | 1 | 0.0075 | 0.0120 | 0.0210 | 0.0306 | 0.0452 | 0.0600 | 47% |
| Cl–Cl | 3.646 | 1 | 0.0067 | 0.0103 | 0.0175 | 0.0254 | 0.0375 | 0.0497 | 51% |
| Cl–Cl | 3.661 | 1 | 0.0074 | 0.0118 | 0.0206 | 0.0300 | 0.0443 | 0.0588 | 44% |
| Cl–Cl | 3.667 | 1 | 0.0068 | 0.0098 | 0.0165 | 0.0238 | 0.0351 | 0.0465 | 39% |
| Cl–Cl | 3.692 | 1 | 0.0069 | 0.0100 | 0.0170 | 0.0245 | 0.0362 | 0.0479 | 36% |
| Cl–Cl | 3.731 | 1 | 0.0067 | 0.0097 | 0.0164 | 0.0236 | 0.0348 | 0.0461 | 44% |
| Cl–Cl | 3.738 | 1 | 0.0074 | 0.0120 | 0.0210 | 0.0306 | 0.0452 | 0.0600 | 37% |
| Cl–Cl | 3.750 | 1 | 0.0067 | 0.0096 | 0.0162 | 0.0234 | 0.0345 | 0.0457 | 42% |
| Cl–Cl | 3.758 | 1 | 0.0076 | 0.0126 | 0.0221 | 0.0323 | 0.0478 | 0.0634 | 37% |
| Cl–Cl | 3.884 | 1 | 0.0100 | 0.0199 | 0.0367 | 0.0541 | 0.0805 | 0.1070 | 17% |
| Cl–Cl | 3.903 | 1 | 0.0099 | 0.0193 | 0.0354 | 0.0522 | 0.0777 | 0.1033 | 16% |
| Cl–Cl | 3.907 | 1 | 0.0069 | 0.0108 | 0.0185 | 0.0268 | 0.0396 | 0.0525 | 28% |
| Cl–Cl | 3.910 | 1 | 0.0075 | 0.0120 | 0.0210 | 0.0305 | 0.0451 | 0.0599 | 22% |
| Cl–Cl | 3.911 | 1 | 0.0069 | 0.0113 | 0.0196 | 0.0286 | 0.0422 | 0.0560 | 29% |
| Cl–Cl | 3.913 | 1 | 0.0076 | 0.0125 | 0.0220 | 0.0320 | 0.0474 | 0.0629 | 21% |
| Cl–Cl | 3.914 | 1 | 0.0067 | 0.0103 | 0.0176 | 0.0256 | 0.0377 | 0.0500 | 27% |
| Cl–Cl | 3.933 | 1 | 0.0069 | 0.0112 | 0.0194 | 0.0282 | 0.0417 | 0.0553 | 30% |
| Cl–Cl | 3.949 | 1 | 0.0074 | 0.0121 | 0.0212 | 0.0309 | 0.0457 | 0.0607 | 13% |
| Cl–Cl | 3.980 | 1 | 0.0079 | 0.0135 | 0.0239 | 0.0350 | 0.0519 | 0.0689 | 45% |
| Cl–Cl | 3.992 | 1 | 0.0076 | 0.0127 | 0.0223 | 0.0325 | 0.0482 | 0.0640 | 12% |
| Cl–Cl | 3.993 | 1 | 0.0077 | 0.0129 | 0.0227 | 0.0331 | 0.0490 | 0.0650 | 44% |
| Cl–Cl | 3.996 | 1 | 0.0084 | 0.0154 | 0.0277 | 0.0406 | 0.0603 | 0.0801 | 30% |
| Cl–Cl | 4.025 | 1 | 0.0081 | 0.0141 | 0.0252 | 0.0369 | 0.0548 | 0.0727 | 27% |
| Cl–Cl | 4.028 | 1 | 0.0073 | 0.0120 | 0.0209 | 0.0305 | 0.0451 | 0.0598 | 28% |
| Cl–Cl | 4.057 | 1 | 0.0072 | 0.0117 | 0.0204 | 0.0296 | 0.0438 | 0.0581 | 28% |
| Cl–Cl | 4.060 | 1 | 0.0111 | 0.0238 | 0.0444 | 0.0657 | 0.0980 | 0.1303 | 15% |
| Cl–Cl | 4.104 | 1 | 0.0069 | 0.0113 | 0.0196 | 0.0285 | 0.0421 | 0.0558 | 19% |
| Cl–Cl | 4.110 | 1 | 0.0068 | 0.0109 | 0.0189 | 0.0274 | 0.0405 | 0.0537 | 19% |
| Cl–Cl | 4.129 | 1 | 0.0077 | 0.0127 | 0.0224 | 0.0326 | 0.0483 | 0.0641 | 21% |
| Cl–Cl | 4.148 | 1 | 0.0077 | 0.0129 | 0.0227 | 0.0332 | 0.0492 | 0.0653 | 20% |
| Cl–Cl | 4.153 | 1 | 0.0079 | 0.0131 | 0.0232 | 0.0338 | 0.0501 | 0.0666 | 22% |
| Cl–Cl | 4.172 | 1 | 0.0076 | 0.0122 | 0.0213 | 0.0310 | 0.0458 | 0.0608 | 23% |
| Cl–Cl | 4.216 | 1 | 0.0099 | 0.0189 | 0.0345 | 0.0508 | 0.0756 | 0.1005 | 24% |
| Cl–Cl | 4.268 | 1 | 0.0099 | 0.0188 | 0.0344 | 0.0506 | 0.0753 | 0.1001 | 16% |
| Cl–Cl | 4.325 | 1 | 0.0073 | 0.0122 | 0.0213 | 0.0310 | 0.0459 | 0.0609 | 26% |
| Cl–Cl | 4.329 | 1 | 0.0072 | 0.0118 | 0.0205 | 0.0299 | 0.0442 | 0.0587 | 27% |
| Ca–Cl | 2.685 | 1 | 0.0038 | 0.0041 | 0.0056 | 0.0076 | 0.0109 | 0.0142 | 77% |
| Ca–Cl | 2.685 | 1 | 0.0037 | 0.0041 | 0.0056 | 0.0076 | 0.0109 | 0.0142 | 77% |
| Ca–Cl | 2.688 | 1 | 0.0038 | 0.0042 | 0.0057 | 0.0077 | 0.0110 | 0.0144 | 77% |
| Ca–Cl | 2.693 | 1 | 0.0038 | 0.0042 | 0.0058 | 0.0079 | 0.0112 | 0.0147 | 76% |
| Ca–Cl | 2.695 | 1 | 0.0036 | 0.0040 | 0.0055 | 0.0075 | 0.0106 | 0.0139 | 65% |
| Ca–Cl | 2.697 | 1 | 0.0036 | 0.0041 | 0.0056 | 0.0076 | 0.0108 | 0.0141 | 65% |
| Ca–Cl | 2.704 | 1 | 0.0038 | 0.0042 | 0.0059 | 0.0080 | 0.0115 | 0.0150 | 68% |
| Ca–Cl | 2.705 | 1 | 0.0038 | 0.0043 | 0.0059 | 0.0081 | 0.0115 | 0.0151 | 68% |
| Ca–Cl | 2.714 | 1 | 0.0040 | 0.0045 | 0.0063 | 0.0087 | 0.0124 | 0.0163 | 74% |
| Ca–Cl | 2.717 | 1 | 0.0040 | 0.0045 | 0.0064 | 0.0088 | 0.0126 | 0.0165 | 73% |
| Ca–Cl | 2.723 | 1 | 0.0040 | 0.0045 | 0.0064 | 0.0087 | 0.0125 | 0.0164 | 75% |
| Ca–Cl | 2.726 | 1 | 0.0039 | 0.0045 | 0.0065 | 0.0089 | 0.0127 | 0.0167 | 67% |
| Ca–Cl | 2.734 | 1 | 0.0039 | 0.0046 | 0.0066 | 0.0091 | 0.0131 | 0.0172 | 65% |
| Ca–Cl | 2.736 | 1 | 0.0041 | 0.0046 | 0.0067 | 0.0092 | 0.0132 | 0.0173 | 73% |
| Ca–Cl | 2.741 | 1 | 0.0042 | 0.0047 | 0.0067 | 0.0093 | 0.0133 | 0.0175 | 71% |
| Ca–Cl | 2.749 | 1 | 0.0042 | 0.0048 | 0.0069 | 0.0096 | 0.0138 | 0.0181 | 70% |
| Ca–Cl | 2.753 | 1 | 0.0041 | 0.0047 | 0.0068 | 0.0094 | 0.0136 | 0.0178 | 67% |
| Ca–Cl | 2.756 | 1 | 0.0040 | 0.0046 | 0.0067 | 0.0091 | 0.0131 | 0.0173 | 59% |
| Ca–Cl | 2.762 | 1 | 0.0042 | 0.0049 | 0.0071 | 0.0098 | 0.0141 | 0.0185 | 67% |
| Ca–Cl | 2.766 | 1 | 0.0041 | 0.0047 | 0.0068 | 0.0094 | 0.0136 | 0.0178 | 57% |
| Ca–Cl | 2.767 | 1 | 0.0042 | 0.0049 | 0.0072 | 0.0100 | 0.0145 | 0.0190 | 67% |
| Ca–Cl | 2.771 | 1 | 0.0042 | 0.0050 | 0.0073 | 0.0101 | 0.0146 | 0.0191 | 66% |
| Ca–Cl | 2.779 | 1 | 0.0043 | 0.0052 | 0.0077 | 0.0107 | 0.0155 | 0.0204 | 64% |
| Ca–Cl | 2.784 | 1 | 0.0044 | 0.0053 | 0.0079 | 0.0110 | 0.0159 | 0.0209 | 64% |
| Ca–Cl | 2.796 | 1 | 0.0050 | 0.0061 | 0.0093 | 0.0131 | 0.0191 | 0.0252 | 68% |
| Ca–Cl | 2.800 | 1 | 0.0047 | 0.0056 | 0.0084 | 0.0117 | 0.0170 | 0.0224 | 59% |
| Ca–Cl | 2.812 | 1 | 0.0050 | 0.0061 | 0.0095 | 0.0133 | 0.0194 | 0.0256 | 63% |
| Ca–Cl | 2.812 | 1 | 0.0048 | 0.0058 | 0.0088 | 0.0123 | 0.0179 | 0.0236 | 58% |
| Ca–Cl | 2.847 | 1 | 0.0051 | 0.0063 | 0.0099 | 0.0140 | 0.0204 | 0.0269 | 59% |
| Ca–Cl | 2.852 | 1 | 0.0052 | 0.0065 | 0.0101 | 0.0143 | 0.0209 | 0.0276 | 56% |
| Ca–Cl | 2.873 | 1 | 0.0054 | 0.0068 | 0.0108 | 0.0154 | 0.0225 | 0.0297 | 50% |
| Ca–Cl | 2.888 | 1 | 0.0055 | 0.0071 | 0.0113 | 0.0162 | 0.0236 | 0.0312 | 51% |
| Ca–Cl | 2.948 | 1 | 0.0061 | 0.0085 | 0.0142 | 0.0204 | 0.0300 | 0.0397 | 43% |
| Ca–Cl | 2.982 | 1 | 0.0065 | 0.0097 | 0.0165 | 0.0239 | 0.0352 | 0.0467 | 37% |
| Ca–Cl | 3.018 | 1 | 0.0086 | 0.0153 | 0.0275 | 0.0404 | 0.0600 | 0.0797 | 11% |
| Ca–Cl | 3.061 | 1 | 0.0082 | 0.0144 | 0.0257 | 0.0377 | 0.0560 | 0.0744 | 15% |
| Ca–Cl | 3.106 | 1 | 0.0116 | 0.0261 | 0.0491 | 0.0728 | 0.1086 | 0.1445 | −16% |
| Ca–Cl | 3.136 | 1 | 0.0095 | 0.0184 | 0.0337 | 0.0497 | 0.0739 | 0.0983 | 3% |
| Ca–Cl | 3.183 | 1 | 0.0091 | 0.0167 | 0.0303 | 0.0445 | 0.0662 | 0.0880 | 4% |
| Ca–Cl | 3.191 | 1 | 0.0093 | 0.0170 | 0.0310 | 0.0456 | 0.0678 | 0.0902 | 1% |

Where a shell is narrow, a measurement sees its thermal σ² and the static variance of its lengths added together. By kind, and split at any gap of over 0.2 Å, these are:

| Pair | Contacts in the primitive cell | Mean length (Å) | Static variance (Å²) | Thermal σ² at 20 K (Å²) | At 300 K | Range of lengths (Å) | Range of σ² at 300 K |
| --- | --- | --- | --- | --- | --- | --- | --- |
| Al–O | 36 | 1.804 | 0.0002 | 0.0025 | 0.0029 | 1.781 to 1.838 | 0.0027 to 0.0033 |
| Ca–O | 2 | 3.238 | 0.0002 | 0.0085 | 0.0352 | 3.224 to 3.252 | 0.0322 to 0.0383 |
| Al–S | 12 | 2.156 | 0.0003 | 0.0022 | 0.0027 | 2.117 to 2.177 | 0.0024 to 0.0029 |
| S–Cl | 24 | 3.679 | 0.0302 | 0.0059 | 0.0206 | 3.329 to 4.020 | 0.0128 to 0.0311 |
| Ca–S | 34 | 2.808 | 0.0101 | 0.0042 | 0.0100 | 2.614 to 3.017 | 0.0048 to 0.0227 |
| Cl–Cl | 42 | 3.890 | 0.0623 | 0.0074 | 0.0312 | 3.349 to 4.329 | 0.0159 to 0.0657 |
| Ca–Cl | 40 | 2.821 | 0.0204 | 0.0051 | 0.0165 | 2.685 to 3.191 | 0.0075 to 0.0728 |

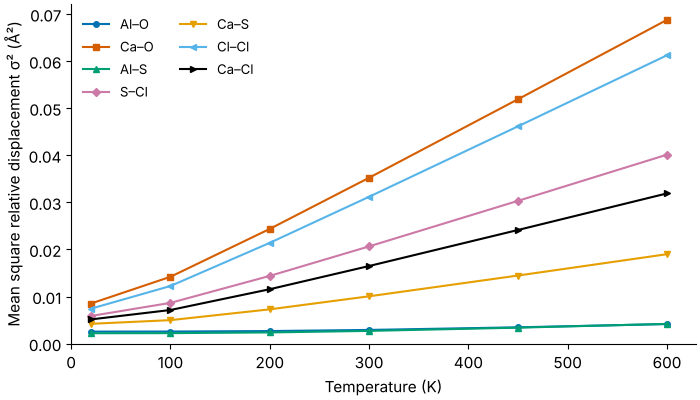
The mean σ² of each kind of near contact in S3. A stiff bond has a small value that rises slowly.

#### Pair distribution

Every pair within 13.5 Å adds a Gaussian of variance σ² at its distance. With ρᵢⱼ(r) the pairs of two elements per Å and per atom, each counted from both of its atoms, ρ the atoms per Å³ and w an element's weight, G(r) = Σ wᵢ·wⱼ·ρᵢⱼ(r)/(⟨w⟩²·r) − 4πr·ρ. Here ρ = 1/20.914. For X-rays w is taken as the atomic number, and for neutrons it is the natural element's scattering length in pymatgen's table. At 300 K, in 1/Å²:

| r (Å) | X-rays | neutrons |
| --- | --- | --- |
| 1.20 | −0.72 | −0.72 |
| 1.30 | −0.78 | −0.78 |
| 1.40 | −0.84 | −0.84 |
| 1.50 | −0.90 | −0.90 |
| 1.60 | −0.96 | −0.96 |
| 1.70 | −0.61 | −0.39 |
| 1.80 | 1.20 | 2.38 |
| 1.90 | −0.67 | −0.42 |
| 2.00 | −1.17 | −1.19 |
| 2.10 | −0.47 | −0.97 |
| 2.20 | −0.42 | −0.99 |
| 2.30 | −1.34 | −1.37 |
| 2.40 | −1.43 | −1.43 |
| 2.50 | −1.28 | −1.33 |
| 2.60 | 0.02 | −0.31 |
| 2.70 | 2.19 | 1.74 |
| 2.80 | 2.41 | 2.66 |
| 2.90 | 0.96 | 1.56 |
| 3.00 | 0.23 | 0.17 |
| 3.10 | 0.20 | −0.28 |
| 3.20 | −0.01 | −0.12 |
| 3.30 | −0.08 | 0.10 |
| 3.40 | −0.38 | −0.18 |
| 3.50 | −0.38 | −0.22 |
| 3.60 | −0.04 | 0.12 |
| 3.70 | 0.15 | 0.25 |
| 3.80 | 0.13 | 0.18 |
| 3.90 | 0.09 | 0.16 |
| 4.00 | 0.05 | 0.17 |
| 4.10 | 0.07 | 0.08 |
| 4.20 | 0.19 | −0.08 |
| 4.30 | 0.40 | −0.18 |
| 4.40 | 0.67 | 0.07 |
| 4.50 | 0.69 | 0.33 |
| 4.60 | 0.02 | −0.26 |
| 4.70 | −0.46 | −0.64 |
| 4.80 | −0.41 | −0.28 |
| 4.90 | −0.18 | 0.05 |
| 5.00 | −0.32 | −0.34 |
| 5.10 | −0.68 | −0.88 |
| 5.20 | −0.73 | −0.91 |
| 5.30 | −0.33 | −0.49 |
| 5.40 | 0.23 | 0.09 |
| 5.50 | 0.48 | 0.48 |
| 5.60 | 0.27 | 0.54 |
| 5.70 | 0.09 | 0.40 |
| 5.80 | 0.24 | 0.22 |
| 5.90 | 0.40 | 0.18 |
| 6.00 | 0.21 | 0.03 |
| 6.10 | 0.09 | −0.13 |
| 6.20 | 0.12 | −0.20 |
| 6.30 | 0.03 | −0.30 |
| 6.40 | −0.15 | −0.37 |
| 6.50 | −0.30 | −0.30 |
| 6.60 | −0.32 | −0.13 |
| 6.70 | −0.29 | −0.01 |
| 6.80 | −0.22 | 0.06 |
| 6.90 | −0.09 | 0.20 |
| 7.00 | 0.03 | 0.29 |
| 7.10 | 0.19 | 0.46 |
| 7.20 | 0.33 | 0.68 |
| 7.30 | 0.44 | 0.96 |
| 7.40 | 0.46 | 1.10 |
| 7.50 | 0.23 | 0.76 |
| 7.60 | 0.06 | 0.18 |
| 7.70 | 0.00 | −0.28 |
| 7.80 | −0.06 | −0.47 |
| 7.90 | −0.09 | −0.51 |
| 8.00 | −0.08 | −0.49 |

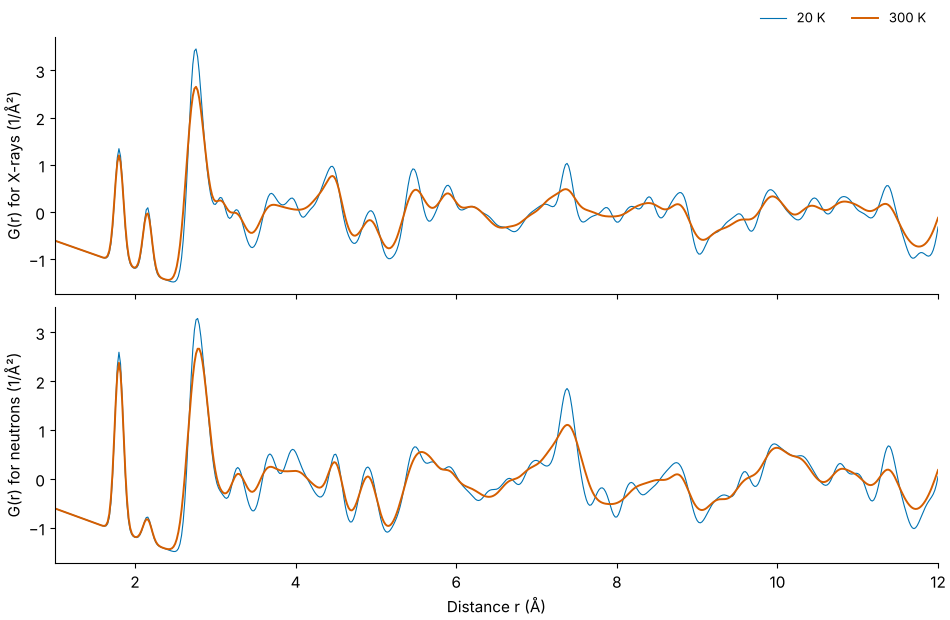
The reduced pair distribution function of S3 at 20 and 300 K, weighted for X-rays and for neutrons. The peaks' widths come from harmonic vibration alone, with no instrument's blur.

#### Kinetic energies and isotopes

An atom's kinetic energy K is half of its share of every mode's energy, and its mean force constant is its mass times its mean square angular frequency. K exceeds the classical 3kT/2 by an amount that, when hot, goes as the force constant over the mass, so among one element's sites the stiffest draws the heavy isotopes most. Modes too soft to count elsewhere are given their classical energy here. For a nominal isotope one unit heavier than the element's mean mass m, whether or not it has one, ln β = (K/kT − 3/2)/(m + 1), to first order in the mass. For the first site below at 300 K that is (59.337/25.852 − 1.5)/(16.00 + 1) = 46.78×10⁻³. Between two phases at equilibrium the difference of their 1000 ln β is the vibrational part of the fractionation, per thousand. In the heaviest elements the nucleus's size matters more.

| Element | Atoms | Nearest neighbour (Å) | K at 20 K (meV) | K at 300 K | K at 600 K | Force constant (N/m) | 1000 ln β at 300 K | At 600 K |
| --- | --- | --- | --- | --- | --- | --- | --- | --- |
| O | 1 | 1.786 | 48.289 | 59.337 | 89.047 | 305 | 46.78 | 13.07 |
| O | 1 | 1.796 | 47.525 | 58.674 | 88.626 | 293 | 45.27 | 12.59 |
| O | 1 | 1.809 | 47.076 | 58.316 | 88.400 | 287 | 44.46 | 12.34 |
| O | 1 | 1.781 | 49.119 | 60.051 | 89.483 | 317 | 48.41 | 13.57 |
| O | 1 | 1.796 | 47.925 | 59.003 | 88.837 | 299 | 46.02 | 12.83 |
| O | 1 | 1.791 | 47.824 | 59.042 | 88.870 | 300 | 46.11 | 12.87 |
| O | 1 | 1.791 | 47.985 | 58.994 | 88.824 | 298 | 46.00 | 12.82 |
| O | 1 | 1.805 | 46.858 | 58.108 | 88.271 | 283 | 43.99 | 12.19 |
| O | 1 | 1.795 | 47.490 | 58.617 | 88.589 | 292 | 45.15 | 12.55 |
| O | 1 | 1.784 | 48.304 | 59.309 | 89.009 | 303 | 46.72 | 13.03 |
| O | 1 | 1.787 | 48.466 | 59.432 | 89.104 | 306 | 47.00 | 13.14 |
| O | 1 | 1.794 | 47.244 | 58.427 | 88.470 | 288 | 44.71 | 12.42 |
| Al | 1 | 1.809 | 39.359 | 53.062 | 85.304 | 342 | 19.75 | 5.36 |
| Al | 1 | 1.785 | 40.705 | 54.116 | 85.944 | 372 | 21.20 | 5.80 |
| Al | 1 | 1.784 | 40.018 | 53.546 | 85.593 | 355 | 20.42 | 5.56 |
| Al | 1 | 1.781 | 40.932 | 54.426 | 86.136 | 380 | 21.63 | 5.93 |
| Al | 1 | 1.801 | 39.279 | 53.081 | 85.324 | 343 | 19.77 | 5.37 |
| Al | 1 | 1.798 | 39.415 | 53.145 | 85.356 | 344 | 19.86 | 5.39 |
| Al | 1 | 1.796 | 40.004 | 53.515 | 85.572 | 354 | 20.37 | 5.54 |
| Al | 1 | 1.805 | 39.977 | 53.488 | 85.555 | 353 | 20.34 | 5.53 |
| Al | 1 | 1.787 | 40.761 | 54.139 | 85.952 | 372 | 21.24 | 5.80 |
| Al | 1 | 1.801 | 39.038 | 52.875 | 85.200 | 337 | 19.49 | 5.28 |
| Al | 1 | 1.791 | 40.415 | 54.088 | 85.934 | 371 | 21.16 | 5.79 |
| Al | 1 | 1.794 | 39.849 | 53.447 | 85.537 | 353 | 20.28 | 5.52 |
| S | 1 | 2.164 | 22.763 | 44.063 | 80.308 | 142 | 6.18 | 1.61 |
| S | 1 | 2.166 | 22.929 | 44.085 | 80.318 | 142 | 6.21 | 1.62 |
| S | 1 | 2.167 | 23.189 | 44.273 | 80.420 | 148 | 6.43 | 1.68 |
| S | 1 | 2.170 | 23.012 | 44.161 | 80.360 | 145 | 6.30 | 1.64 |
| S | 1 | 2.157 | 23.190 | 44.520 | 80.566 | 156 | 6.72 | 1.76 |
| S | 1 | 2.177 | 20.537 | 43.321 | 79.921 | 122 | 5.32 | 1.38 |
| S | 1 | 2.117 | 23.736 | 44.993 | 80.833 | 170 | 7.27 | 1.92 |
| S | 1 | 2.154 | 22.441 | 44.099 | 80.339 | 144 | 6.23 | 1.63 |
| S | 1 | 2.169 | 21.448 | 43.588 | 80.059 | 129 | 5.63 | 1.46 |
| S | 1 | 2.146 | 23.859 | 44.777 | 80.703 | 163 | 7.02 | 1.84 |
| S | 1 | 2.158 | 21.963 | 43.931 | 80.250 | 139 | 6.03 | 1.58 |
| S | 1 | 2.124 | 23.720 | 44.920 | 80.788 | 167 | 7.19 | 1.89 |
| Cl | 1 | 2.714 | 13.742 | 40.590 | 78.472 | 52 | 1.92 | 0.49 |
| Cl | 1 | 2.771 | 14.243 | 40.814 | 78.587 | 58 | 2.16 | 0.55 |
| Cl | 1 | 2.705 | 13.556 | 40.757 | 78.560 | 57 | 2.10 | 0.53 |
| Cl | 1 | 2.767 | 14.160 | 40.796 | 78.578 | 58 | 2.14 | 0.54 |
| Cl | 1 | 2.685 | 14.410 | 40.811 | 78.585 | 58 | 2.16 | 0.55 |
| Cl | 1 | 2.688 | 14.523 | 40.838 | 78.599 | 59 | 2.19 | 0.55 |
| Cl | 1 | 2.693 | 13.329 | 40.599 | 78.477 | 52 | 1.93 | 0.49 |
| Cl | 1 | 2.697 | 13.322 | 40.692 | 78.527 | 55 | 2.03 | 0.52 |
| Cl | 1 | 2.695 | 13.545 | 40.743 | 78.554 | 56 | 2.09 | 0.53 |
| Cl | 1 | 2.685 | 13.239 | 40.591 | 78.474 | 52 | 1.92 | 0.49 |
| Cl | 1 | 2.704 | 13.581 | 40.786 | 78.575 | 58 | 2.13 | 0.54 |
| Cl | 1 | 2.717 | 13.817 | 40.611 | 78.482 | 52 | 1.95 | 0.49 |
| Ca | 1 | 2.732 | 17.190 | 41.704 | 79.046 | 95 | 2.76 | 0.70 |
| Ca | 1 | 2.737 | 17.207 | 41.702 | 79.045 | 95 | 2.75 | 0.70 |
| Ca | 1 | 2.685 | 17.602 | 41.828 | 79.107 | 99 | 2.87 | 0.73 |
| Ca | 1 | 2.685 | 17.597 | 41.831 | 79.109 | 99 | 2.88 | 0.73 |
| Ca | 1 | 2.717 | 16.065 | 41.396 | 78.887 | 85 | 2.47 | 0.63 |
| Ca | 1 | 2.636 | 17.004 | 41.792 | 79.096 | 99 | 2.84 | 0.73 |
| Ca | 1 | 2.699 | 15.574 | 41.261 | 78.820 | 81 | 2.34 | 0.60 |
| Ca | 1 | 2.695 | 17.137 | 41.722 | 79.056 | 96 | 2.77 | 0.71 |
| Ca | 1 | 2.688 | 16.974 | 41.719 | 79.056 | 96 | 2.77 | 0.71 |
| Ca | 1 | 2.672 | 15.487 | 41.281 | 78.831 | 82 | 2.36 | 0.60 |
| Ca | 1 | 2.614 | 16.844 | 41.798 | 79.101 | 99 | 2.84 | 0.73 |
| Ca | 1 | 2.714 | 16.163 | 41.407 | 78.892 | 85 | 2.48 | 0.63 |

### Limits

As a test, six supercells were drawn from the harmonic phonons' own distribution of displacements, with zero-point motion. This is the rms force that the harmonic constants miss in them, as a share of the whole, at the first of 100, 300 and 600 K where it passes 40%. A large share need not shift an element's mean frequency much.

| T (K) | All atoms of S3 | O | Al | S | Cl | Ca |
| --- | --- | --- | --- | --- | --- | --- |
| 600 | 38% | 21% | 25% | 31% | 67% | 60% |

The motion is harmonic, so the peaks are symmetric. These values have no error bar of their own. For Cl in S3 67% of the rms force isn't harmonic at 600 K, so that element's motion is rough from there. No separate long-range electric term is added to the phonons, so the splitting of longitudinal from transverse optical modes is missing at Γ and rough near it. The S–Cl shell has no clear end, as the next distance after 4.020 Å is 4.185 Å. The Cl–Cl shell has no clear end, as the next distance after 4.329 Å is 4.496 Å. A shell ends at the widest gap in its distances that begins within 1.35 times the shortest. For loose contacts a small change of structure can move that end far, so their counts and means can't be compared between polymorphs. The Ca–O contacts stop at 3.252 Å, and the next is at 3.763 Å. The S–Cl contacts stop at 4.020 Å, and the next is at 4.185 Å. The Cl–Cl contacts stop at 4.329 Å, and the next is at 4.496 Å.

## Optical properties of CaAlSClO in polymorph S3

It is one ordered structure, in space group P1.

#### Set-up

The cell has 60 atoms, and these vectors in Å, which fix the axes x, y and z and all fractional coordinates: a₁ = (7.3659, -0.0066, -0.0038); a₂ = (2.4109, 11.1228, -0.0039); a₃ = (1.3178, 5.0766, 15.2633). The ground state is that of r²SCAN+rVV10 in VASP, at 600 eV on a 3×2×1 mesh, with 384 valence electrons.

```
       N       E                     dE             d eps       ncg     rms          rms(c)
DAV:   1    -0.607673052450E+03   -0.60767E+03   -0.13492E+01  2775   0.116E+01    0.692E+00
DAV:   2    -0.607678331894E+03   -0.52794E-02   -0.95170E-01  3345   0.425E+00    0.516E+00
DAV:   3    -0.607646843530E+03    0.31488E-01   -0.15853E-01  3345   0.151E+00    0.347E+00
DAV:   4    -0.607646535091E+03    0.30844E-03   -0.39352E-02  3465   0.736E-01    0.396E-01
DAV:   5    -0.607646537085E+03   -0.19935E-05   -0.37568E-03  3240   0.251E-01    0.195E-01
DAV:   6    -0.607646541193E+03   -0.41080E-05   -0.17420E-03  3375   0.150E-01    0.147E-01
DAV:   7    -0.607646495813E+03    0.45380E-04   -0.27758E-04  2910   0.706E-02    0.679E-02
DAV:   8    -0.607646526450E+03   -0.30637E-04   -0.20443E-04  3105   0.453E-02    0.250E-02
DAV:   9    -0.607646514774E+03    0.11676E-04   -0.37603E-05  2175   0.365E-02
   1 F= -.60764651E+03 E0= -.60764651E+03  d E =-.176671E-13
```

Its density was then held while many empty bands were found on other meshes. ε₂ is the sum of the squared dipoles of all the vertical transitions at each energy, integrated by tetrahedra, and ε₁ follows from it by the Kramers–Kronig relation. This treats electrons and holes as independent, so it has no excitons, no local fields and no transitions that need a phonon. These are the optical run's main settings.

```
ENCUT = 600
NBANDS = 537
ISMEAR = -5
SIGMA = 0.03
METAGGA = R2SCAN
LUSE_VDW = True
BPARAM = 11.95
CPARAM = 0.0093
ICHARG = 11
LOPTICS = True
OMEGAMAX = 120
NEDOS = 12001
CSHIFT = 1e-06
```

#### Convergence

On the 2×2×2 mesh VASP's real part begins with the static tensor:

```
  frequency dependent      REAL DIELECTRIC FUNCTION (independent particle, no local field effects) density-density
     E(ev)        X           Y           Z          XY          YZ          ZX
    0.000000    3.540654    3.428510    3.534834    0.014369    0.013615   -0.008986
```

On the 3×2×2 mesh VASP's real part begins with the static tensor:

```
  frequency dependent      REAL DIELECTRIC FUNCTION (independent particle, no local field effects) density-density
     E(ev)        X           Y           Z          XY          YZ          ZX
    0.000000    3.494363    3.435927    3.544058    0.015023    0.013493   -0.009265
```

| Mesh | Distinct points | Bands | Complete to (eV) | Least direct gap (eV) | ε₁(0) along x | Along y | Along z | Mean |
| --- | --- | --- | --- | --- | --- | --- | --- | --- |
| 2×2×2 | 8 | 540 | 20.74 | 3.500 | 3.541 | 3.429 | 3.535 | 3.501 |
| 3×2×2 | 8 | 540 | 20.74 | 3.500 | 3.494 | 3.436 | 3.544 | 3.491 |

A run is complete up to its top band's lowest level, measured from the valence top. VASP rounds the number of bands up to suit its processors, so two meshes can have unlike numbers. The finer mesh is the one used from here on. As a check, the static limit was also summed directly from the dipoles at the mesh's points, as ε = 1 + (8π e²/V) Σ w r²/ΔE, where r² is the squared dipole as a mean over x, y and z, with e² = 14.400 eV Å, V = 1250.92 Å³ and w each point's weight with its spins. That gives 3.487, against 3.491 from VASP. Up to 18 eV, where both runs are complete, this sum is 3.346 on the coarser mesh and 3.325 on the finer. The table shows how this sum and the oscillator strengths build up with the transitions' energy.

| Up to (eV) | ε₁(0) so far | Electrons' worth of strength |
| --- | --- | --- |
| 4 | 1.010 | 0.13 |
| 5 | 1.089 | 1.65 |
| 6 | 1.293 | 7.41 |
| 7 | 1.677 | 22.27 |
| 8 | 2.084 | 42.96 |
| 9 | 2.394 | 63.20 |
| 10 | 2.616 | 81.28 |
| 11 | 2.772 | 96.81 |
| 12 | 2.902 | 112.39 |
| 14 | 3.117 | 145.06 |
| 16 | 3.252 | 172.19 |
| 18 | 3.325 | 191.24 |
| 20 | 3.365 | 204.02 |
| 22 | 3.387 | 213.10 |
| 24 | 3.399 | 218.82 |
| 26 | 3.410 | 224.69 |
| 28 | 3.455 | 255.28 |
| 30 | 3.475 | 269.98 |
| all | 3.487 | 281.74 |

A complete set of bands would give about the cell's 384 electrons, so 102 are missing, all in transitions above 20.74 eV. One electron's strength at the energy ΔE adds (4π e² ħ²/mV)/ΔE² = 1.10 eV²/ΔE² to the static permittivity. So the permittivity here is too low, by at most 102 × 1.10/20.74² = 0.26, and by less as far as those transitions lie higher.

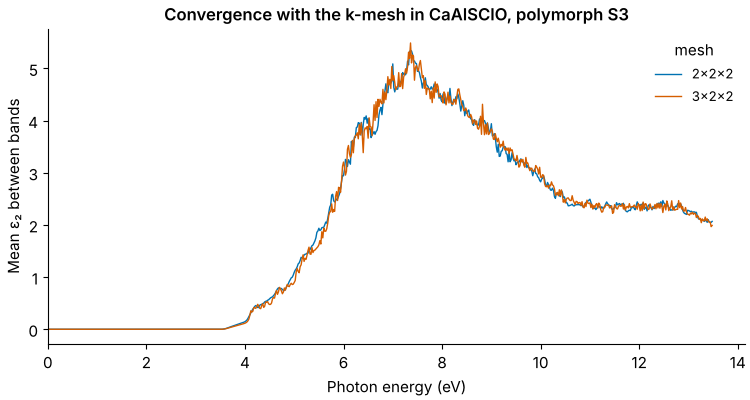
The mean ε₂ of transitions between bands on each k-mesh, as calculated, with no shift and no further smoothing.

#### The gap

The band edges were sought on the finer mesh and in a further run at the held density, at Γ and at the band edges' own points. These are VASP's levels in eV round the gap, where the edges and the least direct gap lie.

```
 k-point     1 :       0.0000    0.0000    0.0000
  band No.  band energies     occupation
    191       3.2926      2.00000
    192       3.3344      2.00000
    193       6.8343      0.00000
    194       7.4276      0.00000
```

So r²SCAN+rVV10 has the valence top at Γ and the conduction bottom at Γ, and its gap is 6.8343 − 3.3344 = 3.500 eV. The least direct gap is 3.500 eV, at Γ.

A semilocal functional tends to make gaps too narrow, so the levels were calculated again in the hybrid HSE06. A gap needs fewer k-points than a spectrum does. It was run at 500 eV on a 2×2×1 mesh, with the band edges' own points added at no weight where the mesh lacks them. r²SCAN was run first with the same settings and no rVV10, to give the starting orbitals and a gap to compare with.

```
 k-point     1 :       0.0000    0.0000    0.0000
  band No.  band energies     occupation
    191       3.3100      2.00000
    192       3.3513      2.00000
    193       6.9091      0.00000
    194       7.4748      0.00000
```

Its gap is 6.9091 − 3.3513 = 3.558 eV, and its least direct gap among these few points 3.558 eV. The hybrid then took these settings and cycles.

```
ENCUT = 500
NBANDS = 255
GGA = PE
LHFCALC = True
HFSCREEN = 0.20787
PRECFOCK = Fast
```

```
       N       E                     dE             d eps       ncg     rms          rms(c)
DAV:   1    -0.465692545991E+03   -0.46569E+03   -0.60849E+00  2880   0.872E+00    0.135E+01
DAV:   2    -0.465775669034E+03   -0.83123E-01   -0.66787E-01  3900   0.300E+00    0.197E+01
DAV:   3    -0.465770726481E+03    0.49426E-02   -0.31722E-02  3735   0.653E-01    0.158E+01
DAV:   4    -0.465767893346E+03    0.28331E-02   -0.60901E-03  2610   0.211E-01    0.120E+01
DAV:   5    -0.465766435391E+03    0.14580E-02   -0.12916E-03  1935   0.128E-01    0.901E+00
DAV:   6    -0.465765624537E+03    0.81085E-03   -0.97774E-04  1770   0.150E-01    0.675E+00
DAV:   7    -0.465765211508E+03    0.41303E-03   -0.99426E-04  1755   0.135E-01
   1 F= -.46576521E+03 E0= -.46576521E+03  d E =-.256303E-12
```

These are its levels at every point that was run.

```
 k-point     1 :       0.0000    0.0000    0.0000
  band No.  band energies     occupation
    191       2.8558      2.00000
    192       2.8957      2.00000
    193       7.0257      0.00000
    194       7.8220      0.00000
 k-point     2 :       0.5000    0.0000    0.0000
  band No.  band energies     occupation
    191       2.7795      2.00000
    192       2.8436      2.00000
    193       7.8407      0.00000
    194       7.8708      0.00000
 k-point     3 :       0.0000    0.5000    0.0000
  band No.  band energies     occupation
    191       2.8312      2.00000
    192       2.8849      2.00000
    193       7.4668      0.00000
    194       7.6638      0.00000
 k-point     4 :       0.5000    0.5000    0.0000
  band No.  band energies     occupation
    191       2.7001      2.00000
    192       2.7975      2.00000
    193       7.7908      0.00000
    194       7.8105      0.00000
```

The valence top lies at Γ and the conduction bottom at Γ, so the gap is 7.0257 − 2.8957 = 4.130 eV. Among these points the least direct gap is 4.130 eV, at Γ. At the same settings the hybrid thus changes the gap by +0.572 eV. Those settings, with no rVV10, a lower cutoff and fewer points, take the gap from r²SCAN+rVV10's 3.500 to 3.558 eV, which no error bar here covers. Against the gap of the spectrum's own bands, HSE06's lies 4.1300 − 3.4999 = 0.6301 eV higher. Moving all their empty levels up by that puts their least direct gap at 3.500 + 0.630 = 4.13 eV.

For an error bar both were run again on a 2×1×1 mesh. First r²SCAN, then HSE06:

```
 k-point     1 :       0.0000    0.0000    0.0000
  band No.  band energies     occupation
    191       3.3139      2.00000
    192       3.3560      2.00000
    193       6.9099      0.00000
    194       7.4756      0.00000
```

```
 k-point     1 :       0.0000    0.0000    0.0000
  band No.  band energies     occupation
    191       2.8550      2.00000
    192       2.8944      2.00000
    193       7.0293      0.00000
    194       7.8245      0.00000
```

Here the gaps are 6.9099 − 3.3560 = 3.554 eV and 7.0293 − 2.8944 = 4.135 eV, so the hybrid's change is +0.581 eV. HSE06's gaps on the two meshes differ by |4.1300 − 4.1349| = 0.0049 eV.

Spin–orbit coupling was left out, since no p, d or f shell of arsenic or a heavier element makes up 5% of either band edge.

#### Which transitions are allowed

A transition's oscillator strength along an axis is f = ΔE |r|² / (ħ²/2m), with r the dipole between its two states, read from VASP's file WAVEDER. It is added up over degenerate levels, for one spin. ħ²/2m is 3.810 eV Å². Here and below, physical constants are CODATA's. V1 is the highest filled band and C1 the lowest empty one. Here a transition counts as allowed if f reaches 0.05 along some axis, as forbidden if it stays under 0.001, and as weak in between. These are the lowest at the points of the further run, among those from at most the 11 highest filled bands to at most the 7 lowest empty ones, with r²SCAN+rVV10's own energies.

At Γ:

| ΔE (eV) | From | To | r² along x, y, z (Å²) | f along x | f along y | f along z | Kind |
| --- | --- | --- | --- | --- | --- | --- | --- |
| 3.500 | V1 (S p 84%) | C1 (O s 26%, Al s 25%, Ca s 17% and S s 12%) | 0.0588, 0.1294, 0.0075 | 0.0540 | 0.1189 | 0.0069 | allowed |
| 3.542 | V2 (S p 84%) | C1 (O s 26%, Al s 25%, Ca s 17% and S s 12%) | 0.1145, 0.1321, 0.0031 | 0.1065 | 0.1228 | 0.0029 | allowed |
| 3.696 | V3 (S p 84%) | C1 (O s 26%, Al s 25%, Ca s 17% and S s 12%) | 0.0186, 0.0300, 0.0002 | 0.0180 | 0.0291 | 0.0002 | weak |
| 3.733 | V4 (S p 83% and Ca d 10%) | C1 (O s 26%, Al s 25%, Ca s 17% and S s 12%) | 0.0005, 0.0591, 0.0061 | 0.0005 | 0.0579 | 0.0060 | allowed |
| 3.837 | V5 (S p 83%) | C1 (O s 26%, Al s 25%, Ca s 17% and S s 12%) | 0.3221, 0.0221, 0.0122 | 0.3244 | 0.0222 | 0.0123 | allowed |
| 3.868 | V6 (S p 84% and Ca d 10%) | C1 (O s 26%, Al s 25%, Ca s 17% and S s 12%) | 0.2467, 0.0324, 0.0070 | 0.2505 | 0.0329 | 0.0071 | allowed |
| 3.974 | V7 (S p 82% and Ca d 10%) | C1 (O s 26%, Al s 25%, Ca s 17% and S s 12%) | 0.0395, 0.0163, 0.0026 | 0.0412 | 0.0170 | 0.0027 | weak |
| 4.046 | V8 (S p 83% and Ca d 10%) | C1 (O s 26%, Al s 25%, Ca s 17% and S s 12%) | 0.0784, 0.0002, 0.0000 | 0.0833 | 0.0003 | 0.0000 | allowed |
| 4.093 | V1 (S p 84%) | C2 (Ca d 85%) | 0.0048, 0.0709, 0.0000 | 0.0052 | 0.0762 | 0.0000 | allowed |
| 4.135 | V2 (S p 84%) | C2 (Ca d 85%) | 0.0128, 0.0754, 0.0008 | 0.0138 | 0.0818 | 0.0009 | allowed |
| 4.167 | V1 (S p 84%) | C3 (Ca d 84%) | 0.0085, 0.0290, 0.0021 | 0.0093 | 0.0317 | 0.0023 | weak |
| 4.204 | V1 (S p 84%) | C4 (Ca d 75%) | 0.0017, 0.0346, 0.0045 | 0.0019 | 0.0382 | 0.0050 | weak |

The lowest transition, at Γ, goes from S p 84% to O s 26%, Al s 25%, Ca s 17% and S s 12%. It is allowed, with f = 0.119 along y.

#### The spectrum

These are rows of VASP's imaginary part, every 0.1 eV and then every 0.5, on the 3×2×2 mesh, from just under the gap, before any shift.

```
  frequency dependent IMAGINARY DIELECTRIC FUNCTION (independent particle, no local field effects) density-density
     E(ev)      X         Y         Z        XY        YZ        ZX
    3.200000    0.000000    0.000000    0.000000    0.000000    0.000000    0.000000
    3.300000    0.000000    0.000000    0.000000    0.000000    0.000000    0.000000
    3.400000    0.000000    0.000000    0.000000    0.000000    0.000000    0.000000
    3.500000    0.000000    0.000000    0.000000   -0.000000   -0.000000    0.000000
    3.600000    0.008547    0.015275    0.001162   -0.009635   -0.002819    0.001768
    3.700000    0.037604    0.061687    0.004226   -0.040360   -0.009882    0.006408
    3.800000    0.068002    0.108091    0.007799   -0.064310   -0.015270    0.009888
    3.900000    0.103811    0.149213    0.012448   -0.071279   -0.016492    0.011883
    4.000000    0.160403    0.167505    0.018685   -0.036965   -0.013113    0.010554
    4.100000    0.294640    0.447566    0.068007    0.024337   -0.044427   -0.006063
    4.200000    0.518954    0.634474    0.082310    0.049027    0.006162   -0.023197
    4.300000    0.566580    0.549842    0.074647    0.033095    0.000161    0.007184
    4.400000    0.610361    0.605375    0.086343    0.040180    0.033559    0.002810
    4.500000    0.704840    0.562068    0.157320    0.069117    0.042646   -0.010386
    4.600000    0.851908    0.608428    0.244549    0.081331    0.021813   -0.012520
    4.700000    1.310868    0.863847    0.284738    0.020745   -0.049636   -0.028053
    4.800000    1.243131    0.883202    0.381812   -0.007426   -0.028784   -0.017052
    4.900000    1.340280    0.649650    0.451857    0.022007   -0.008803    0.023478
    5.000000    1.416824    0.766550    0.512863    0.034799   -0.015701   -0.023439
    5.100000    1.612329    1.084217    0.604287    0.063916    0.074013   -0.083106
    5.200000    1.656797    1.586064    0.695937   -0.080828    0.089174   -0.090674
    5.300000    1.887293    2.110316    0.844718   -0.202936    0.178376   -0.051069
    5.400000    1.747751    1.942183    0.846141   -0.162525    0.082506   -0.103651
    5.500000    1.941550    1.784765    1.149843   -0.231541   -0.020339    0.001206
    5.600000    2.149259    1.877183    2.195024   -0.050321   -0.025876   -0.111270
    5.700000    2.285637    2.417892    1.804011   -0.256864    0.008414   -0.008789
    5.800000    2.374267    2.222836    2.357325   -0.159858   -0.134407   -0.034087
    5.900000    2.649046    2.340139    3.427815    0.104366    0.090198    0.046492
    6.000000    2.622185    3.310757    3.653671   -0.038695   -0.268652    0.162947
    6.100000    2.762367    2.948111    4.875044    0.058381   -0.085732    0.462799
    6.200000    2.526412    2.800539    4.642568   -0.054923    0.007406    0.152860
    6.300000    3.028766    2.926220    4.911784   -0.270220   -0.009733   -0.031770
    6.400000    2.877262    2.533786    4.173345   -0.051856   -0.177012    0.164632
    6.500000    2.957047    3.113635    4.432068   -0.188085    0.153208   -0.005596
    6.600000    3.471189    3.411896    4.916682   -0.207304    0.150790    0.076395
    6.700000    4.000579    3.792967    5.775611   -0.119813    0.083224   -0.077799
    6.800000    4.166070    4.465452    5.823343   -0.050014   -0.232372    0.288357
    6.900000    4.402603    4.371021    6.192709   -0.096250    0.011497   -0.000941
    7.000000    4.371173    4.347028    5.517510   -0.055170   -0.097482   -0.150414
    7.100000    4.113644    4.026755    5.243764    0.165464   -0.066068    0.030473
    7.200000    4.013294    4.139867    5.116548    0.098173   -0.039148   -0.264598
    7.300000    4.711591    4.848777    5.574670    0.086439   -0.091209   -0.185279
    7.400000    4.720227    4.485900    6.756720    0.541349    0.092844   -0.349534
    7.500000    4.699485    5.237936    5.132058    0.198717    0.019846   -0.386068
    7.600000    5.006227    4.387821    5.117280   -0.117378    0.073671   -0.539855
    7.700000    4.739563    4.115573    5.371540   -0.075825    0.215158   -0.352288
    7.800000    4.429418    4.070037    4.347235    0.162932    0.077410   -0.137117
    7.900000    4.564720    4.093793    5.214561    0.391528    0.228214   -0.134721
    8.000000    4.528948    4.154604    4.504667    0.424418    0.101357    0.023113
    8.100000    4.326296    3.727491    4.968360    0.289768   -0.041659    0.199277
    8.200000    4.283907    3.973818    4.788567    0.376680   -0.152136    0.236916
    8.300000    4.290413    4.487790    4.987134    0.260389   -0.027786   -0.027907
    8.400000    4.196695    4.020642    4.570753    0.142313    0.014553    0.008690
    8.500000    3.874782    4.055358    4.412522    0.062797    0.350127    0.168258
    8.600000    4.072662    3.885157    4.044499    0.272456    0.366734   -0.101273
    8.700000    4.103463    3.685209    4.376562    0.427579   -0.046606   -0.236091
    8.800000    3.416744    3.091228    4.217233    0.225895    0.397999    0.135262
    8.900000    3.598826    3.349120    3.983412    0.132521    0.202984   -0.188543
    9.000000    4.026639    3.371468    4.171882    0.116530    0.209597    0.036624
    9.100000    3.632353    3.280671    4.026307   -0.181512    0.188799   -0.209647
    9.200000    3.626018    3.266324    3.884812    0.155958    0.143201   -0.015509
    9.300000    3.550591    3.509847    3.642332    0.270772    0.288168    0.158035
    9.400000    3.524762    3.146843    3.159098    0.172823    0.266514   -0.081375
    9.500000    3.279770    3.119130    3.189205   -0.123701    0.202431   -0.097261
    9.600000    3.343814    3.338146    3.260890    0.041182    0.143200   -0.104601
    9.700000    3.454778    3.173982    3.447848    0.246893    0.190528    0.168072
    9.800000    3.161180    3.015123    3.117658    0.069756    0.094241   -0.078858
    9.900000    3.165713    3.078413    3.313960    0.192206    0.128835   -0.120296
   10.000000    2.970495    2.700497    2.881613    0.198885    0.144011    0.098971
   10.100000    2.827593    2.663541    2.679634    0.166167    0.048453   -0.188817
   10.200000    2.653521    2.534274    2.524917    0.124161    0.096120   -0.023871
   10.300000    2.521274    2.518797    2.486539   -0.010755    0.033490   -0.078196
   10.400000    2.606046    2.425267    2.596869    0.073251   -0.002640   -0.103833
   10.500000    2.342413    2.502921    2.361797    0.039278    0.006838   -0.028964
   10.600000    2.450258    2.550370    2.305636   -0.047869   -0.026716   -0.028246
   10.700000    2.343564    2.453855    2.294722    0.051594   -0.027274   -0.066029
   10.800000    2.434491    2.571345    2.335486    0.066925   -0.069318   -0.012018
   10.900000    2.385943    2.587347    2.299736    0.099282   -0.089853   -0.049327
   11.000000    2.420928    2.434599    2.372584    0.062959   -0.031498   -0.045435
   11.100000    2.267415    2.429674    2.270044    0.057918   -0.049169    0.100320
   11.200000    2.235059    2.474161    2.342068    0.029193   -0.082221    0.067668
   11.300000    2.355117    2.287076    2.299685   -0.003622   -0.061094    0.078234
   11.400000    2.268063    2.387890    2.259099    0.004387   -0.038638   -0.090379
   11.500000    2.302547    2.659201    2.413701   -0.033558   -0.026308    0.066214
   11.600000    2.343123    2.471600    2.212942    0.015077   -0.055430    0.062808
   11.700000    2.427772    2.577355    2.296669    0.028697   -0.032049    0.012785
   11.800000    2.448972    2.515424    2.431091   -0.000139    0.014933   -0.077398
   11.900000    2.343238    2.543940    2.306660    0.039278    0.003040   -0.059924
   12.000000    2.345909    2.561462    2.254600   -0.001407    0.031292   -0.121929
   12.100000    2.322882    2.394752    2.106433   -0.030260    0.029564    0.001265
   12.200000    2.129525    2.506254    2.129449   -0.065573    0.059908   -0.031177
   12.300000    2.291773    2.378958    2.215454    0.034710   -0.097681   -0.129180
   12.400000    2.491158    2.587732    2.199883   -0.069531   -0.077329   -0.109719
   12.500000    2.331053    2.477347    2.238950   -0.050717   -0.062696   -0.024461
   12.600000    2.263234    2.420675    1.992335    0.000440   -0.030472   -0.028292
   12.700000    2.353858    2.547789    2.219371    0.051262   -0.135503    0.031402
   12.800000    2.475925    2.730356    2.398460    0.053447    0.032573    0.073614
   12.900000    2.222904    2.326851    2.257383   -0.041756   -0.046276   -0.006102
   13.000000    2.321138    2.335771    1.980693    0.027545   -0.072913   -0.049259
   13.100000    2.368376    2.340683    1.874502   -0.166779   -0.051264    0.027819
   13.200000    2.340429    2.327122    1.849597   -0.049245   -0.118536    0.030685
   13.300000    2.271341    2.101019    1.816845   -0.093553   -0.003204   -0.026959
   13.400000    2.198015    2.259165    1.658189   -0.177403   -0.068364    0.027636
   13.500000    2.080360    2.312501    1.672066   -0.182604    0.008016    0.041113
   14.000000    2.204699    2.154819    1.629450    0.016454    0.019159    0.106934
   14.500000    2.015846    1.952202    1.485612   -0.135430   -0.021347    0.071415
   15.000000    1.636977    1.692271    1.326457   -0.105233   -0.033686    0.035511
   15.500000    1.488278    1.508251    1.277260   -0.018318   -0.042513    0.002875
   16.000000    1.220460    1.223864    1.002926    0.003761    0.018010    0.070186
   16.500000    1.133930    1.199370    0.924197   -0.033304    0.034087    0.025868
   17.000000    1.035985    1.075942    0.844082   -0.017474   -0.028771   -0.007830
   17.500000    0.839387    0.900236    0.757040   -0.022436   -0.014828   -0.002256
   18.000000    0.784201    0.784749    0.636900   -0.006806    0.007789    0.026201
   18.500000    0.733178    0.697976    0.590323    0.043096   -0.039298   -0.004164
   19.000000    0.565403    0.565592    0.497876    0.012932   -0.008790   -0.017522
   19.500000    0.525943    0.514660    0.452914   -0.000399   -0.026041    0.019920
   20.000000    0.484431    0.488266    0.428781    0.010932   -0.008686    0.002139
   20.500000    0.429226    0.424472    0.400829    0.011682   -0.001281   -0.008660
```

Every transition under 30 eV was moved up by the 0.630 eV that brings the gap to HSE06's, with its dipole kept, and ε₁ was found again. That takes the mean static permittivity from 3.49 to 3.32, with principal values from 3.26 to 3.37.

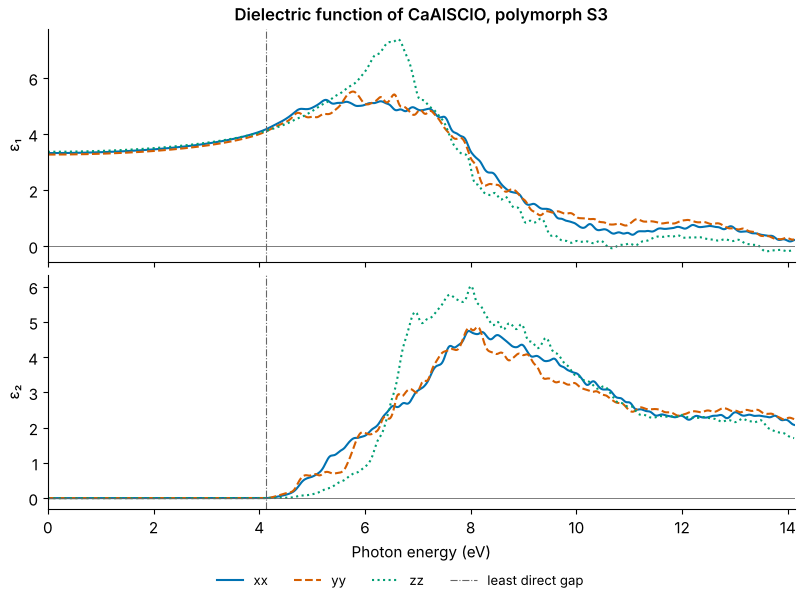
The real (top) and imaginary (bottom) diagonal parts of the dielectric tensor from independent transitions in r²SCAN+rVV10, moved up by 0.63 eV to HSE06's gap, smoothed by 0.05 eV.

The table gives the tensor that results, in the axes above, each value as a mean over 0.02 eV. The complex index is n + ik = √ε, the absorption coefficient is α = 4πk/λ, and the reflectance face on is |(√ε − 1)/(√ε + 1)|². In the table n, k and α are those of the mean of the tensor's diagonal, and R is the mean over its three principal polarisations.

| Energy (eV) | ε₁ xx | ε₁ yy | ε₁ zz | ε₁ xy | ε₁ xz | ε₁ yz | ε₂ xx | ε₂ yy | ε₂ zz | ε₂ xy | ε₂ xz | ε₂ yz | n | k | α (1/µm) | R (%) |
| --- | --- | --- | --- | --- | --- | --- | --- | --- | --- | --- | --- | --- | --- | --- | --- | --- |
| 0.0 | 3.32 | 3.27 | 3.37 | 0.01 | -0.01 | 0.01 | 0.00 | 0.00 | 0.00 | 0.00 | 0.00 | 0.00 | 1.822 | 0.000 | 0.00 | 8.5 |
| 0.5 | 3.33 | 3.28 | 3.38 | 0.01 | -0.01 | 0.01 | 0.00 | 0.00 | 0.00 | 0.00 | 0.00 | 0.00 | 1.824 | 0.000 | 0.00 | 8.5 |
| 1.0 | 3.35 | 3.30 | 3.40 | 0.01 | -0.01 | 0.01 | 0.00 | 0.00 | 0.00 | 0.00 | 0.00 | 0.00 | 1.831 | 0.000 | 0.00 | 8.6 |
| 1.5 | 3.39 | 3.34 | 3.44 | 0.01 | -0.01 | 0.01 | 0.00 | 0.00 | 0.00 | 0.00 | 0.00 | 0.00 | 1.842 | 0.000 | 0.00 | 8.8 |
| 2.0 | 3.46 | 3.40 | 3.50 | 0.01 | -0.01 | 0.01 | 0.00 | 0.00 | 0.00 | 0.00 | 0.00 | 0.00 | 1.858 | 0.000 | 0.00 | 9.0 |
| 2.5 | 3.54 | 3.48 | 3.58 | 0.01 | -0.01 | 0.01 | 0.00 | 0.00 | 0.00 | 0.00 | 0.00 | 0.00 | 1.880 | 0.000 | 0.00 | 9.3 |
| 3.0 | 3.66 | 3.59 | 3.69 | 0.01 | -0.01 | 0.01 | 0.00 | 0.00 | 0.00 | 0.00 | 0.00 | 0.00 | 1.910 | 0.000 | 0.00 | 9.8 |
| 3.2 | 3.72 | 3.65 | 3.75 | 0.01 | -0.01 | 0.01 | 0.00 | 0.00 | 0.00 | 0.00 | 0.00 | 0.00 | 1.925 | 0.000 | 0.00 | 10.0 |
| 3.3 | 3.75 | 3.68 | 3.78 | 0.01 | -0.01 | 0.01 | 0.00 | 0.00 | 0.00 | 0.00 | 0.00 | 0.00 | 1.933 | 0.000 | 0.00 | 10.1 |
| 3.4 | 3.79 | 3.71 | 3.81 | 0.01 | -0.01 | 0.01 | 0.00 | 0.00 | 0.00 | 0.00 | 0.00 | 0.00 | 1.941 | 0.000 | 0.00 | 10.2 |
| 3.5 | 3.82 | 3.75 | 3.84 | 0.01 | -0.01 | 0.01 | 0.00 | 0.00 | 0.00 | 0.00 | 0.00 | 0.00 | 1.951 | 0.000 | 0.00 | 10.4 |
| 3.6 | 3.87 | 3.79 | 3.88 | 0.01 | -0.01 | 0.01 | 0.00 | 0.00 | 0.00 | 0.00 | 0.00 | 0.00 | 1.961 | 0.000 | 0.00 | 10.5 |
| 3.7 | 3.91 | 3.84 | 3.91 | 0.01 | -0.01 | 0.01 | 0.00 | 0.00 | 0.00 | 0.00 | 0.00 | 0.00 | 1.972 | 0.000 | 0.00 | 10.7 |
| 3.8 | 3.96 | 3.88 | 3.96 | 0.01 | -0.01 | 0.01 | 0.00 | 0.00 | 0.00 | 0.00 | 0.00 | 0.00 | 1.983 | 0.000 | 0.00 | 10.9 |
| 3.9 | 4.02 | 3.94 | 4.00 | 0.01 | -0.01 | 0.01 | 0.00 | 0.00 | 0.00 | 0.00 | 0.00 | 0.00 | 1.996 | 0.000 | 0.00 | 11.1 |
| 4.0 | 4.08 | 4.00 | 4.05 | 0.01 | -0.01 | 0.01 | 0.00 | 0.00 | 0.00 | 0.00 | 0.00 | 0.00 | 2.010 | 0.000 | 0.00 | 11.3 |
| 4.1 | 4.15 | 4.07 | 4.10 | 0.00 | -0.01 | 0.01 | 0.00 | 0.00 | 0.00 | 0.00 | 0.00 | 0.00 | 2.026 | 0.000 | 0.00 | 11.5 |
| 4.2 | 4.24 | 4.16 | 4.16 | -0.01 | -0.01 | 0.01 | 0.00 | 0.01 | 0.00 | 0.00 | 0.00 | 0.00 | 2.046 | 0.001 | 0.04 | 11.8 |
| 4.3 | 4.33 | 4.26 | 4.22 | -0.02 | -0.01 | 0.01 | 0.03 | 0.05 | 0.00 | -0.03 | 0.01 | -0.01 | 2.067 | 0.006 | 0.28 | 12.1 |
| 4.4 | 4.43 | 4.34 | 4.28 | 0.00 | -0.01 | 0.01 | 0.06 | 0.09 | 0.01 | -0.06 | 0.01 | -0.01 | 2.086 | 0.013 | 0.57 | 12.4 |
| 4.5 | 4.54 | 4.43 | 4.36 | 0.04 | -0.02 | 0.02 | 0.09 | 0.14 | 0.01 | -0.07 | 0.01 | -0.02 | 2.107 | 0.019 | 0.88 | 12.7 |
| 4.6 | 4.67 | 4.54 | 4.44 | 0.08 | -0.02 | 0.02 | 0.14 | 0.16 | 0.02 | -0.05 | 0.01 | -0.01 | 2.133 | 0.025 | 1.16 | 13.1 |
| 4.7 | 4.84 | 4.80 | 4.55 | 0.10 | -0.04 | 0.01 | 0.24 | 0.27 | 0.03 | 0.01 | 0.01 | -0.01 | 2.175 | 0.041 | 1.96 | 13.7 |
| 4.8 | 4.92 | 4.74 | 4.61 | 0.06 | -0.02 | 0.05 | 0.48 | 0.60 | 0.06 | 0.05 | -0.02 | 0.02 | 2.183 | 0.087 | 4.25 | 13.9 |
| 4.9 | 4.88 | 4.54 | 4.70 | 0.05 | 0.00 | 0.03 | 0.58 | 0.73 | 0.08 | 0.01 | 0.01 | 0.01 | 2.172 | 0.106 | 5.26 | 13.8 |
| 5.0 | 4.92 | 4.60 | 4.80 | 0.03 | -0.02 | 0.07 | 0.59 | 0.66 | 0.12 | 0.03 | 0.02 | -0.01 | 2.187 | 0.104 | 5.28 | 14.0 |
| 5.1 | 5.03 | 4.51 | 4.94 | 0.06 | -0.05 | 0.03 | 0.69 | 0.68 | 0.16 | 0.04 | 0.01 | 0.05 | 2.200 | 0.116 | 5.99 | 14.2 |
| 5.2 | 5.18 | 4.75 | 5.08 | 0.02 | -0.03 | 0.01 | 0.81 | 0.76 | 0.23 | 0.07 | -0.02 | 0.04 | 2.241 | 0.133 | 7.01 | 14.8 |
| 5.3 | 5.26 | 4.70 | 5.15 | -0.06 | -0.01 | -0.03 | 1.13 | 0.69 | 0.26 | 0.04 | -0.04 | -0.03 | 2.249 | 0.154 | 8.28 | 15.0 |
| 5.4 | 5.05 | 4.83 | 5.32 | -0.05 | -0.02 | 0.02 | 1.16 | 0.62 | 0.31 | 0.05 | 0.00 | 0.01 | 2.256 | 0.154 | 8.45 | 15.1 |
| 5.5 | 5.13 | 4.92 | 5.39 | -0.05 | -0.02 | 0.05 | 1.32 | 0.75 | 0.45 | -0.04 | 0.00 | -0.04 | 2.276 | 0.185 | 10.32 | 15.5 |
| 5.6 | 5.11 | 5.20 | 5.54 | -0.01 | -0.09 | 0.05 | 1.34 | 0.76 | 0.48 | 0.01 | -0.02 | -0.02 | 2.306 | 0.187 | 10.60 | 15.9 |
| 5.7 | 5.09 | 5.43 | 5.65 | -0.07 | -0.04 | 0.12 | 1.60 | 1.18 | 0.63 | 0.00 | -0.02 | -0.02 | 2.334 | 0.244 | 14.08 | 16.5 |
| 5.8 | 5.01 | 5.55 | 5.80 | -0.11 | -0.02 | 0.06 | 1.80 | 1.60 | 0.77 | -0.01 | -0.13 | 0.10 | 2.354 | 0.295 | 17.33 | 17.1 |
| 5.9 | 5.06 | 5.37 | 6.05 | -0.15 | 0.00 | 0.08 | 1.73 | 1.87 | 0.80 | -0.09 | -0.03 | 0.09 | 2.364 | 0.310 | 18.53 | 17.3 |
| 6.0 | 5.05 | 5.07 | 6.17 | -0.02 | 0.04 | -0.06 | 1.79 | 1.81 | 0.97 | -0.16 | -0.08 | 0.11 | 2.353 | 0.323 | 19.63 | 17.2 |
| 6.1 | 5.14 | 5.07 | 6.52 | 0.01 | 0.11 | -0.09 | 1.93 | 1.79 | 1.01 | -0.19 | -0.05 | 0.04 | 2.384 | 0.330 | 20.39 | 17.6 |
| 6.2 | 5.09 | 5.08 | 7.00 | 0.05 | -0.01 | -0.06 | 1.97 | 2.01 | 1.45 | -0.09 | -0.07 | -0.07 | 2.421 | 0.374 | 23.50 | 18.3 |
| 6.3 | 5.17 | 5.51 | 6.92 | 0.00 | 0.12 | -0.05 | 2.18 | 2.01 | 1.75 | -0.13 | -0.07 | -0.06 | 2.455 | 0.403 | 25.74 | 18.9 |
| 6.4 | 5.00 | 4.99 | 7.21 | 0.13 | 0.13 | -0.05 | 2.44 | 2.32 | 2.21 | -0.15 | -0.09 | -0.11 | 2.441 | 0.476 | 30.88 | 19.1 |
| 6.5 | 4.97 | 5.25 | 7.25 | 0.26 | 0.19 | 0.00 | 2.63 | 2.27 | 2.76 | -0.03 | 0.10 | 0.00 | 2.468 | 0.517 | 34.09 | 19.6 |
| 6.6 | 4.83 | 5.62 | 7.52 | 0.03 | 0.16 | -0.12 | 2.50 | 3.22 | 3.22 | -0.01 | 0.04 | -0.12 | 2.517 | 0.592 | 39.60 | 20.7 |
| 6.7 | 4.98 | 5.07 | 7.52 | 0.08 | 0.08 | 0.20 | 2.76 | 2.71 | 4.24 | 0.04 | 0.37 | -0.31 | 2.505 | 0.646 | 43.88 | 20.8 |
| 6.8 | 4.82 | 4.81 | 6.98 | -0.04 | -0.21 | 0.34 | 2.59 | 3.04 | 4.81 | -0.02 | 0.19 | -0.12 | 2.457 | 0.709 | 48.84 | 20.8 |
| 6.9 | 5.04 | 4.66 | 6.05 | -0.05 | -0.23 | 0.14 | 2.83 | 3.09 | 5.32 | -0.15 | -0.01 | 0.02 | 2.418 | 0.774 | 54.13 | 21.1 |
| 7.0 | 4.83 | 4.72 | 5.04 | 0.12 | 0.14 | 0.07 | 3.08 | 2.87 | 5.59 | -0.11 | 0.14 | -0.05 | 2.352 | 0.817 | 58.00 | 21.0 |
| 7.1 | 4.85 | 4.61 | 5.26 | 0.05 | -0.25 | 0.40 | 3.14 | 3.42 | 5.04 | -0.08 | 0.09 | -0.03 | 2.361 | 0.818 | 58.90 | 21.0 |
| 7.2 | 4.92 | 4.82 | 4.86 | 0.09 | -0.05 | 0.06 | 3.25 | 3.16 | 4.98 | -0.05 | 0.08 | 0.34 | 2.349 | 0.808 | 58.95 | 20.9 |
| 7.3 | 4.80 | 4.62 | 4.96 | 0.17 | -0.27 | -0.04 | 3.69 | 3.85 | 5.10 | -0.23 | 0.11 | 0.18 | 2.364 | 0.891 | 65.92 | 21.9 |
| 7.4 | 4.59 | 4.55 | 4.65 | 0.21 | 0.00 | -0.14 | 3.69 | 3.93 | 5.39 | -0.14 | 0.00 | -0.05 | 2.337 | 0.928 | 69.61 | 22.1 |
| 7.5 | 4.78 | 4.24 | 4.50 | 0.21 | -0.39 | 0.04 | 3.81 | 4.14 | 5.52 | -0.11 | 0.11 | 0.13 | 2.331 | 0.963 | 73.22 | 22.5 |
| 7.6 | 4.34 | 4.14 | 4.01 | 0.39 | -0.33 | 0.03 | 4.41 | 4.21 | 5.86 | -0.20 | 0.02 | -0.11 | 2.295 | 1.051 | 80.95 | 23.3 |
| 7.7 | 4.08 | 3.79 | 3.55 | 0.40 | -0.11 | 0.07 | 4.13 | 4.13 | 5.59 | 0.03 | -0.09 | -0.07 | 2.213 | 1.043 | 81.44 | 22.5 |
| 7.8 | 3.90 | 3.94 | 3.33 | 0.32 | -0.22 | 0.03 | 4.48 | 4.24 | 5.61 | 0.09 | -0.19 | -0.02 | 2.212 | 1.080 | 85.41 | 23.0 |
| 7.9 | 3.94 | 3.64 | 3.21 | 0.33 | -0.11 | 0.07 | 4.67 | 4.66 | 5.52 | -0.08 | -0.27 | -0.13 | 2.204 | 1.123 | 89.94 | 23.6 |
| 8.0 | 3.22 | 2.91 | 3.00 | 0.51 | -0.05 | 0.17 | 4.61 | 4.95 | 6.34 | 0.18 | -0.28 | 0.05 | 2.140 | 1.238 | 100.39 | 24.8 |
| 8.1 | 3.16 | 3.09 | 2.19 | -0.04 | -0.13 | 0.16 | 4.70 | 4.95 | 5.46 | 0.17 | -0.39 | -0.06 | 2.072 | 1.215 | 99.78 | 24.1 |
| 8.2 | 3.04 | 2.15 | 1.90 | 0.03 | -0.19 | 0.19 | 4.78 | 4.80 | 5.62 | 0.12 | -0.19 | 0.02 | 1.994 | 1.270 | 105.58 | 24.7 |
| 8.3 | 2.69 | 2.09 | 1.86 | 0.20 | 0.11 | 0.16 | 4.64 | 4.18 | 5.08 | 0.11 | -0.30 | 0.20 | 1.917 | 1.209 | 101.70 | 23.1 |
| 8.4 | 2.69 | 2.24 | 1.68 | 0.38 | 0.11 | -0.10 | 4.45 | 4.15 | 4.87 | 0.11 | -0.09 | 0.14 | 1.898 | 1.183 | 100.69 | 22.7 |
| 8.5 | 2.43 | 2.22 | 1.92 | 0.31 | 0.23 | 0.27 | 4.73 | 3.98 | 5.22 | 0.27 | -0.29 | -0.13 | 1.914 | 1.213 | 104.50 | 23.2 |
| 8.6 | 2.21 | 2.05 | 1.60 | 0.17 | 0.23 | 0.01 | 4.57 | 4.18 | 4.68 | 0.59 | -0.13 | 0.01 | 1.849 | 1.211 | 105.56 | 22.8 |
| 8.7 | 1.96 | 1.86 | 1.67 | 0.00 | 0.21 | 0.03 | 4.43 | 3.80 | 4.99 | 0.34 | 0.05 | 0.04 | 1.817 | 1.212 | 106.89 | 22.6 |
| 8.8 | 1.92 | 2.00 | 1.32 | -0.10 | 0.22 | 0.12 | 4.25 | 4.11 | 4.88 | 0.35 | 0.17 | 0.05 | 1.801 | 1.224 | 109.19 | 22.9 |
| 8.9 | 1.89 | 1.90 | 1.39 | -0.03 | -0.11 | 0.13 | 4.13 | 4.21 | 4.72 | 0.24 | 0.06 | -0.13 | 1.791 | 1.216 | 109.73 | 22.7 |
| 9.0 | 1.55 | 1.73 | 0.70 | -0.21 | 0.03 | 0.17 | 4.37 | 3.97 | 5.01 | 0.25 | -0.07 | 0.15 | 1.728 | 1.288 | 117.47 | 24.1 |
| 9.1 | 1.43 | 1.41 | 1.04 | 0.05 | -0.03 | 0.34 | 4.09 | 4.12 | 4.44 | -0.01 | 0.23 | 0.08 | 1.689 | 1.248 | 115.12 | 23.2 |
| 9.2 | 1.60 | 1.31 | 0.77 | 0.17 | -0.23 | 0.02 | 4.02 | 3.69 | 4.56 | 0.18 | 0.05 | 0.36 | 1.658 | 1.234 | 115.03 | 22.8 |
| 9.3 | 1.40 | 1.05 | 0.98 | 0.02 | -0.14 | 0.00 | 4.01 | 3.62 | 4.27 | 0.40 | -0.18 | -0.09 | 1.623 | 1.222 | 115.20 | 22.4 |
| 9.4 | 1.30 | 1.30 | 0.95 | -0.23 | 0.08 | 0.23 | 3.91 | 3.39 | 4.66 | 0.29 | -0.03 | 0.25 | 1.634 | 1.220 | 116.25 | 22.3 |
| 9.5 | 1.24 | 1.28 | 0.37 | -0.15 | -0.05 | 0.11 | 3.82 | 3.38 | 4.27 | 0.22 | -0.15 | 0.10 | 1.567 | 1.221 | 117.54 | 22.5 |
| 9.6 | 1.11 | 1.19 | 0.54 | -0.18 | -0.02 | -0.01 | 4.00 | 3.13 | 4.19 | 0.11 | -0.04 | 0.33 | 1.555 | 1.213 | 117.99 | 22.1 |
| 9.7 | 1.08 | 1.26 | 0.20 | -0.28 | 0.05 | -0.03 | 3.71 | 3.37 | 3.99 | 0.07 | -0.24 | 0.23 | 1.523 | 1.213 | 119.21 | 22.4 |
| 9.8 | 0.81 | 1.15 | 0.22 | 0.05 | 0.07 | -0.05 | 3.63 | 3.27 | 3.70 | 0.11 | 0.02 | 0.10 | 1.472 | 1.200 | 119.15 | 22.1 |
| 9.9 | 0.84 | 1.21 | 0.04 | -0.01 | 0.07 | 0.05 | 3.63 | 3.19 | 3.54 | 0.17 | 0.07 | 0.11 | 1.452 | 1.189 | 119.33 | 22.1 |
| 10.0 | 0.81 | 1.05 | 0.25 | -0.16 | -0.02 | -0.09 | 3.59 | 3.25 | 3.43 | 0.22 | -0.07 | 0.29 | 1.448 | 1.182 | 119.75 | 21.7 |
| 10.1 | 0.68 | 1.05 | 0.04 | -0.23 | -0.03 | -0.10 | 3.40 | 3.10 | 3.28 | 0.01 | 0.06 | 0.24 | 1.396 | 1.167 | 119.45 | 21.6 |
| 10.2 | 0.72 | 1.06 | 0.17 | -0.02 | 0.04 | -0.05 | 3.00 | 3.00 | 3.36 | -0.01 | -0.09 | 0.12 | 1.385 | 1.127 | 116.48 | 20.5 |
| 10.3 | 0.78 | 0.96 | 0.12 | 0.00 | 0.08 | -0.14 | 3.30 | 2.87 | 3.21 | 0.15 | 0.03 | 0.25 | 1.380 | 1.132 | 118.22 | 20.7 |
| 10.4 | 0.55 | 0.85 | 0.15 | -0.09 | -0.17 | -0.20 | 3.13 | 3.06 | 3.03 | 0.14 | 0.02 | 0.19 | 1.348 | 1.140 | 120.15 | 21.0 |
| 10.5 | 0.63 | 0.88 | 0.21 | -0.01 | 0.02 | -0.19 | 3.04 | 2.84 | 3.21 | 0.16 | -0.15 | 0.13 | 1.353 | 1.120 | 119.18 | 20.4 |
| 10.6 | 0.60 | 0.74 | -0.03 | -0.14 | 0.05 | -0.16 | 3.16 | 2.88 | 3.08 | 0.18 | 0.05 | 0.01 | 1.325 | 1.148 | 123.30 | 21.4 |
| 10.7 | 0.36 | 0.72 | -0.13 | -0.15 | -0.11 | -0.16 | 2.96 | 2.78 | 2.88 | 0.11 | -0.09 | 0.06 | 1.266 | 1.135 | 123.06 | 21.4 |
| 10.8 | 0.54 | 0.84 | 0.06 | -0.15 | 0.05 | -0.16 | 2.80 | 2.72 | 2.68 | 0.08 | -0.05 | 0.05 | 1.275 | 1.072 | 117.32 | 19.7 |
| 10.9 | 0.35 | 0.71 | 0.01 | -0.19 | 0.00 | -0.17 | 2.75 | 2.73 | 2.68 | 0.00 | -0.01 | 0.03 | 1.245 | 1.092 | 120.69 | 20.4 |
| 11.0 | 0.51 | 0.78 | 0.14 | -0.10 | 0.00 | -0.20 | 2.85 | 2.48 | 2.52 | 0.05 | -0.09 | 0.01 | 1.253 | 1.044 | 116.41 | 19.0 |
| 11.1 | 0.38 | 0.97 | -0.03 | -0.06 | 0.10 | -0.14 | 2.46 | 2.39 | 2.53 | -0.05 | -0.04 | 0.00 | 1.212 | 1.015 | 114.16 | 18.6 |
| 11.2 | 0.51 | 0.92 | 0.13 | -0.14 | 0.06 | -0.12 | 2.57 | 2.61 | 2.33 | 0.01 | -0.02 | -0.04 | 1.240 | 1.009 | 114.57 | 18.3 |
| 11.3 | 0.45 | 0.83 | 0.18 | -0.06 | 0.02 | -0.14 | 2.46 | 2.51 | 2.38 | 0.02 | -0.04 | 0.01 | 1.222 | 1.003 | 114.88 | 18.0 |
| 11.4 | 0.52 | 0.89 | 0.27 | -0.07 | 0.08 | -0.19 | 2.55 | 2.46 | 2.25 | 0.02 | -0.04 | -0.05 | 1.233 | 0.981 | 113.35 | 17.4 |
| 11.5 | 0.57 | 0.86 | 0.30 | -0.03 | 0.04 | -0.18 | 2.29 | 2.48 | 2.25 | 0.03 | -0.02 | -0.02 | 1.222 | 0.956 | 111.41 | 16.7 |
| 11.6 | 0.65 | 0.80 | 0.30 | -0.08 | 0.06 | -0.09 | 2.39 | 2.50 | 2.35 | 0.05 | 0.01 | -0.08 | 1.238 | 0.975 | 114.61 | 17.1 |
| 11.7 | 0.60 | 0.86 | 0.37 | -0.11 | 0.12 | -0.04 | 2.33 | 2.40 | 2.29 | 0.06 | 0.06 | -0.08 | 1.229 | 0.951 | 112.75 | 16.5 |
| 11.8 | 0.65 | 0.86 | 0.33 | -0.14 | 0.02 | -0.11 | 2.35 | 2.43 | 2.34 | 0.06 | 0.11 | 0.03 | 1.237 | 0.959 | 114.64 | 16.6 |
| 11.9 | 0.74 | 0.86 | 0.45 | -0.14 | 0.03 | -0.05 | 2.28 | 2.31 | 2.29 | 0.05 | -0.01 | -0.05 | 1.240 | 0.926 | 111.63 | 15.7 |
| 12.0 | 0.64 | 0.95 | 0.25 | -0.09 | -0.09 | -0.08 | 2.37 | 2.36 | 2.40 | -0.04 | 0.03 | -0.03 | 1.239 | 0.960 | 116.74 | 16.8 |
| 12.1 | 0.62 | 0.99 | 0.33 | -0.10 | 0.06 | -0.01 | 2.15 | 2.33 | 2.22 | 0.02 | 0.00 | -0.10 | 1.218 | 0.916 | 112.35 | 15.6 |
| 12.2 | 0.82 | 0.91 | 0.29 | -0.06 | -0.01 | -0.09 | 2.28 | 2.44 | 2.28 | 0.06 | 0.04 | 0.01 | 1.245 | 0.936 | 115.77 | 16.1 |
| 12.3 | 0.67 | 0.84 | 0.30 | -0.07 | -0.09 | 0.01 | 2.34 | 2.43 | 2.30 | 0.03 | 0.02 | -0.10 | 1.232 | 0.957 | 119.29 | 16.6 |
| 12.4 | 0.71 | 0.88 | 0.29 | -0.14 | -0.10 | 0.00 | 2.28 | 2.42 | 2.32 | 0.01 | -0.02 | -0.06 | 1.236 | 0.947 | 119.07 | 16.4 |
| 12.5 | 0.74 | 0.81 | 0.26 | -0.12 | -0.04 | -0.01 | 2.30 | 2.49 | 2.26 | 0.03 | -0.02 | -0.06 | 1.232 | 0.955 | 121.02 | 16.6 |
| 12.6 | 0.72 | 0.82 | 0.25 | -0.11 | -0.03 | -0.05 | 2.37 | 2.40 | 2.29 | -0.06 | -0.09 | 0.05 | 1.229 | 0.957 | 122.27 | 16.7 |
| 12.7 | 0.73 | 0.85 | 0.18 | -0.07 | 0.06 | -0.08 | 2.32 | 2.56 | 2.19 | 0.02 | -0.02 | -0.04 | 1.227 | 0.960 | 123.55 | 16.9 |
| 12.8 | 0.52 | 0.67 | 0.28 | -0.07 | -0.03 | -0.04 | 2.26 | 2.52 | 2.17 | -0.06 | -0.08 | 0.03 | 1.196 | 0.969 | 125.71 | 17.1 |
| 12.9 | 0.74 | 0.59 | 0.21 | -0.05 | 0.03 | -0.14 | 2.27 | 2.48 | 2.20 | 0.05 | -0.14 | -0.12 | 1.201 | 0.963 | 125.95 | 17.0 |
| 13.0 | 0.60 | 0.66 | 0.21 | -0.10 | 0.06 | -0.04 | 2.50 | 2.50 | 2.11 | -0.04 | -0.06 | -0.08 | 1.206 | 0.982 | 129.43 | 17.5 |
| 13.1 | 0.45 | 0.56 | 0.22 | -0.06 | 0.12 | -0.06 | 2.34 | 2.29 | 2.27 | -0.03 | -0.06 | -0.05 | 1.172 | 0.981 | 130.32 | 17.6 |
| 13.2 | 0.53 | 0.60 | 0.03 | -0.10 | 0.07 | -0.04 | 2.38 | 2.59 | 2.32 | 0.02 | 0.02 | -0.01 | 1.194 | 1.018 | 136.19 | 18.6 |
| 13.3 | 0.41 | 0.49 | 0.05 | -0.08 | 0.07 | -0.05 | 2.40 | 2.46 | 2.27 | -0.01 | 0.04 | -0.02 | 1.165 | 1.019 | 137.42 | 18.8 |
| 13.4 | 0.48 | 0.55 | 0.10 | -0.10 | 0.06 | 0.00 | 2.31 | 2.50 | 2.09 | 0.05 | 0.02 | 0.03 | 1.164 | 0.988 | 134.23 | 18.0 |
| 13.5 | 0.36 | 0.34 | -0.08 | -0.18 | 0.01 | -0.10 | 2.31 | 2.40 | 2.27 | 0.04 | -0.03 | -0.05 | 1.128 | 1.032 | 141.23 | 19.6 |
| 13.6 | 0.36 | 0.33 | -0.24 | -0.14 | 0.07 | -0.06 | 2.34 | 2.37 | 1.96 | -0.03 | 0.05 | -0.08 | 1.091 | 1.020 | 140.64 | 20.0 |
| 13.7 | 0.44 | 0.30 | -0.18 | -0.17 | 0.06 | 0.02 | 2.30 | 2.47 | 1.91 | -0.06 | 0.01 | -0.12 | 1.100 | 1.012 | 140.58 | 19.6 |
| 13.8 | 0.20 | 0.30 | -0.15 | -0.07 | 0.04 | -0.01 | 2.33 | 2.29 | 1.86 | -0.04 | 0.03 | -0.04 | 1.069 | 1.011 | 141.42 | 19.7 |
| 13.9 | 0.30 | 0.21 | -0.11 | -0.14 | 0.04 | 0.01 | 2.15 | 2.19 | 1.89 | -0.06 | 0.01 | 0.01 | 1.053 | 0.988 | 139.15 | 19.2 |
| 14.0 | 0.18 | 0.30 | -0.19 | -0.17 | 0.08 | -0.03 | 2.25 | 2.30 | 1.74 | -0.15 | 0.01 | -0.02 | 1.048 | 1.001 | 142.01 | 19.9 |
| 14.1 | 0.21 | 0.21 | -0.14 | -0.04 | 0.03 | -0.03 | 2.05 | 2.19 | 1.70 | -0.14 | 0.04 | -0.02 | 1.018 | 0.972 | 138.87 | 19.2 |
| 14.5 | 0.27 | 0.11 | -0.04 | -0.10 | 0.11 | -0.03 | 2.05 | 2.05 | 1.50 | -0.06 | 0.03 | -0.04 | 0.997 | 0.937 | 137.71 | 18.4 |
| 15.0 | -0.05 | -0.09 | 0.00 | 0.00 | 0.06 | 0.01 | 2.06 | 2.02 | 1.49 | -0.12 | 0.07 | -0.07 | 0.951 | 0.976 | 148.38 | 20.1 |
| 15.5 | -0.21 | -0.24 | -0.08 | 0.05 | -0.05 | -0.07 | 1.86 | 1.86 | 1.38 | -0.09 | 0.01 | -0.03 | 0.876 | 0.970 | 152.46 | 21.4 |
| 16.0 | -0.27 | -0.18 | -0.12 | 0.05 | 0.03 | -0.03 | 1.51 | 1.55 | 1.23 | 0.03 | -0.02 | 0.00 | 0.792 | 0.902 | 146.35 | 21.3 |
| 16.5 | -0.23 | -0.13 | -0.09 | 0.02 | 0.02 | 0.04 | 1.34 | 1.34 | 1.07 | 0.00 | 0.00 | 0.03 | 0.745 | 0.839 | 140.37 | 20.5 |
| 17.0 | -0.10 | -0.07 | -0.06 | -0.03 | 0.04 | 0.00 | 1.19 | 1.22 | 0.97 | -0.01 | 0.01 | -0.01 | 0.726 | 0.778 | 134.11 | 19.1 |
| 17.5 | -0.12 | -0.17 | -0.04 | -0.03 | -0.03 | -0.03 | 1.06 | 1.16 | 0.90 | 0.01 | 0.03 | -0.02 | 0.682 | 0.760 | 134.88 | 19.9 |
| 18.0 | -0.08 | -0.08 | 0.01 | 0.00 | -0.01 | -0.04 | 0.89 | 0.92 | 0.75 | -0.04 | 0.00 | -0.01 | 0.634 | 0.672 | 122.64 | 18.8 |
| 18.5 | -0.08 | -0.07 | 0.04 | 0.04 | -0.01 | 0.00 | 0.84 | 0.83 | 0.68 | 0.01 | 0.01 | 0.00 | 0.611 | 0.640 | 120.05 | 18.7 |
| 19.0 | -0.06 | -0.08 | 0.10 | -0.02 | 0.01 | -0.01 | 0.74 | 0.75 | 0.58 | -0.02 | -0.01 | -0.02 | 0.582 | 0.593 | 114.22 | 18.4 |
| 19.5 | -0.01 | 0.00 | 0.16 | 0.00 | -0.01 | -0.01 | 0.59 | 0.63 | 0.53 | 0.00 | 0.00 | 0.02 | 0.564 | 0.518 | 102.34 | 16.9 |
| 20.0 | 0.09 | 0.08 | 0.23 | 0.00 | -0.01 | 0.00 | 0.55 | 0.55 | 0.49 | -0.01 | 0.00 | 0.01 | 0.582 | 0.456 | 92.47 | 14.2 |
| 20.5 | 0.14 | 0.14 | 0.28 | 0.00 | 0.01 | 0.00 | 0.48 | 0.49 | 0.41 | 0.02 | 0.00 | 0.00 | 0.585 | 0.393 | 81.73 | 12.4 |
| 21.0 | 0.18 | 0.18 | 0.33 | 0.01 | -0.01 | -0.01 | 0.44 | 0.45 | 0.42 | -0.01 | 0.00 | -0.02 | 0.602 | 0.363 | 77.22 | 10.9 |

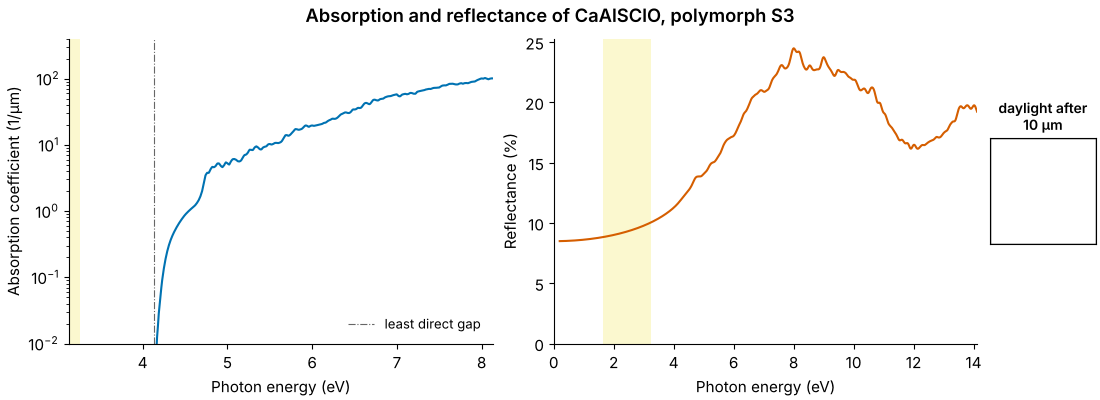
The absorption coefficient of the mean permittivity (left), and the reflectance face on as a mean over polarisations, smoothed by 0.05 eV (middle), moved up by 0.63 eV to HSE06's gap. Yellow marks the visible range. The square is the colour of daylight after 10 µm of the crystal, with no loss to reflection.

Daylight that has passed 10 µm of the crystal has the CIELAB coordinates L* 100, a* 0, b* 0, which is colourless. With no shift it has L* 100, a* 0, b* 0, which is colourless. Daylight and the eye are the CIE's standards, D65 and the observer of 1931. Excitons, which are left out, absorb below the gap, and so could colour it.

These are the most prominent peaks of the mean ε₂ between bands below 14 eV, after smoothing by 0.1 eV. The shares are those of the transitions within 0.25 eV of each, by the shells on which they start and end.

| Energy (eV) | ε₂ | Largest shares |
| --- | --- | --- |
| 8.02 | 5.08 | S p → Ca d 33% and Cl p → Ca d 27% |

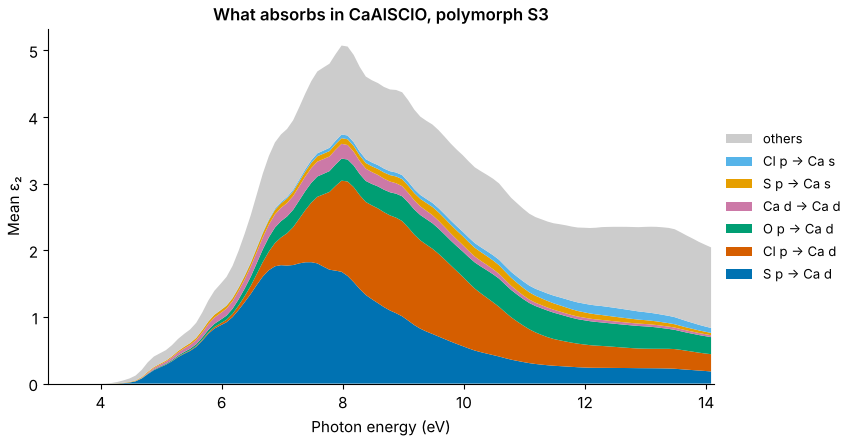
The mean ε₂, moved up by 0.63 eV to HSE06's gap, smoothed by 0.1 eV and split by the shells on which its transitions start and end. The shares are those at the coarser mesh's points, by the states' weights in the atoms' spheres.

#### Energy loss and films

A fast electron loses energy in proportion to −Im(1/ε), which peaks at a plasmon, where ε₁ passes through zero. A peak at which ε₁ stays far from zero comes from transitions between bands, and the main plasmon can lie above the range shown. Local fields, which are left out, move such peaks, and transitions above 30 eV count here only by their static part. The curve is highest near the end of its range, and isn't reliable there, since local fields can damp such a rise strongly and the calculated bands are running out.

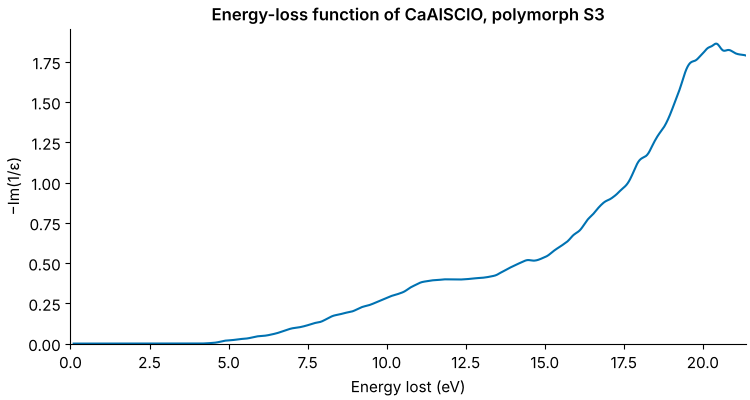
The loss function of the mean permittivity, as fast electrons would see it at small angles, moved up by 0.63 eV to HSE06's gap, smoothed by 0.1 eV.

A free-standing film of thickness d passes the share |(1 − r²) e^(iδ) / (1 − r² e^(2iδ))|² of the light, with r = (√ε − 1)/(√ε + 1) and δ = 2π √ε d/λ. The table gives it in %, for the mean permittivity.

| Wavelength (nm) | 50 nm | 200 nm | 1000 nm |
| --- | --- | --- | --- |
| 193 | 14.4 | 0.2 | 0.0 |
| 248 | 67.9 | 23.5 | 0.4 |
| 355 | 66.5 | 85.2 | 99.9 |
| 405 | 67.5 | 94.8 | 67.9 |
| 486 | 71.3 | 69.2 | 81.1 |
| 589 | 76.5 | 80.7 | 76.1 |
| 656 | 79.4 | 93.6 | 74.5 |
| 1064 | 90.1 | 77.8 | 71.2 |
| 1550 | 94.9 | 71.1 | 75.0 |
| 2500 | 97.9 | 79.6 | 71.4 |

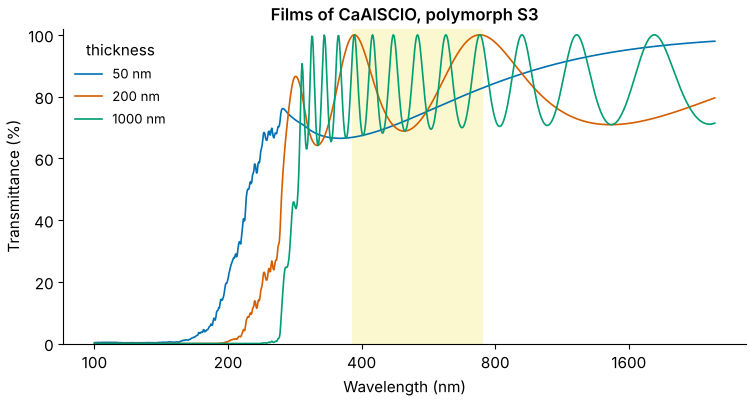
The transmittance of free-standing films of fine grains, with their interference fringes, moved up by 0.63 eV to HSE06's gap. Yellow marks the visible range.

#### Refractive index

Under the gap the principal indices are the roots of the tensor's eigenvalues, and the birefringence is the greatest less the least. The lattice's part, which lowers the index in the infrared, is left out.

| Wavelength (nm) | Least | Middle | Greatest | Mean | Birefringence |
| --- | --- | --- | --- | --- | --- |
| 355 | 1.935 | 1.955 | 1.960 | 1.950 | 0.025 |
| 405 | 1.898 | 1.917 | 1.926 | 1.914 | 0.028 |
| 486 | 1.866 | 1.885 | 1.896 | 1.882 | 0.029 |
| 589 | 1.846 | 1.864 | 1.876 | 1.862 | 0.030 |
| 656 | 1.838 | 1.855 | 1.868 | 1.854 | 0.030 |
| 1064 | 1.818 | 1.835 | 1.848 | 1.834 | 0.030 |
| 1550 | 1.812 | 1.829 | 1.842 | 1.828 | 0.030 |
| 2500 | 1.809 | 1.826 | 1.839 | 1.824 | 0.030 |
| 5000 | 1.807 | 1.824 | 1.837 | 1.823 | 0.030 |

The Abbe number is (n₅₈₉ − 1)/(n₄₈₆ − n₆₅₆) = 0.8617/0.02881 = 30. Infrared phonons and excitons, which are missing, would both lower it.

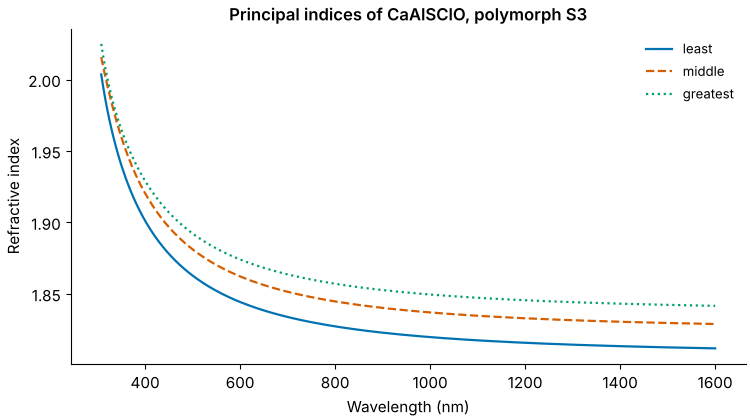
The three principal refractive indices where the crystal doesn't absorb by direct transitions, moved up by 0.63 eV to HSE06's gap. The lattice's part is left out.

Up to 3.10 eV the mean permittivity fits Sellmeier's form n² = 1.8059 + 1.5154 λ²/(λ² − 0.03021), with λ in µm, and misses by 1.0e-04 as a root mean square. From it come the group index, n − λ dn/dλ, and the dispersion of the group velocity, λ³/(2πc²) d²n/dλ². The lattice's part, which turns the dispersion negative in the infrared, is left out.

| Wavelength (nm) | Index | Group index | Dispersion (fs²/mm) |
| --- | --- | --- | --- |
| 405 | 1.914 | 2.133 | 595 |
| 486 | 1.882 | 2.018 | 410 |
| 589 | 1.862 | 1.947 | 296 |
| 656 | 1.854 | 1.920 | 252 |
| 1064 | 1.834 | 1.857 | 136 |
| 1550 | 1.828 | 1.838 | 89 |
| 2500 | 1.824 | 1.829 | 54 |

#### Excitons

The band structure's run gave the edges' curvatures along x, y and z, as inverse masses in units of the free electron's: 0.367, 0.430, 0.010 for holes and 2.394, 2.068, 1.480 for electrons. Their means are 0.269 and 1.981, so the reduced mass is μ = 1/(0.269 + 1.981) = 0.445. With the electronic permittivity ε = 3.32, the hydrogen model binds an exciton by 13.606 eV × μ/ε² = 548 meV, at a radius of 0.529 Å × ε/μ = 4.0 Å. That radius is under 8 Å, the least at which the model is trusted here, so the number only says that the exciton is tightly bound.

#### Error bars

Each value was found again from the coarser mesh's spectrum, and with the gap raised by its own error bar. Its error bar is the root of the sum of the two changes' squares. That covers the sampling of the Brillouin zone alone, and not along a₂ and a₃, where both meshes have the same count. The last column has each value with r²SCAN+rVV10's own gap, and so shows how much it hangs on the functional. Neither covers excitons, local fields or the lattice's motion.

|  | Finer mesh | Coarser mesh | Gap raised by its error bar | ± | With no shift |
| --- | --- | --- | --- | --- | --- |
| Mean electronic permittivity after the shift | 3.321 | 3.330 | 3.320 | 0.009 | 3.491 |
| Least principal permittivity | 3.265 | 3.260 | 3.263 | 0.005 | 3.430 |
| Greatest principal permittivity | 3.373 | 3.372 | 3.372 | 0.002 | 3.547 |
| Mean index at 589 nm | 1.8617 | 1.8646 | 1.8612 | 0.0030 | 1.9193 |
| Birefringence at 589 nm without local fields | 0.0298 | 0.0330 | 0.0297 | 0.0032 | 0.0301 |
| Abbe number | 29.9 | 29.5 | 30.0 | 0.4 | 23.8 |
| Energy at which absorption first reaches 1 per µm (eV) | 4.543 | 4.472 | 4.548 | 0.071 | 3.974 |
| Absorption 0.5 eV above the least direct gap (1/µm) | 1.27 | 1.60 | 1.27 | 0.32 | 1.09 |
| Absorption 1 eV above the least direct gap (1/µm) | 5.63 | 6.82 | 5.63 | 1.19 | 4.87 |
| Reflectance at 589 nm (%) | 9.07 | 9.11 | 9.06 | 0.04 | 9.92 |

The error bar of HSE06's gaps is the 0.0049 eV between its two meshes, and covers the mesh alone.

#### Limits

The shift rests on HSE06. Another hybrid can give another gap, which the error bars don't cover.

The exciton's radius is too small for the hydrogen model, so its binding is only a rough size.

Local fields differ between the axes, so they can change the birefringence by far more than its error bar here. A self-consistent response to a field includes them, and this spectrum doesn't.



Further known sources of error: the limited number of empty bands.

## Carrier masses of CaAlSClO (S3)

The bands are VASP's, in r²SCAN, with a Hubbard U where the polymorph has one.

The values are those of state S3, which stands for the polymorph.

### The bands

The cell, in Å, is the one relaxed in r²SCAN+rVV10, with 60 atoms. Tensors below are in its Cartesian frame, directions in square brackets are the nearest short multiples of its vectors, within 8°, and k-points are fractions of its reciprocal vectors.

```
    7.3659    -0.0066    -0.0038
    2.4109    11.1228    -0.0039
    1.3178     5.0766    15.2633
```

The density was found in r²SCAN without spin–orbit coupling, in VASP, with plane waves to 500 eV on a 4×3×2 mesh. rVV10, which serves the forces, is left out.

VASP printed these iterations, with the energy, its change and the residuals:

```
       N       E                     dE             d eps       ncg     rms          rms(c)
DAV:   1    -0.619033557621E+03   -0.61903E+03   -0.13333E+01 10020   0.108E+01    0.713E+00
DAV:   2    -0.619011394417E+03    0.22163E-01   -0.73329E-01 11730   0.431E+00    0.507E+00
DAV:   3    -0.618988790106E+03    0.22604E-01   -0.26316E-01 11895   0.168E+00    0.232E+00
DAV:   4    -0.618988624039E+03    0.16607E-03   -0.63759E-02 11415   0.101E+00    0.667E-01
DAV:   5    -0.618988230036E+03    0.39400E-03   -0.53323E-03 11190   0.216E-01    0.228E-01
DAV:   6    -0.618988375090E+03   -0.14505E-03   -0.53371E-03 11235   0.229E-01    0.134E-01
DAV:   7    -0.618988224809E+03    0.15028E-03   -0.11069E-03  8970   0.123E-01    0.526E-02
DAV:   8    -0.618988199491E+03    0.25318E-04   -0.15681E-04  6810   0.432E-02    0.117E-02
DAV:   9    -0.618988203433E+03   -0.39414E-05   -0.50333E-05  6090   0.485E-02
   1 F= -.61898820E+03 E0= -.61898820E+03  d E =-.122390E-13
```

Transport needs the bands' slopes within a few kT of each edge, which a uniform mesh smooths over where a valley is narrow. So the levels were found on a 6×4×4 mesh, and its spacing was then halved, up to three times, wherever a band bends sharply near an edge. That gave 78 distinct k-points, 52 of them on the uniform mesh. 12 valence and 13 conduction bands come within 1.2 eV of the edges, and BoltzTraP2 fitted each by a Fourier series that reaches 113 Å in real space. The density, the levels and the fit took 16851 s on 60 CPUs (Intel Xeon).

These are the levels in eV that VASP returned at those k-points, beginning with the nearest to either edge. V1 is the highest valence level and C1 the lowest conduction level.

| k | V3 | V2 | V1 | C1 | C2 | C3 |
| --- | --- | --- | --- | --- | --- | --- |
| (0, 0, 0) | 3.1532 | 3.3078 | 3.3495 | 6.9089 | 7.4746 | 7.5495 |
| (0, 0, 0.125) | 3.1532 | 3.3077 | 3.3494 | 6.9226 | 7.4706 | 7.5404 |
| (0, 0, 0.25) | 3.1532 | 3.3074 | 3.3492 | 6.9579 | 7.4611 | 7.5182 |
| (0, 0, 0.5) | 3.1532 | 3.3069 | 3.3489 | 7.0140 | 7.4493 | 7.4903 |
| (0, 0, 0.375) | 3.1532 | 3.3071 | 3.3489 | 6.9966 | 7.4526 | 7.4984 |
| (0, 0.125, 0.5) | 3.1501 | 3.2942 | 3.3428 | 7.0383 | 7.4331 | 7.4958 |
| (0, 0.125, 0.375) | 3.1501 | 3.2949 | 3.3427 | 7.0096 | 7.4308 | 7.5104 |
| (0, 0.125, −0.375) | 3.1500 | 3.2938 | 3.3426 | 7.0392 | 7.4465 | 7.4902 |
| (0, 0.125, 0.25) | 3.1501 | 3.2955 | 3.3425 | 6.9730 | 7.4398 | 7.5262 |
| (0, 0.125, −0.25) | 3.1500 | 3.2940 | 3.3424 | 7.0112 | 7.4636 | 7.5025 |
| (0, 0.125, 0.125) | 3.1501 | 3.2958 | 3.3422 | 6.9494 | 7.4558 | 7.5421 |
| (0, 0.125, −0.125) | 3.1501 | 3.2947 | 3.3422 | 6.9744 | 7.4733 | 7.5301 |
| (0, 0.125, 0) | 3.1501 | 3.2954 | 3.3421 | 6.9499 | 7.4700 | 7.5501 |
| (0.083, 0, 0) | 3.1253 | 3.2946 | 3.3418 | 6.9550 | 7.4772 | 7.5602 |
| (0.083, 0, −0.125) | 3.1252 | 3.2947 | 3.3418 | 6.9683 | 7.4742 | 7.5503 |
| (0.083, 0, 0.125) | 3.1253 | 3.2943 | 3.3417 | 6.9678 | 7.4742 | 7.5536 |
| (0.083, 0, −0.25) | 3.1252 | 3.2945 | 3.3417 | 7.0020 | 7.4664 | 7.5291 |
| (0.083, 0, 0.25) | 3.1254 | 3.2940 | 3.3414 | 7.0011 | 7.4681 | 7.5320 |
| (0.083, 0, −0.375) | 3.1252 | 3.2942 | 3.3414 | 7.0386 | 7.4602 | 7.5100 |
| (0.083, 0, 0.375) | 3.1254 | 3.2939 | 3.3413 | 7.0378 | 7.4624 | 7.5123 |
| (0.083, 0, 0.5) | 3.1253 | 3.2939 | 3.3413 | 7.0546 | 7.4593 | 7.5032 |
| (0.083, 0.125, 0.375) | 3.1216 | 3.2842 | 3.3394 | 7.0357 | 7.4502 | 7.5120 |
| (0.083, 0.125, 0.125) | 3.1212 | 3.2851 | 3.3393 | 6.9776 | 7.4682 | 7.5384 |
| (0.083, 0.125, 0.25) | 3.1214 | 3.2848 | 3.3393 | 7.0003 | 7.4571 | 7.5248 |
| (0.083, 0.125, 0.5) | 3.1216 | 3.2837 | 3.3393 | 7.0637 | 7.4515 | 7.5009 |
| (0.083, 0.125, −0.375) | 3.1215 | 3.2836 | 3.3393 | 7.0650 | 7.4603 | 7.4989 |
| (0.083, 0.125, 0) | 3.1211 | 3.2850 | 3.3392 | 6.9783 | 7.4776 | 7.5437 |
| (0.083, 0.125, −0.25) | 3.1213 | 3.2839 | 3.3392 | 7.0382 | 7.4711 | 7.5137 |
| (0.083, 0.125, −0.125) | 3.1212 | 3.2845 | 3.3391 | 7.0024 | 7.4788 | 7.5346 |
| (0, 0.5, 0.5) | 3.1121 | 3.2827 | 3.3386 | 7.2467 | 7.3468 | 7.4596 |
| (0, 0.5, 0.25) | 3.1120 | 3.2828 | 3.3380 | 7.2554 | 7.3774 | 7.4596 |
| (0, 0.5, 0) | 3.1119 | 3.2828 | 3.3375 | 7.2656 | 7.4216 | 7.4653 |
| (0, 0.25, 0.5) | 3.1372 | 3.2789 | 3.3340 | 7.1052 | 7.3931 | 7.5233 |
| (0, 0.25, −0.25) | 3.1370 | 3.2782 | 3.3337 | 7.1098 | 7.4351 | 7.4975 |
| (0, 0.25, 0.25) | 3.1373 | 3.2805 | 3.3327 | 7.0547 | 7.4059 | 7.5294 |
| (0, 0.25, 0) | 3.1371 | 3.2797 | 3.3325 | 7.0581 | 7.4545 | 7.5171 |
| (0.167, 0, 0) | 3.0510 | 3.2697 | 3.3263 | 7.0804 | 7.4827 | 7.5860 |
| (0.167, 0, −0.25) | 3.0510 | 3.2699 | 3.3261 | 7.1213 | 7.4854 | 7.5463 |
| (0.167, 0, 0.25) | 3.0511 | 3.2692 | 3.3259 | 7.1194 | 7.4774 | 7.5678 |
| (0.167, 0, 0.5) | 3.0511 | 3.2693 | 3.3258 | 7.1648 | 7.4830 | 7.5291 |
| (0.167, −0.25, 0.5) | 3.0191 | 3.2465 | 3.3145 | 7.2694 | 7.4252 | 7.5092 |
| (0.167, −0.25, 0.25) | 3.0188 | 3.2461 | 3.3142 | 7.2734 | 7.4628 | 7.5050 |
| (0.167, −0.25, −0.25) | 3.0194 | 3.2468 | 3.3141 | 7.2391 | 7.4250 | 7.5222 |
| (0.167, −0.25, 0) | 3.0192 | 3.2463 | 3.3137 | 7.2426 | 7.4568 | 7.5287 |
| (0.167, 0.25, 0.5) | 3.0376 | 3.2318 | 3.3125 | 7.1980 | 7.4545 | 7.5006 |
| (0.167, 0.25, −0.25) | 3.0372 | 3.2310 | 3.3125 | 7.2037 | 7.4731 | 7.5057 |
| (0.167, 0.25, 0.25) | 3.0365 | 3.2334 | 3.3117 | 7.1539 | 7.4578 | 7.5234 |
| (0.167, 0.25, 0) | 3.0360 | 3.2327 | 3.3116 | 7.1582 | 7.4738 | 7.5370 |
| (0.167, 0.5, −0.25) | 3.0139 | 3.2266 | 3.3068 | 7.3412 | 7.4259 | 7.4548 |
| (0.167, 0.5, 0.5) | 3.0137 | 3.2274 | 3.3064 | 7.3293 | 7.3982 | 7.4680 |
| (0.167, 0.5, 0) | 3.0133 | 3.2276 | 3.3056 | 7.3402 | 7.4353 | 7.5038 |
| (0.167, 0.5, 0.25) | 3.0130 | 3.2284 | 3.3052 | 7.3270 | 7.4168 | 7.4970 |
| (0.333, 0, 0.25) | 2.8649 | 3.2410 | 3.3046 | 7.4449 | 7.4930 | 7.6386 |
| (0.333, 0, 0.5) | 2.8644 | 3.2410 | 3.3046 | 7.4690 | 7.5231 | 7.5765 |
| (0.333, 0, 0) | 2.8653 | 3.2416 | 3.3045 | 7.4305 | 7.4916 | 7.6600 |
| (0.333, 0, −0.25) | 2.8649 | 3.2416 | 3.3045 | 7.4557 | 7.5139 | 7.5918 |
| (0.5, 0, 0.5) | 2.7970 | 3.2345 | 3.2995 | 7.5283 | 7.5728 | 7.6668 |
| (0.5, 0, 0.25) | 2.7976 | 3.2350 | 3.2992 | 7.5065 | 7.5870 | 7.6825 |
| (0.5, 0, 0) | 2.7982 | 3.2355 | 3.2990 | 7.4938 | 7.5880 | 7.7043 |
| (0.333, −0.25, 0.5) | 2.7929 | 3.2243 | 3.2986 | 7.4769 | 7.4893 | 7.5858 |
| (0.333, −0.25, −0.25) | 2.7923 | 3.2244 | 3.2986 | 7.4533 | 7.4984 | 7.6181 |
| (0.333, −0.25, 0) | 2.7921 | 3.2247 | 3.2979 | 7.4545 | 7.5094 | 7.6316 |
| (0.333, −0.25, 0.25) | 2.7926 | 3.2246 | 3.2979 | 7.4695 | 7.5149 | 7.5839 |
| (0.333, 0.25, 0.25) | 2.8231 | 3.2130 | 3.2937 | 7.4361 | 7.4594 | 7.6022 |
| (0.333, 0.25, 0) | 2.8236 | 3.2124 | 3.2936 | 7.4325 | 7.4904 | 7.5818 |
| (0.333, 0.25, 0.5) | 2.8233 | 3.2127 | 3.2935 | 7.4351 | 7.4865 | 7.6119 |
| (0.333, 0.25, −0.25) | 2.8237 | 3.2121 | 3.2935 | 7.4375 | 7.5142 | 7.5919 |
| (0.5, 0.25, 0.25) | 2.7079 | 3.2177 | 3.2926 | 7.4595 | 7.5536 | 7.7357 |
| (0.5, 0.25, 0.5) | 2.7079 | 3.2178 | 3.2922 | 7.4698 | 7.5492 | 7.7128 |
| (0.5, 0.25, 0) | 2.7074 | 3.2178 | 3.2921 | 7.4749 | 7.5387 | 7.7208 |
| (0.5, 0.25, −0.25) | 2.7074 | 3.2179 | 3.2916 | 7.4926 | 7.5264 | 7.7017 |
| (0.333, 0.5, −0.25) | 2.8184 | 3.1740 | 3.2689 | 7.4382 | 7.5126 | 7.5920 |
| (0.333, 0.5, 0) | 2.8183 | 3.1743 | 3.2681 | 7.4476 | 7.5140 | 7.5823 |
| (0.333, 0.5, 0.5) | 2.8189 | 3.1751 | 3.2680 | 7.4432 | 7.4942 | 7.5746 |
| (0.333, 0.5, 0.25) | 2.8188 | 3.1755 | 3.2671 | 7.4568 | 7.4887 | 7.5709 |
| (0.5, 0.5, 0) | 2.7479 | 3.1579 | 3.2549 | 7.4634 | 7.5014 | 7.7316 |
| (0.5, 0.5, 0.25) | 2.7493 | 3.1588 | 3.2545 | 7.4507 | 7.5168 | 7.7186 |
| (0.5, 0.5, 0.5) | 2.7506 | 3.1597 | 3.2541 | 7.4432 | 7.5266 | 7.7112 |

BoltzTraP2 returned 3.3495 eV for the valence band's top and 6.9089 eV for the conduction band's bottom. Their difference is a gap of 3.559 eV, against 3.500 eV in the run that relaxed the cell, which had rVV10 and other settings. A semilocal gap is too narrow, and a hybrid functional widens it by mixing in exact exchange. In separate runs in our DFT code, the dielectric-dependent hybrid of r²SCAN made this state's gap 2.017 eV wider than r²SCAN did, so for transport the two sides were moved that much further apart. That matters only for carriers that heat excites across it, and leaves the masses as they are.

A series can swing between its points, so 28 further k-points beside the edges were calculated and kept out of the fit:

| k | V1 calculated | V1 fitted | C1 calculated | C1 fitted |
| --- | --- | --- | --- | --- |
| (0.012, −0.007, 0.011) | 3.3492 | 3.3492 | 6.9103 | 6.9104 |
| (0.009, 0.039, −0.028) | 3.3487 | 3.3487 | 6.9147 | 6.9149 |
| (−0.032, 0.024, 0.071) | 3.3475 | 3.3474 | 6.9216 | 6.9219 |
| (−0.059, 0.102, −0.057) | 3.3378 | 3.3385 | 6.9761 | 6.9753 |
| (0.012, −0.007, 0.261) | 3.3489 | 3.3489 | 6.9637 | 6.9638 |
| (0.009, 0.039, 0.222) | 3.3487 | 3.3487 | 6.9460 | 6.9462 |
| (−0.032, 0.024, 0.321) | 3.3472 | 3.3472 | 6.9859 | 6.9862 |
| (−0.059, 0.102, 0.193) | 3.3380 | 3.3388 | 6.9822 | 6.9813 |
| (0.012, −0.007, −0.489) | 3.3486 | 3.3487 | 7.0149 | 7.0149 |
| (0.009, 0.039, 0.472) | 3.3483 | 3.3483 | 7.0141 | 7.0142 |
| (−0.032, 0.024, −0.429) | 3.3469 | 3.3469 | 7.0183 | 7.0185 |
| (−0.059, 0.102, 0.443) | 3.3384 | 3.3390 | 7.0495 | 7.0478 |
| (0.012, 0.243, 0.011) | 3.3325 | 3.3329 | 7.0459 | 7.0456 |
| (0.009, 0.289, −0.028) | 3.3316 | 3.3317 | 7.1023 | 7.1049 |
| (−0.032, 0.274, 0.071) | 3.3313 | 3.3308 | 7.0912 | 7.0930 |
| (−0.059, 0.352, −0.057) | 3.3316 | 3.3301 | 7.2103 | 7.2132 |
| (0.012, 0.243, 0.261) | 3.3329 | 3.3332 | 7.0471 | 7.0470 |
| (0.009, 0.289, 0.222) | 3.3315 | 3.3316 | 7.0852 | 7.0873 |
| (−0.032, 0.274, 0.321) | 3.3320 | 3.3315 | 7.1023 | 7.1035 |
| (−0.059, 0.352, 0.193) | 3.3317 | 3.3301 | 7.1875 | 7.1912 |
| (0.012, 0.493, 0.261) | 3.3377 | 3.3377 | 7.2523 | 7.2526 |
| (0.009, −0.461, 0.222) | 3.3377 | 3.3375 | 7.2575 | 7.2577 |
| (−0.032, −0.476, 0.321) | 3.3363 | 3.3364 | 7.2552 | 7.2565 |
| (−0.059, −0.398, 0.193) | 3.3286 | 3.3299 | 7.2274 | 7.2350 |
| (0.012, 0.493, −0.489) | 3.3383 | 3.3383 | 7.2468 | 7.2469 |
| (0.009, −0.461, 0.472) | 3.3382 | 3.3380 | 7.2428 | 7.2435 |
| (−0.032, −0.476, −0.429) | 3.3362 | 3.3363 | 7.2429 | 7.2441 |
| (−0.059, −0.398, 0.443) | 3.3290 | 3.3303 | 7.2149 | 7.2225 |

Over all the bands, weighted by how near each level is to its edge, the root mean square miss is 0.8 meV. The series doesn't overshoot the calculated edges.

### Valleys and band edges

A valley is a minimum of a band's distance from the gap. Minima with a barrier of under 15 meV between them count as one valley, which is placed at a point of symmetry if it holds one, and its depth is that of its lowest point. These lie within 0.3 eV of their edge. Copies are those that symmetry makes, less any that are joined in that way, and more copies or bands hold more carriers at the same energy.

| Carriers | k | Depth (eV) | Copies | Bands |
| --- | --- | --- | --- | --- |
| holes | (0, 0, 0) | 0.000 | 1 | 1 |
| holes | (0, 0, 0) | 0.042 | 1 | 1 |
| holes | (0, 0, 0.5) | 0.196 | 1 | 1 |
| holes | (0, 0, 0) | 0.234 | 1 | 1 |
| electrons | (0, 0, 0) | 0.000 | 1 | 1 |

The highest valence band is 0.10 eV wide among the calculated points, and the lowest conduction band 0.62 eV.

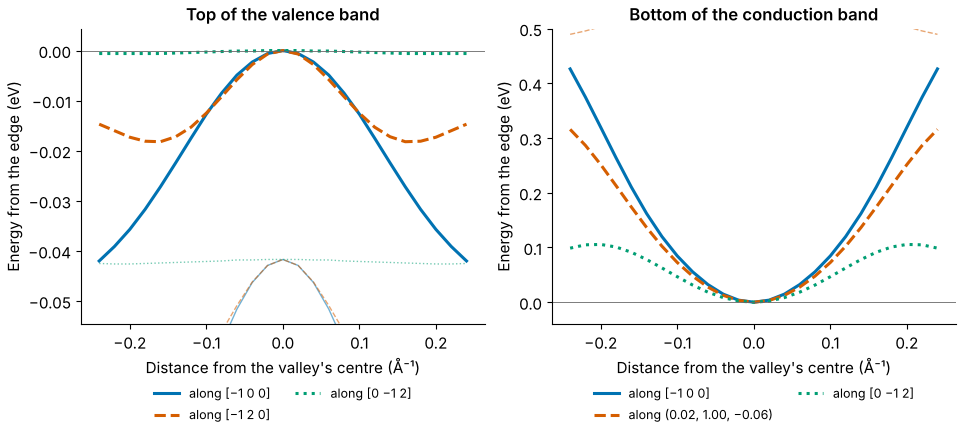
The interpolated bands of CaAlSClO (S3) near each edge, in r²SCAN, along the three principal axes of that side's conductivity. Thick lines are the band at the edge, and thin ones any of the next three that come into view. The two panels have their own scales.

The band at the holes' edge, in eV from that edge, through k = (0, 0, 0):

| Distance (Å⁻¹) | Along [−1 0 0] | Along [−1 2 0] | Along [0 −1 2] |
| --- | --- | --- | --- |
| −0.24 | −0.0420 | −0.0147 | −0.0006 |
| −0.22 | −0.0391 | −0.0160 | −0.0006 |
| −0.20 | −0.0357 | −0.0173 | −0.0006 |
| −0.18 | −0.0317 | −0.0181 | −0.0006 |
| −0.16 | −0.0272 | −0.0182 | −0.0006 |
| −0.14 | −0.0224 | −0.0172 | −0.0005 |
| −0.12 | −0.0175 | −0.0153 | −0.0004 |
| −0.10 | −0.0127 | −0.0125 | −0.0003 |
| −0.08 | −0.0085 | −0.0092 | −0.0002 |
| −0.06 | −0.0049 | −0.0058 | −0.0001 |
| −0.04 | −0.0023 | −0.0028 | −0.0001 |
| −0.02 | −0.0006 | −0.0007 | 0.0000 |
| 0.00 | 0.0000 | 0.0000 | 0.0000 |
| 0.02 | −0.0006 | −0.0007 | 0.0000 |
| 0.04 | −0.0023 | −0.0028 | −0.0001 |
| 0.06 | −0.0049 | −0.0058 | −0.0001 |
| 0.08 | −0.0085 | −0.0092 | −0.0002 |
| 0.10 | −0.0127 | −0.0125 | −0.0003 |
| 0.12 | −0.0175 | −0.0153 | −0.0004 |
| 0.14 | −0.0224 | −0.0172 | −0.0005 |
| 0.16 | −0.0272 | −0.0182 | −0.0006 |
| 0.18 | −0.0317 | −0.0181 | −0.0006 |
| 0.20 | −0.0357 | −0.0173 | −0.0006 |
| 0.22 | −0.0391 | −0.0160 | −0.0006 |
| 0.24 | −0.0420 | −0.0147 | −0.0006 |

Its rise is its mean move away from the gap at ±0.04 Å⁻¹, and a parabola has m/mₑ = 3.81 eV Å² × k² over that rise. These masses are the fitted series' at this one point, and the next section's average over all the warm carriers.

| Along | Rise (meV) | Mass (mₑ) |
| --- | --- | --- |
| [−1 0 0] | 2.30 | 2.7 |
| [−1 2 0] | 2.80 | 2.2 |
| [0 −1 2] | 0.10 | flat |

The band at the electrons' edge, in eV from that edge, through k = (0, 0, 0):

| Distance (Å⁻¹) | Along [−1 0 0] | Along (0.02, 1.00, −0.06) | Along [0 −1 2] |
| --- | --- | --- | --- |
| −0.24 | 0.4264 | 0.3159 | 0.0988 |
| −0.22 | 0.3748 | 0.2866 | 0.1049 |
| −0.20 | 0.3196 | 0.2515 | 0.1056 |
| −0.18 | 0.2639 | 0.2130 | 0.1009 |
| −0.16 | 0.2104 | 0.1739 | 0.0913 |
| −0.14 | 0.1619 | 0.1364 | 0.0780 |
| −0.12 | 0.1199 | 0.1023 | 0.0626 |
| −0.10 | 0.0846 | 0.0726 | 0.0466 |
| −0.08 | 0.0556 | 0.0477 | 0.0314 |
| −0.06 | 0.0323 | 0.0276 | 0.0184 |
| −0.04 | 0.0148 | 0.0126 | 0.0084 |
| −0.02 | 0.0038 | 0.0032 | 0.0021 |
| 0.00 | 0.0000 | 0.0000 | 0.0000 |
| 0.02 | 0.0038 | 0.0032 | 0.0021 |
| 0.04 | 0.0148 | 0.0126 | 0.0084 |
| 0.06 | 0.0323 | 0.0276 | 0.0184 |
| 0.08 | 0.0556 | 0.0477 | 0.0314 |
| 0.10 | 0.0846 | 0.0726 | 0.0466 |
| 0.12 | 0.1199 | 0.1023 | 0.0626 |
| 0.14 | 0.1619 | 0.1364 | 0.0780 |
| 0.16 | 0.2104 | 0.1739 | 0.0913 |
| 0.18 | 0.2639 | 0.2130 | 0.1009 |
| 0.20 | 0.3196 | 0.2515 | 0.1056 |
| 0.22 | 0.3748 | 0.2866 | 0.1049 |
| 0.24 | 0.4264 | 0.3159 | 0.0988 |

Its rises and masses are found in the same way.

| Along | Rise (meV) | Mass (mₑ) |
| --- | --- | --- |
| [−1 0 0] | 14.80 | 0.41 |
| (0.02, 1.00, −0.06) | 12.60 | 0.48 |
| [0 −1 2] | 8.40 | 0.73 |

### Effective masses

The mass that counts for conduction averages over every valley and band that the carriers occupy. With one time τ between collisions, σ = ne²τ/m, so the calculated σ/τ and n give the tensor 1/m without any knowledge of τ.

For holes at 300 K, BoltzTraP2 returned these densities and conductivities, with σ/τ in 10¹⁶ S/(m s):

| Fermi level into the band (eV) | Holes per cm³ | xx | xy | xz | yy | yz | zz |
| --- | --- | --- | --- | --- | --- | --- | --- |
| −0.270 | 1.31×10¹⁶ | 0.0054 | 0.0003 | 0.0000 | 0.0026 | 0.0000 | 0.0000 |
| −0.250 | 2.84×10¹⁶ | 0.0118 | 0.0007 | 0.0000 | 0.0057 | 0.0000 | 0.0000 |
| −0.230 | 6.16×10¹⁶ | 0.0256 | 0.0014 | 0.0000 | 0.0123 | 0.0000 | 0.0000 |
| −0.210 | 1.33×10¹⁷ | 0.0554 | 0.0031 | 0.0000 | 0.0266 | 0.0000 | 0.0001 |
| −0.190 | 2.89×10¹⁷ | 0.1202 | 0.0066 | −0.0001 | 0.0576 | 0.0000 | 0.0001 |
| −0.170 | 6.27×10¹⁷ | 0.2604 | 0.0144 | −0.0002 | 0.1247 | 0.0000 | 0.0003 |
| −0.150 | 1.36×10¹⁸ | 0.5639 | 0.0312 | −0.0004 | 0.2701 | 0.0000 | 0.0007 |
| −0.130 | 2.94×10¹⁸ | 1.2197 | 0.0676 | −0.0008 | 0.5844 | 0.0001 | 0.0014 |
| −0.110 | 6.35×10¹⁸ | 2.6317 | 0.1462 | −0.0017 | 1.2616 | 0.0002 | 0.0030 |
| −0.090 | 1.37×10¹⁹ | 5.6475 | 0.3159 | −0.0035 | 2.7104 | 0.0004 | 0.0065 |
| −0.070 | 2.93×10¹⁹ | 11.9826 | 0.6796 | −0.0075 | 5.7656 | 0.0008 | 0.0138 |
| −0.050 | 6.17×10¹⁹ | 24.8406 | 1.4486 | −0.0156 | 12.0236 | 0.0018 | 0.0284 |

Between those rows, the 1.0×10¹⁷ holes per cm³ of a net doping of 10¹⁷ have this σ/τ, in the same unit:

```
    0.041535     0.002296    -0.000026
    0.002296     0.019902     0.000003
   -0.000026     0.000003     0.000048
```

Dividing by ne²/mₑ = 0.2818, also in that unit, gives 1/m in 1/mₑ:

```
    0.14739     0.00815    -0.00009
    0.00815     0.07063     0.00001
   -0.00009     0.00001     0.00017
```

Its principal masses are 6.7 along [1 0 0], 14 along [−1 2 0] and over 30 along [0 −1 2]. The conductivity mass of grains side by side is their harmonic mean, 13.7 mₑ. The Fermi level lies 0.217 eV from the edge, inside the gap, where one parabolic band of free electrons would hold 5.58×10¹⁵ per cm³. The density-of-states mass is therefore (1.00×10¹⁷/5.58×10¹⁵)^(2/3) = 6.85 mₑ.

With four different tenths of the k-points left out of the fit, though never the two at the edges, the conductivity mass is 13.77, 13.76, 14.00 and 13.94. Its largest change, 0.25 mₑ, is taken as the error from the sampling.

For electrons at 300 K, BoltzTraP2 returned these densities and conductivities, with σ/τ in 10¹⁶ S/(m s):

| Fermi level into the band (eV) | Electrons per cm³ | xx | xy | xz | yy | yz | zz |
| --- | --- | --- | --- | --- | --- | --- | --- |
| −0.180 | 1.03×10¹⁶ | 0.0631 | −0.0002 | −0.0001 | 0.0524 | −0.0014 | 0.0286 |
| −0.160 | 2.24×10¹⁶ | 0.1368 | −0.0004 | −0.0002 | 0.1136 | −0.0030 | 0.0619 |
| −0.140 | 4.86×10¹⁶ | 0.2964 | −0.0008 | −0.0005 | 0.2460 | −0.0066 | 0.1341 |
| −0.120 | 1.05×10¹⁷ | 0.6414 | −0.0018 | −0.0010 | 0.5324 | −0.0142 | 0.2900 |
| −0.100 | 2.27×10¹⁷ | 1.3851 | −0.0038 | −0.0023 | 1.1496 | −0.0308 | 0.6259 |
| −0.080 | 4.88×10¹⁷ | 2.9782 | −0.0082 | −0.0049 | 2.4715 | −0.0661 | 1.3436 |
| −0.060 | 1.04×10¹⁸ | 6.3459 | −0.0176 | −0.0104 | 5.2649 | −0.1406 | 2.8534 |
| −0.040 | 2.18×10¹⁸ | 13.2808 | −0.0370 | −0.0221 | 11.0128 | −0.2931 | 5.9306 |
| −0.020 | 4.43×10¹⁸ | 26.8877 | −0.0758 | −0.0460 | 22.2731 | −0.5893 | 11.8426 |
| 0.000 | 8.56×10¹⁸ | 51.5971 | −0.1486 | −0.0920 | 42.6606 | −1.1154 | 22.1442 |
| +0.020 | 1.54×10¹⁹ | 92.1240 | −0.2738 | −0.1740 | 75.9220 | −1.9433 | 37.8000 |
| +0.040 | 2.57×10¹⁹ | 151.8940 | −0.4709 | −0.3056 | 124.5500 | −3.0769 | 58.0416 |
| +0.060 | 3.97×10¹⁹ | 232.4740 | −0.7589 | −0.4942 | 189.2540 | −4.4322 | 80.0721 |
| +0.080 | 5.78×10¹⁹ | 334.0020 | −1.1517 | −0.7307 | 269.3110 | −5.8621 | 99.9519 |
| +0.100 | 7.97×10¹⁹ | 455.2450 | −1.6457 | −0.9812 | 362.6830 | −7.2006 | 114.1290 |

Between those rows, the 1.0×10¹⁷ electrons per cm³ of a net doping of 10¹⁷ have this σ/τ, in the same unit:

```
    0.6102    -0.0017    -0.0010
   -0.0017     0.5065    -0.0136
   -0.0010    -0.0136     0.2759
```

Dividing by ne²/mₑ = 0.2818, also in that unit, gives 1/m in 1/mₑ:

```
    2.165    -0.006    -0.004
   -0.006     1.797    -0.048
   -0.004    -0.048     0.979
```

Its principal masses are 0.46 along [1 0 0], 0.56 along (0.02, 1.00, −0.06) and 1.0 along [0 −1 2]. The conductivity mass of grains side by side is their harmonic mean, 0.607 mₑ. The Fermi level lies 0.121 eV from the edge, inside the gap, where one parabolic band of free electrons would hold 2.29×10¹⁷ per cm³. The density-of-states mass is therefore (1.00×10¹⁷/2.29×10¹⁷)^(2/3) = 0.575 mₑ.

With four different tenths of the k-points left out of the fit, though never the two at the edges, the conductivity mass is 0.6056, 0.6061, 0.6056 and 0.6067. Its largest change, 0.0015 mₑ, is taken as the error from the sampling. BoltzTraP2's four fits and sums, for both carriers, took 22 s on 4 CPUs (Intel Xeon).

Hotter carriers reach further from the edge, where a band is no longer a parabola and other valleys begin:

| Carriers | T (K) | Lightest | Middle | Heaviest | Conductivity mass | Density-of-states mass |
| --- | --- | --- | --- | --- | --- | --- |
| holes | 300 | 6.75 | 14.3 | over 30 | 13.7 | 6.85 |
| holes | 600 | 10.1 | 18.7 | over 30 | 19.6 | 5.72 |
| holes | 900 | 9.43 | 22.7 | over 30 | 20.0 | 4.86 |
| electrons | 300 | 0.462 | 0.556 | 1.02 | 0.607 | 0.575 |
| electrons | 600 | 0.496 | 0.634 | 1.73 | 0.719 | 0.624 |
| electrons | 900 | 0.554 | 0.775 | 2.80 | 0.869 | 0.661 |

### The undoped crystal

A band holds carriers as N = 2(m kT/2πħ²)^(3/2) levels at its edge would, with m the density-of-states mass above. Heat then excites nᵢ = √(N_c N_v) exp(−E_g/2kT) of each kind. The gap is 3.559 + 2.017 = 5.576 eV, with the correction from the dielectric-dependent hybrid of r²SCAN, and is kept at its value for atoms at rest. Hybrids differ in how much exact exchange they mix in, and so in the gap. In the calculation of this polymorph's optics, HSE06 widens it by 4.130 − 3.500 = 0.630 eV. That would multiply nᵢ at 300 K by exp((2.017 − 0.630) eV/2kT), which is about 4.5×10¹¹, and shows how uncertain nᵢ is.

| T (K) | N_c (per cm³) | N_v (per cm³) | E_g/2kT | nᵢ (per cm³) | Fermi level above the valence top (eV) |
| --- | --- | --- | --- | --- | --- |
| 300 | 1.09×10¹⁹ | 4.50×10²⁰ | 107.85 | 1.01×10⁻²⁷ | 2.836 |
| 600 | 3.49×10¹⁹ | 9.71×10²⁰ | 53.93 | 7.01×10⁻⁴ | 2.874 |
| 900 | 7.00×10¹⁹ | 1.40×10²¹ | 35.95 | 76200 | 2.904 |

### The Hall effect

With one kind of carrier alone, a Hall measurement gives n/r in place of the carriers' density n. With one time between collisions, the factor r is 1 for a single parabolic band, and departs from it where bands are warped or where light and heavy carriers conduct together. The sums were taken on a mesh of 75×45×33. For each carrier, S is the sum of v²(−∂f/∂E) along an axis, in 1/mₑ, and A is that of the slopes times the band's curvature in the plane of two axes, in 1/mₑ². For a field along axis 3, r₃ = A₁₂/(S₁S₂), and likewise for the others. None is given where the carriers would have to move along an axis with a mass over 3, since they would hop. A time that changes with energy would raise r. The fit and these sums took 8 s on 16 CPUs (Intel Xeon @ 2.80GHz).

For electrons, axes 1, 2 and 3 lie along [−1 0 0], (0.02, 1.00, −0.06) and [0 −1 2].

| T (K) | Per cm³ | S₁ | S₂ | S₃ | A₂₃ | A₁₃ | A₁₂ | r₁ | r₂ | r₃ |
| --- | --- | --- | --- | --- | --- | --- | --- | --- | --- | --- |
| 300 | 10¹⁷ | 2.166 | 1.800 | 0.9763 | 1.810 | 2.150 | 3.914 | 1.03 | 1.02 | 1.00 |
| 300 | 10¹⁹ | 2.136 | 1.767 | 0.9059 | 1.657 | 1.971 | 3.789 | 1.03 | 1.02 | 1.00 |
| 300 | 10²⁰ | 2.009 | 1.581 | 0.4272 | 0.7529 | 0.9093 | 3.190 | 1.12 | 1.06 | 1.00 |
| 600 | 10¹⁷ | 2.017 | 1.577 | 0.5770 | 1.038 | 1.247 | 3.248 | 1.14 | 1.07 | 1.02 |
| 600 | 10¹⁹ | 2.004 | 1.557 | 0.5426 | 0.9717 | 1.170 | 3.190 | 1.15 | 1.08 | 1.02 |
| 600 | 10²⁰ | 1.908 | 1.394 | 0.3119 | 0.5435 | 0.6704 | 2.754 | 1.25 | 1.13 | 1.04 |
| 900 | 10¹⁷ | 1.806 | 1.290 | 0.3580 | 0.6278 | 0.7669 | 2.573 | 1.36 | 1.19 | 1.10 |
| 900 | 10¹⁹ | 1.794 | 1.272 | 0.3415 | 0.5967 | 0.7305 | 2.530 | 1.38 | 1.19 | 1.11 |
| 900 | 10²⁰ | 1.683 | 1.116 | 0.2256 | 0.3811 | 0.4783 | 2.164 | 1.52 | 1.26 | 1.15 |

### Limits

A mass's error bar is its largest change when a tenth of the k-points is left out of the fit. That covers the sampling alone, and not the functional or the model. No Boltzmann mobility is given for holes. The holes' conductivity mass is over 3 electron masses, so they would go only about an atomic spacing between collisions, and band transport doesn't describe them. No Boltzmann mobility is given for electrons. It would need the static permittivity and the elastic constants of this cell from DFT. Whether the crystal can be doped is a question for its defects.

## Molecular dynamics of CaAlSClO, polymorph S3

Classical molecular dynamics in a learned interatomic potential, by velocity Verlet with stochastic rescaling of the velocities and of the cell, which sample the constant-temperature, constant-pressure ensemble. It asks whether the structure survives heat, where it melts, and how its atoms move. The nuclei are classical, which overstates the heat capacity and the expansion of light or stiffly bound atoms near room temperature, and understates their motion. The potential has no explicit electrons. The runs last tens of picoseconds in small boxes, so surviving them shows that nothing happens quickly, and says nothing of slow decomposition.

### The box

Relaxed again in the learned potential, the cell has 60 atoms, with a = 7.365, b = 11.388 and c = 16.186 Å, α = 71.1°, β = 85.3° and γ = 77.7°. Its volume is 20.916 Å³ per atom, 0.3% more than in r²SCAN+rVV10. This is the smallest cell with its shortest edges, and all directions below refer to it.

| Atom | Element | x | y | z |
| --- | --- | --- | --- | --- |
| 1 | O | 0.2298 | 0.2743 | 0.0140 |
| 2 | O | 0.2369 | 0.7921 | 0.9772 |
| 3 | O | 0.9124 | 0.7023 | 0.9808 |
| 4 | O | 0.8951 | 0.1837 | 0.0298 |
| 5 | O | 0.5726 | 0.6069 | 0.0191 |
| 6 | O | 0.5638 | 0.1200 | 0.9852 |
| 7 | O | 0.2428 | 0.0417 | 0.9733 |
| 8 | O | 0.2465 | 0.5187 | 0.0167 |
| 9 | O | 0.9043 | 0.9396 | 0.0172 |
| 10 | O | 0.9115 | 0.4579 | 0.9664 |
| 11 | O | 0.5764 | 0.3652 | 0.9876 |
| 12 | O | 0.5762 | 0.8505 | 0.0210 |
| 13 | Al | 0.9958 | 0.8495 | 0.9439 |
| 14 | Al | 0.0438 | 0.0327 | 0.0449 |
| 15 | Al | 0.0504 | 0.5756 | 0.9442 |
| 16 | Al | 0.9913 | 0.3049 | 0.0465 |
| 17 | Al | 0.3315 | 0.1859 | 0.9414 |
| 18 | Al | 0.3709 | 0.3532 | 0.0554 |
| 19 | Al | 0.3835 | 0.9074 | 0.9463 |
| 20 | Al | 0.3291 | 0.6354 | 0.0491 |
| 21 | Al | 0.6646 | 0.5084 | 0.9524 |
| 22 | Al | 0.7157 | 0.6896 | 0.0561 |
| 23 | Al | 0.7083 | 0.2360 | 0.9532 |
| 24 | Al | 0.6631 | 0.9639 | 0.0542 |
| 25 | S | 0.8037 | 0.6303 | 0.1902 |
| 26 | S | 0.9503 | 0.9593 | 0.8077 |
| 27 | S | 0.6584 | 0.9427 | 0.1922 |
| 28 | S | 0.1073 | 0.6483 | 0.8052 |
| 29 | S | 0.1251 | 0.9841 | 0.1787 |
| 30 | S | 0.3474 | 0.3154 | 0.8096 |
| 31 | S | 0.8884 | 0.3480 | 0.1614 |
| 32 | S | 0.4720 | 0.9655 | 0.8115 |
| 33 | S | 0.4172 | 0.2665 | 0.1945 |
| 34 | S | 0.6352 | 0.6032 | 0.8146 |
| 35 | S | 0.2875 | 0.6208 | 0.1852 |
| 36 | S | 0.8726 | 0.2441 | 0.8382 |
| 37 | Cl | 0.2703 | 0.7669 | 0.3707 |
| 38 | Cl | 0.7752 | 0.3768 | 0.3976 |
| 39 | Cl | 0.6234 | 0.0328 | 0.3918 |
| 40 | Cl | 0.9892 | 0.2033 | 0.6007 |
| 41 | Cl | 0.7781 | 0.6794 | 0.4007 |
| 42 | Cl | 0.9860 | 0.9000 | 0.5966 |
| 43 | Cl | 0.2561 | 0.4365 | 0.4002 |
| 44 | Cl | 0.6890 | 0.4518 | 0.6337 |
| 45 | Cl | 0.0683 | 0.1277 | 0.3634 |
| 46 | Cl | 0.5113 | 0.1419 | 0.6005 |
| 47 | Cl | 0.1374 | 0.5481 | 0.6062 |
| 48 | Cl | 0.4910 | 0.8164 | 0.6247 |
| 49 | Ca | 0.7647 | 0.8224 | 0.7404 |
| 50 | Ca | 0.9939 | 0.7656 | 0.2557 |
| 51 | Ca | 0.9594 | 0.4585 | 0.5070 |
| 52 | Ca | 0.8024 | 0.1213 | 0.4914 |
| 53 | Ca | 0.2328 | 0.9816 | 0.6831 |
| 54 | Ca | 0.7948 | 0.1259 | 0.2347 |
| 55 | Ca | 0.6543 | 0.1810 | 0.7398 |
| 56 | Ca | 0.3591 | 0.0068 | 0.2904 |
| 57 | Ca | 0.4014 | 0.5782 | 0.7050 |
| 58 | Ca | 0.1100 | 0.4052 | 0.2593 |
| 59 | Ca | 0.9673 | 0.4635 | 0.7639 |
| 60 | Ca | 0.5273 | 0.5973 | 0.3163 |

It was repeated 2×2×1 times, which gives 240 atoms and a box 14.4 Å wide at its narrowest. The time step was 2 fs, set by the lightest atom.

### Heating until it flows

Three independent runs began at 100 K and were heated at 20 K/ps at zero pressure, with the cell free to change size and shape. The first run's table has every element. Each row is a mean over 2 ps. An element's order is the projection of its 20 strongest Bragg amplitudes on those of the crystal at rest, Re Σ F(hkl) F₀(hkl)* / Σ |F₀(hkl)|². Vibration lowers it gently, and melting takes it to 0. Its move is the mean squared shift, in Å², of its atoms' mean positions since two rows before. The order counts as lost from where its mean over the atoms stays under 0.25, which sliding layers or turning groups can bring about too. The box flows from where every element's move stays over 1.5 Å².

| T (K) | Enthalpy (meV/atom) | V (Å³/atom) | O order | Al order | S order | Cl order | Ca order | Mean order | O move | Al move | S move | Cl move | Ca move |
| --- | --- | --- | --- | --- | --- | --- | --- | --- | --- | --- | --- | --- | --- |
| 120 | 0.0 | 21.047 | 1.00 | 1.00 | 0.99 | 0.98 | 0.98 | 0.99 | 0.00 | 0.00 | 0.00 | 0.00 | 0.00 |
| 160 | 12.0 | 20.967 | 0.99 | 0.99 | 0.99 | 0.97 | 0.98 | 0.99 | 0.00 | 0.00 | 0.00 | 0.00 | 0.00 |
| 200 | 22.1 | 20.957 | 0.99 | 0.99 | 0.99 | 0.94 | 0.97 | 0.98 | 0.00 | 0.00 | 0.00 | 0.01 | 0.00 |
| 240 | 31.0 | 20.960 | 0.99 | 0.99 | 0.99 | 0.94 | 0.97 | 0.98 | 0.00 | 0.00 | 0.00 | 0.01 | 0.00 |
| 280 | 40.6 | 21.012 | 0.99 | 0.99 | 0.98 | 0.94 | 0.96 | 0.97 | 0.00 | 0.00 | 0.00 | 0.01 | 0.00 |
| 320 | 53.2 | 20.970 | 0.99 | 0.99 | 0.97 | 0.89 | 0.94 | 0.96 | 0.00 | 0.00 | 0.01 | 0.02 | 0.01 |
| 360 | 65.5 | 21.160 | 0.98 | 0.99 | 0.97 | 0.91 | 0.95 | 0.96 | 0.00 | 0.00 | 0.00 | 0.01 | 0.01 |
| 400 | 71.4 | 21.131 | 0.98 | 0.98 | 0.97 | 0.90 | 0.95 | 0.96 | 0.00 | 0.00 | 0.00 | 0.01 | 0.00 |
| 440 | 82.4 | 21.256 | 0.98 | 0.99 | 0.97 | 0.89 | 0.94 | 0.95 | 0.00 | 0.00 | 0.00 | 0.01 | 0.00 |
| 480 | 98.1 | 21.406 | 0.98 | 0.98 | 0.96 | 0.89 | 0.93 | 0.95 | 0.00 | 0.00 | 0.00 | 0.01 | 0.01 |
| 520 | 105.7 | 21.174 | 0.98 | 0.97 | 0.96 | 0.88 | 0.93 | 0.94 | 0.00 | 0.00 | 0.01 | 0.01 | 0.01 |
| 560 | 121.8 | 21.398 | 0.98 | 0.97 | 0.95 | 0.86 | 0.90 | 0.93 | 0.01 | 0.00 | 0.04 | 0.06 | 0.03 |
| 600 | 135.7 | 21.456 | 0.97 | 0.97 | 0.95 | 0.88 | 0.91 | 0.94 | 0.00 | 0.00 | 0.01 | 0.02 | 0.01 |
| 640 | 132.7 | 21.253 | 0.97 | 0.97 | 0.95 | 0.86 | 0.92 | 0.93 | 0.01 | 0.00 | 0.03 | 0.05 | 0.03 |
| 680 | 151.8 | 21.513 | 0.97 | 0.97 | 0.94 | 0.84 | 0.89 | 0.92 | 0.00 | 0.00 | 0.00 | 0.02 | 0.01 |
| 720 | 161.1 | 21.446 | 0.97 | 0.96 | 0.93 | 0.81 | 0.88 | 0.91 | 0.00 | 0.00 | 0.01 | 0.02 | 0.01 |
| 760 | 169.6 | 21.326 | 0.96 | 0.96 | 0.93 | 0.83 | 0.89 | 0.92 | 0.00 | 0.00 | 0.01 | 0.02 | 0.01 |
| 800 | 182.4 | 21.592 | 0.97 | 0.97 | 0.92 | 0.83 | 0.87 | 0.91 | 0.00 | 0.00 | 0.01 | 0.06 | 0.02 |
| 840 | 189.8 | 21.618 | 0.96 | 0.96 | 0.93 | 0.81 | 0.87 | 0.91 | 0.00 | 0.00 | 0.01 | 0.02 | 0.01 |
| 880 | 204.4 | 21.621 | 0.97 | 0.97 | 0.93 | 0.81 | 0.87 | 0.91 | 0.00 | 0.00 | 0.02 | 0.05 | 0.02 |
| 920 | 211.2 | 21.589 | 0.97 | 0.97 | 0.92 | 0.79 | 0.86 | 0.90 | 0.00 | 0.00 | 0.01 | 0.03 | 0.02 |
| 960 | 225.4 | 21.632 | 0.97 | 0.96 | 0.93 | 0.79 | 0.85 | 0.90 | 0.00 | 0.00 | 0.03 | 0.04 | 0.04 |
| 1000 | 247.5 | 21.761 | 0.96 | 0.96 | 0.92 | 0.80 | 0.86 | 0.90 | 0.01 | 0.00 | 0.05 | 0.06 | 0.03 |
| 1040 | 246.6 | 21.687 | 0.96 | 0.96 | 0.92 | 0.77 | 0.85 | 0.89 | 0.00 | 0.00 | 0.03 | 0.04 | 0.04 |
| 1080 | 262.4 | 21.422 | 0.95 | 0.95 | 0.92 | 0.73 | 0.79 | 0.87 | 0.01 | 0.01 | 0.04 | 0.12 | 0.23 |
| 1120 | 271.5 | 21.730 | 0.95 | 0.95 | 0.91 | 0.68 | 0.72 | 0.84 | 0.01 | 0.01 | 0.05 | 0.28 | 0.46 |
| 1160 | 294.5 | 22.154 | 0.96 | 0.94 | 0.87 | 0.57 | 0.64 | 0.80 | 0.01 | 0.01 | 0.06 | 0.63 | 0.55 |
| 1200 | 306.8 | 22.007 | 0.96 | 0.95 | 0.91 | 0.48 | 0.63 | 0.79 | 0.02 | 0.01 | 0.12 | 1.37 | 1.05 |
| 1240 | 308.8 | 21.699 | 0.95 | 0.94 | 0.91 | 0.39 | 0.56 | 0.75 | 0.01 | 0.01 | 0.09 | 1.50 | 1.00 |
| 1280 | 334.3 | 22.160 | 0.95 | 0.94 | 0.88 | 0.31 | 0.41 | 0.70 | 0.03 | 0.02 | 0.15 | 2.29 | 1.83 |
| 1320 | 352.9 | 22.083 | 0.94 | 0.91 | 0.84 | 0.20 | 0.38 | 0.65 | 0.02 | 0.03 | 0.10 | 4.64 | 3.05 |
| 1360 | 357.8 | 22.093 | 0.93 | 0.92 | 0.85 | 0.11 | 0.36 | 0.63 | 0.02 | 0.02 | 0.09 | 7.86 | 2.55 |
| 1400 | 377.2 | 22.132 | 0.94 | 0.92 | 0.84 | 0.19 | 0.36 | 0.65 | 0.03 | 0.04 | 0.11 | 4.34 | 1.64 |
| 1440 | 383.7 | 22.125 | 0.93 | 0.90 | 0.82 | 0.23 | 0.32 | 0.64 | 0.03 | 0.05 | 0.16 | 2.89 | 1.31 |
| 1480 | 393.4 | 22.255 | 0.94 | 0.92 | 0.84 | 0.25 | 0.37 | 0.66 | 0.02 | 0.03 | 0.10 | 6.37 | 2.09 |
| 1520 | 409.5 | 22.296 | 0.93 | 0.90 | 0.84 | 0.27 | 0.37 | 0.66 | 0.06 | 0.08 | 0.16 | 6.08 | 1.27 |
| 1560 | 414.5 | 22.020 | 0.92 | 0.91 | 0.80 | 0.26 | 0.32 | 0.64 | 0.01 | 0.02 | 0.10 | 4.71 | 2.25 |
| 1600 | 429.2 | 22.417 | 0.92 | 0.91 | 0.81 | 0.17 | 0.30 | 0.62 | 0.05 | 0.05 | 0.14 | 6.22 | 2.26 |
| 1640 | 454.2 | 22.618 | 0.93 | 0.90 | 0.81 | 0.22 | 0.25 | 0.62 | 0.01 | 0.01 | 0.07 | 9.73 | 2.65 |
| 1680 | 446.6 | 22.899 | 0.93 | 0.90 | 0.76 | 0.22 | 0.20 | 0.60 | 0.02 | 0.02 | 0.14 | 9.62 | 3.10 |
| 1720 | 470.7 | 22.727 | 0.92 | 0.89 | 0.73 | 0.25 | 0.23 | 0.61 | 0.01 | 0.01 | 0.10 | 14.44 | 5.19 |
| 1760 | 498.3 | 22.700 | 0.91 | 0.89 | 0.75 | 0.13 | 0.24 | 0.59 | 0.01 | 0.01 | 0.11 | 9.84 | 4.52 |
| 1800 | 486.8 | 22.987 | 0.93 | 0.90 | 0.77 | 0.21 | 0.25 | 0.61 | 0.02 | 0.02 | 0.12 | 8.39 | 4.77 |
| 1840 | 506.9 | 23.219 | 0.89 | 0.85 | 0.69 | 0.20 | 0.19 | 0.56 | 0.05 | 0.10 | 0.16 | 12.95 | 3.95 |
| 1880 | 529.4 | 23.152 | 0.87 | 0.81 | 0.63 | 0.21 | 0.18 | 0.54 | 0.04 | 0.25 | 0.19 | 14.74 | 3.20 |
| 1920 | 554.8 | 23.063 | 0.88 | 0.80 | 0.60 | 0.19 | 0.14 | 0.52 | 0.04 | 0.22 | 0.18 | 12.78 | 6.03 |
| 1960 | 571.5 | 23.102 | 0.82 | 0.69 | 0.52 | 0.19 | 0.13 | 0.47 | 0.17 | 0.51 | 0.58 | 16.13 | 4.05 |
| 2000 | 597.5 | 23.440 | 0.72 | 0.59 | 0.44 | 0.13 | 0.12 | 0.40 | 0.22 | 0.65 | 0.73 | 18.31 | 4.73 |
| 2040 | 606.9 | 23.077 | 0.71 | 0.51 | 0.38 | 0.08 | 0.07 | 0.35 | 0.23 | 1.17 | 1.13 | 19.14 | 9.17 |
| 2080 | 602.9 | 23.590 | 0.72 | 0.50 | 0.40 | 0.07 | 0.07 | 0.35 | 0.23 | 1.40 | 1.40 | 17.36 | 8.04 |
| 2120 | 623.9 | 23.414 | 0.64 | 0.42 | 0.27 | 0.10 | 0.04 | 0.29 | 0.49 | 1.14 | 2.01 | 14.36 | 6.65 |
| 2160 | 660.0 | 23.636 | 0.49 | 0.31 | 0.22 | 0.08 | 0.03 | 0.23 | 0.57 | 1.72 | 2.71 | 14.93 | 8.91 |
| 2200 | 707.8 | 23.969 | 0.21 | 0.19 | 0.19 | 0.04 | 0.02 | 0.13 | 1.85 | 2.22 | 2.46 | 18.16 | 13.10 |
| 2240 | 747.3 | 24.732 | 0.16 | 0.11 | 0.07 | 0.08 | 0.01 | 0.09 | 3.16 | 3.57 | 5.00 | 26.99 | 15.35 |
| 2280 | 761.4 | 25.676 | 0.10 | 0.09 | 0.02 | 0.07 | 0.01 | 0.06 | 3.96 | 4.55 | 6.95 | 22.02 | 14.79 |
| 2320 | 786.0 | 25.977 | 0.06 | 0.05 | -0.02 | 0.04 | 0.02 | 0.03 | 4.30 | 4.59 | 6.61 | 21.10 | 18.21 |
| 2360 | 814.9 | 25.902 | 0.07 | 0.05 | 0.00 | 0.05 | 0.00 | 0.03 | 5.62 | 5.50 | 7.47 | 24.68 | 17.73 |

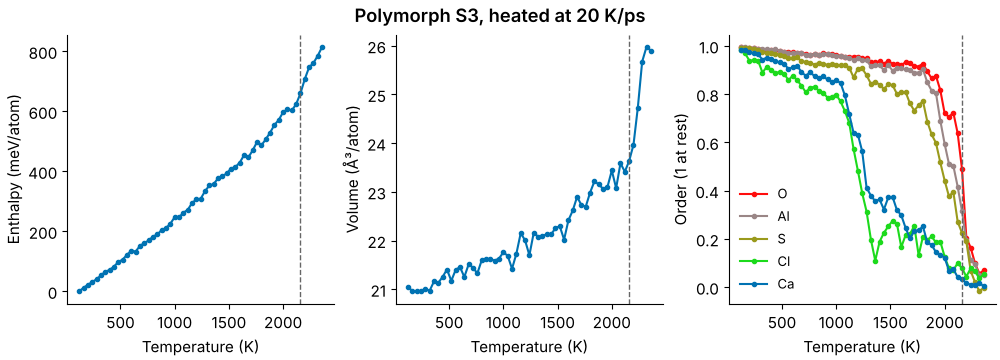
The enthalpy (from the first point), volume and each element's order as polymorph S3 is heated at 20 K/ps in the learned potential. The dashed line, at 2160 K, is where the order's mean over the atoms falls under 0.25 for good.

Heated at 20 K/ps, the crystal lost its order at about 2160 K, and all its atoms flowed from about 2200 K. A perfect crystal with no surface superheats at this rate, so it would melt below where it flowed.

Another run, with the order's mean over the atoms, and the least move among the elements:

| T (K) | Enthalpy (meV/atom) | V (Å³/atom) | Mean order | Move |
| --- | --- | --- | --- | --- |
| 120 | 0.0 | 21.021 | 0.99 | 0.00 |
| 160 | 9.4 | 20.942 | 0.98 | 0.00 |
| 200 | 19.8 | 21.067 | 0.98 | 0.00 |
| 240 | 32.3 | 21.126 | 0.97 | 0.00 |
| 280 | 39.5 | 21.157 | 0.97 | 0.00 |
| 320 | 51.5 | 21.228 | 0.96 | 0.00 |
| 360 | 63.6 | 21.091 | 0.95 | 0.00 |
| 400 | 73.2 | 21.387 | 0.95 | 0.00 |
| 440 | 86.2 | 21.272 | 0.95 | 0.00 |
| 480 | 93.3 | 21.084 | 0.94 | 0.00 |
| 520 | 105.6 | 21.308 | 0.95 | 0.00 |
| 560 | 114.0 | 21.380 | 0.94 | 0.00 |
| 600 | 128.5 | 21.343 | 0.93 | 0.00 |
| 640 | 140.4 | 21.346 | 0.93 | 0.00 |
| 680 | 147.3 | 21.410 | 0.92 | 0.00 |
| 720 | 163.1 | 21.533 | 0.92 | 0.00 |
| 760 | 172.9 | 21.633 | 0.91 | 0.00 |
| 800 | 190.2 | 21.576 | 0.90 | 0.00 |
| 840 | 204.1 | 21.742 | 0.90 | 0.00 |
| 880 | 207.6 | 21.705 | 0.91 | 0.00 |
| 920 | 218.0 | 21.631 | 0.90 | 0.00 |
| 960 | 225.0 | 21.885 | 0.87 | 0.00 |
| 1000 | 243.7 | 21.810 | 0.89 | 0.00 |
| 1040 | 264.2 | 22.052 | 0.88 | 0.00 |
| 1080 | 251.6 | 21.730 | 0.87 | 0.00 |
| 1120 | 267.6 | 21.845 | 0.87 | 0.00 |
| 1160 | 280.7 | 21.894 | 0.88 | 0.00 |
| 1200 | 292.2 | 21.904 | 0.85 | 0.00 |
| 1240 | 309.0 | 22.285 | 0.82 | 0.01 |
| 1280 | 321.2 | 22.206 | 0.82 | 0.01 |
| 1320 | 343.0 | 22.032 | 0.83 | 0.01 |
| 1360 | 348.6 | 22.009 | 0.78 | 0.01 |
| 1400 | 377.3 | 22.476 | 0.73 | 0.02 |
| 1440 | 390.8 | 22.646 | 0.70 | 0.02 |
| 1480 | 397.6 | 22.329 | 0.67 | 0.02 |
| 1520 | 420.8 | 22.338 | 0.67 | 0.02 |
| 1560 | 415.6 | 22.485 | 0.64 | 0.01 |
| 1600 | 441.2 | 22.711 | 0.65 | 0.02 |
| 1640 | 452.3 | 22.564 | 0.60 | 0.05 |
| 1680 | 463.5 | 22.788 | 0.57 | 0.10 |
| 1720 | 484.1 | 22.549 | 0.55 | 0.12 |
| 1760 | 524.7 | 23.444 | 0.49 | 0.19 |
| 1800 | 542.5 | 23.499 | 0.45 | 0.33 |
| 1840 | 527.0 | 23.327 | 0.44 | 0.18 |
| 1880 | 561.5 | 23.422 | 0.39 | 0.50 |
| 1920 | 598.3 | 23.702 | 0.36 | 0.50 |
| 1960 | 580.9 | 23.477 | 0.43 | 0.41 |
| 2000 | 576.9 | 23.935 | 0.41 | 0.24 |
| 2040 | 617.0 | 23.806 | 0.29 | 0.70 |
| 2080 | 674.2 | 24.363 | 0.17 | 1.61 |
| 2120 | 670.4 | 25.188 | 0.10 | 1.75 |
| 2160 | 723.4 | 24.885 | 0.05 | 1.86 |
| 2200 | 725.7 | 25.173 | 0.04 | 2.58 |
| 2240 | 734.6 | 25.086 | 0.04 | 3.02 |
| 2280 | 753.0 | 25.302 | 0.04 | 2.33 |

Another run, with the order's mean over the atoms, and the least move among the elements:

| T (K) | Enthalpy (meV/atom) | V (Å³/atom) | Mean order | Move |
| --- | --- | --- | --- | --- |
| 120 | 0.0 | 20.960 | 0.99 | 0.00 |
| 160 | 8.8 | 20.972 | 0.98 | 0.00 |
| 200 | 20.4 | 21.026 | 0.98 | 0.00 |
| 240 | 30.2 | 21.147 | 0.98 | 0.00 |
| 280 | 43.8 | 21.134 | 0.97 | 0.00 |
| 320 | 52.1 | 21.120 | 0.96 | 0.00 |
| 360 | 64.3 | 21.189 | 0.96 | 0.00 |
| 400 | 72.8 | 21.193 | 0.96 | 0.00 |
| 440 | 86.4 | 21.236 | 0.96 | 0.00 |
| 480 | 92.0 | 21.312 | 0.96 | 0.00 |
| 520 | 103.2 | 21.399 | 0.95 | 0.00 |
| 560 | 114.9 | 21.472 | 0.94 | 0.00 |
| 600 | 127.7 | 21.568 | 0.95 | 0.00 |
| 640 | 144.5 | 21.393 | 0.93 | 0.00 |
| 680 | 143.6 | 21.405 | 0.92 | 0.00 |
| 720 | 157.5 | 21.525 | 0.93 | 0.00 |
| 760 | 171.2 | 21.535 | 0.92 | 0.00 |
| 800 | 180.8 | 21.378 | 0.91 | 0.00 |
| 840 | 196.5 | 21.616 | 0.91 | 0.00 |
| 880 | 196.1 | 21.567 | 0.92 | 0.00 |
| 920 | 213.0 | 21.706 | 0.91 | 0.00 |
| 960 | 234.1 | 21.744 | 0.91 | 0.00 |
| 1000 | 235.2 | 21.569 | 0.89 | 0.00 |
| 1040 | 258.3 | 21.898 | 0.86 | 0.01 |
| 1080 | 254.4 | 21.798 | 0.86 | 0.00 |
| 1120 | 278.8 | 21.895 | 0.86 | 0.00 |
| 1160 | 285.8 | 22.033 | 0.87 | 0.00 |
| 1200 | 301.7 | 21.826 | 0.85 | 0.00 |
| 1240 | 315.2 | 21.976 | 0.85 | 0.00 |
| 1280 | 313.5 | 21.873 | 0.85 | 0.01 |
| 1320 | 342.0 | 22.220 | 0.80 | 0.01 |
| 1360 | 361.1 | 22.104 | 0.72 | 0.01 |
| 1400 | 366.8 | 22.230 | 0.69 | 0.02 |
| 1440 | 382.7 | 22.586 | 0.68 | 0.03 |
| 1480 | 399.6 | 22.425 | 0.66 | 0.04 |
| 1520 | 398.3 | 22.415 | 0.65 | 0.03 |
| 1560 | 424.5 | 22.393 | 0.64 | 0.04 |
| 1600 | 429.9 | 22.340 | 0.62 | 0.06 |
| 1640 | 447.2 | 22.613 | 0.59 | 0.04 |
| 1680 | 454.2 | 22.158 | 0.61 | 0.06 |
| 1720 | 485.4 | 22.748 | 0.59 | 0.06 |
| 1760 | 495.7 | 23.036 | 0.61 | 0.07 |
| 1800 | 515.2 | 23.193 | 0.58 | 0.05 |
| 1840 | 538.9 | 23.234 | 0.56 | 0.06 |
| 1880 | 517.8 | 23.135 | 0.56 | 0.02 |
| 1920 | 533.7 | 22.721 | 0.56 | 0.05 |
| 1960 | 556.3 | 23.017 | 0.56 | 0.06 |
| 2000 | 574.6 | 23.188 | 0.55 | 0.04 |
| 2040 | 572.5 | 23.603 | 0.54 | 0.05 |
| 2080 | 612.3 | 23.707 | 0.53 | 0.16 |
| 2120 | 626.5 | 23.527 | 0.50 | 0.18 |
| 2160 | 627.9 | 23.065 | 0.41 | 0.22 |
| 2200 | 663.6 | 23.490 | 0.34 | 0.33 |
| 2240 | 721.4 | 24.688 | 0.27 | 0.75 |
| 2280 | 718.2 | 24.565 | 0.17 | 2.61 |
| 2320 | 778.8 | 25.500 | 0.14 | 2.92 |
| 2360 | 794.3 | 25.365 | 0.06 | 3.89 |
| 2400 | 784.5 | 25.017 | 0.06 | 4.87 |
| 2440 | 804.6 | 25.668 | 0.05 | 5.17 |
| 2480 | 809.4 | 25.336 | 0.06 | 3.10 |

Read in the same way, the runs give:

| Run | Order lost (K) | Flows (K) |
| --- | --- | --- |
| 1 | 2160 | 2200 |
| 2 | 2080 | 2080 |
| 3 | 2280 | 2280 |

Over 3 independent heating runs the order was lost at 2173 ± 58 K. That error is the runs' scatter, and leaves out the potential's own. It is the standard error of the mean, or half the step between rows if that is larger.

### The crystal beside its own melt

A second copy of the box was melted, and cooled to 1520 K. That melt and the crystal were each followed there for 8 ps at zero pressure. The enthalpy is from the crystal at rest. Errors are from five blocks, and are doubled, since blocks so short are correlated.

|  | Enthalpy (meV/atom) | V (Å³/atom) |
| --- | --- | --- |
| Crystal | 442.8 ± 5.7 | 22.431 ± 0.131 |
| Melt | 532.1 ± 5.6 | 22.898 ± 0.381 |

So the heat of melting at that temperature is 532.1 − 442.8 = 89 ± 8 meV per atom, and the volume changes by 22.898/22.431 − 1 = 2%. A melt that is thick at that temperature may not have had time to settle, which those errors leave out.

A surface takes away the barrier to melting, so such a melt was stacked on a slab of the crystal 31.4 Å thick, cut across the c axis where that leaves the least dipole. That gave 720 atoms, 48.5 Å long, with two interfaces of 340 Å². Copies settled for 4 ps at each temperature and then ran for 40 ps at zero pressure. Melting takes up heat and freezing gives it out, so the enthalpy shows which side grows. The table has it in meV per atom, from the mean of each run's first three values.

| Time (ps) | 1230 K | 1390 K | 1540 K | 1690 K | 1850 K | 2000 K |
| --- | --- | --- | --- | --- | --- | --- |
| 1 | 3.6 | 2.7 | 0.1 | 9.2 | -10.4 | -6.2 |
| 3 | -2.5 | -5.0 | -1.8 | -5.2 | -4.1 | 8.2 |
| 5 | -1.2 | 2.3 | 1.7 | -4.1 | 14.5 | -1.9 |
| 7 | 2.3 | 0.1 | 3.4 | -8.7 | 9.3 | 16.4 |
| 9 | 2.5 | -4.5 | 7.7 | 0.6 | 13.9 | 14.4 |
| 11 | -1.9 | 2.9 | 4.9 | -5.8 | 15.0 | 1.9 |
| 13 | -5.4 | 0.9 | 7.3 | -15.3 | 20.6 | 18.8 |
| 15 | -12.4 | 3.8 | -2.3 | -16.1 | 15.8 | 40.1 |
| 17 | -6.3 | 3.7 | -3.6 | -4.7 | 23.0 | 40.3 |
| 19 | -11.7 | 0.8 | -3.8 | 0.9 | 19.8 | 49.5 |
| 21 | -10.0 | -2.8 | -4.8 | -0.5 | 16.8 | 24.4 |
| 23 | -4.8 | -15.1 | -3.3 | 5.5 | 27.7 | 33.8 |
| 25 | -12.3 | -5.6 | 0.8 | 9.8 | 24.8 | 50.2 |
| 27 | -7.1 | -11.2 | 1.2 | -5.2 | 27.2 | 25.5 |
| 29 | -6.8 | -19.5 | -0.3 | 7.8 | 38.4 | 22.3 |
| 31 | -5.9 | -12.6 | 8.0 | -1.6 | 31.4 | 45.2 |
| 33 | -5.7 | -2.7 | -5.6 | 1.4 | 18.1 | 45.1 |
| 35 | -2.0 | -0.8 | -9.0 | -6.0 | 42.5 | 46.5 |
| 37 | 2.0 | -2.0 | -5.3 | -1.6 | 28.1 | 42.1 |
| 39 | -4.9 | -4.1 | -1.1 | -10.8 | 18.9 | 46.4 |

The mean of the last three values, over the heat of melting of 89 meV per atom, is the run's rise, which is about the share of the box that melted between those times. It misses what melted sooner, so it can be small in a hot run whose slab has gone. Its error is from the scatter between successive values, taken 1.6 times since they are correlated. The table also gives the share of each element's atoms in the slab that ended within 1.5 Å of where they began, and the share of the melt's atoms within 0.7 Å of the crystal's lattice, carried on beyond its faces, at the start and at the end. A run melts if its rise is over 6% and over twice its error. If instead no element kept 30% of its places, its slab counts as gone, by melting while it settled, provided that a colder run melted. Otherwise it has only left its places, as sliding would do too. It grows if half the melt ends on the lattice, or if the enthalpy fell by 6% and the share on the lattice rose by 10 points, since a cold melt also gives out heat by relaxing.

| T (K) | Rise (%) | O kept (%) | Al kept (%) | S kept (%) | Cl kept (%) | Ca kept (%) | Melt on the lattice (%) | Verdict |
| --- | --- | --- | --- | --- | --- | --- | --- | --- |
| 1230 | -2 ± 5 | 65 | 60 | 69 | 6 | 31 | 0 to 0 | steady |
| 1390 | -3 ± 6 | 0 | 0 | 0 | 7 | 4 | 1 to 1 | left its places |
| 1540 | -6 ± 5 | 0 | 0 | 0 | 1 | 2 | 1 to 3 | left its places |
| 1690 | -7 ± 9 | 5 | 9 | 20 | 0 | 4 | 0 to 1 | left its places |
| 1850 | 33 ± 10 | 2 | 2 | 4 | 0 | 1 | 2 to 1 | melts |
| 2000 | 50 ± 14 | 12 | 7 | 3 | 0 | 3 | 1 to 0 | melts |

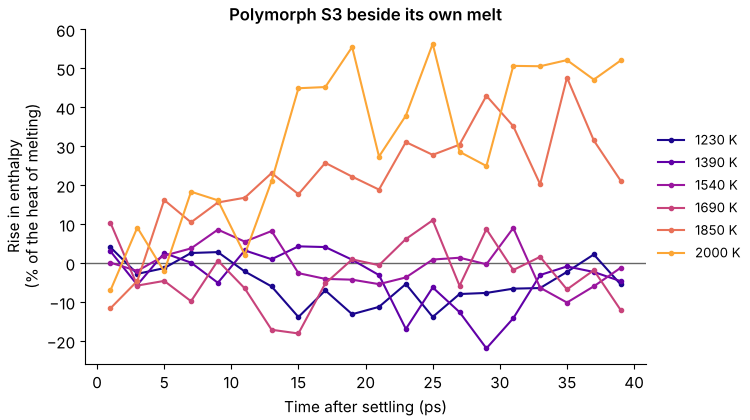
The enthalpy of a box of polymorph S3 and its melt against time, at 6 temperatures, from each run's start and as a share of the heat of melting. A rising line is melting, and a falling one is growth or a relaxing melt. A level line is a slab that neither melts nor grows, or one that has already gone.

Beside its own melt it melted from 1850 K, and at 1690 K did not clearly melt in 40 ps. It was never seen to grow, so the melting point may be well below 1850 K, and below runs in which the slab stood. A complex crystal grows far more slowly than it melts, and a slab this thin can melt a little below the bulk. This is melting to a liquid of the same composition, and a real sample may first split into other compounds, which takes longer than any of these runs.

### Runs at fixed temperatures

Independent runs began from the crystal at rest. Each settled for 10 ps and was measured for 20 ps at zero pressure, and then ran for 20 ps in its mean cell with a weak thermostat, so that the vibrations are undisturbed. The temperatures were chosen from the runs above. The enthalpy is measured from the crystal at rest, and errors are from five blocks.

| T set (K) | T found (K) | Enthalpy (meV/atom) | V (Å³/atom) | a (Å) | b (Å) | c (Å) | α (°) | β (°) | γ (°) |
| --- | --- | --- | --- | --- | --- | --- | --- | --- | --- |
| 300 | 297 | 77.9 ± 0.4 | 21.104 ± 0.028 | 7.401 ± 0.005 | 11.407 ± 0.008 | 16.257 ± 0.019 | 70.91 ± 0.14 | 85.93 ± 0.07 | 77.51 ± 0.04 |
| 550 | 550 | 145.8 ± 1.4 | 21.376 ± 0.018 | 7.440 ± 0.006 | 11.429 ± 0.006 | 16.360 ± 0.047 | 70.89 ± 0.21 | 85.58 ± 0.27 | 77.43 ± 0.15 |
| 800 | 792 | 213.6 ± 2.2 | 21.595 ± 0.045 | 7.426 ± 0.006 | 11.491 ± 0.008 | 16.387 ± 0.028 | 71.79 ± 0.50 | 85.13 ± 0.27 | 77.43 ± 0.21 |
| 1025 | 1025 | 283.6 ± 2.1 | 21.915 ± 0.041 | 7.482 ± 0.009 | 11.518 ± 0.017 | 16.125 ± 0.088 | 76.31 ± 0.90 | 86.44 ± 0.34 | 77.06 ± 0.09 |
| 1275 | 1258 | 361.7 ± 5.4 | 22.142 ± 0.038 | 7.519 ± 0.016 | 11.530 ± 0.022 | 16.286 ± 0.089 | 75.39 ± 0.91 | 85.18 ± 0.52 | 76.91 ± 0.28 |

A run that is still changing shows a drift. These are successive tenths of each measured stretch, as the enthalpy in meV per atom and V in Å³ per atom.

| Tenth | 300 K | 550 K | 800 K | 1025 K | 1275 K |
| --- | --- | --- | --- | --- | --- |
| 1 | 80.3, 21.087 | 146.4, 21.484 | 217.9, 21.698 | 279.5, 22.033 | 370.5, 22.240 |
| 2 | 76.7, 21.166 | 144.5, 21.336 | 215.5, 21.636 | 283.0, 22.046 | 355.6, 21.959 |
| 3 | 75.5, 20.946 | 146.7, 21.421 | 217.8, 21.638 | 287.7, 22.007 | 352.5, 22.016 |
| 4 | 77.8, 21.044 | 145.9, 21.423 | 216.7, 21.729 | 274.0, 21.916 | 352.9, 22.014 |
| 5 | 78.3, 21.169 | 147.1, 21.331 | 211.7, 21.737 | 278.0, 21.603 | 369.3, 22.142 |
| 6 | 77.3, 21.121 | 154.1, 21.321 | 223.5, 21.549 | 279.9, 21.998 | 364.4, 22.200 |
| 7 | 78.1, 21.175 | 144.3, 21.356 | 214.3, 21.524 | 285.4, 21.917 | 386.7, 22.177 |
| 8 | 79.7, 21.116 | 144.9, 21.348 | 204.1, 21.376 | 294.1, 21.905 | 369.5, 22.227 |
| 9 | 77.7, 21.099 | 141.6, 21.341 | 206.7, 21.441 | 290.7, 21.912 | 351.1, 22.173 |
| 10 | 77.2, 21.117 | 142.5, 21.404 | 208.3, 21.623 | 283.4, 21.811 | 344.0, 22.274 |

Straight lines were put through the runs at 300, 550 and 800 K. They take the two coldest runs, and further ones for as long as the framework stands, no element diffuses and the relaxed frame stays within 3 meV per atom of the coldest's (below). A line's slope is Σ (T − T̄) y / Σ (T − T̄)², where T is the temperature found and Σ (T − T̄)² = 122533 K². With y = ln V, the volume's expansion is 5.699/122533 = 47 ± 5 × 10⁻⁶/K. The same for a, b and c gives 7 ± 8, 15 ± 4 and 16 ± 5 × 10⁻⁶/K. With y the enthalpy in meV, the heat capacity is 33608/122533 = 0.2743 meV/K per atom, or 3.18 ± 0.05 k. The errors are from the blocks' errors, or from the points' scatter about the line where that is larger. These are means over that range with classical nuclei, and a classical harmonic crystal has exactly 3 k.

### Whether it survives

The last frame of each run was relaxed at 0 K, cell and all. A crystal that only vibrated returns to its starting energy, one that gathered defects ends above it, and an end below it is a lower structure or distortion that this box can hold. The framework counts as standing if the order's mean over the atoms is over 0.2 and some element's is over 0.3.

| T (K) | O order | Al order | S order | Cl order | Ca order | Mean order | Relaxed energy (meV/atom) | Relaxed V (Å³/atom) | Atoms off their sites |
| --- | --- | --- | --- | --- | --- | --- | --- | --- | --- |
| 300 | 0.99 | 0.99 | 0.98 | 0.91 | 0.95 | 0.96 | 0.1 | 20.898 | 0 |
| 550 | 0.98 | 0.98 | 0.96 | 0.88 | 0.92 | 0.94 | 0.1 | 20.890 | 0 |
| 800 | 0.97 | 0.97 | 0.93 | 0.82 | 0.87 | 0.91 | 0.0 | 20.913 | 0 |
| 1025 | 0.96 | 0.95 | 0.87 | 0.57 | 0.66 | 0.80 | 8.4 | 21.126 | 2 S, 18 Cl, 11 Ca |
| 1275 | 0.94 | 0.92 | 0.86 | 0.19 | 0.28 | 0.64 | 16.9 | 20.969 | 1 Al, 13 S, 45 Cl, 37 Ca |

The framework stood for 50 ps at 300, 550, 800, 1025 and 1275 K. Relaxed at 0 K, the last frame from 300, 550 and 800 K returned to the starting structure. That from 1275 K ended 16.9 meV per atom above the starting structure, with 96 atoms more than 0.7 Å from any starting site of their element, and 1025 K gave a higher state too. Cl diffused through the standing framework at 1275 K, with D = 1.8 × 10⁻⁵ cm²/s at 1275 K. Most Cl atoms were at some time over 1 Å from their first site at 1025 K, though no D was resolved. Wide swings, groups that turn or tilt, and a few hops can each do that. Ca diffused through the standing framework at 1275 K, with D = 7.6 × 10⁻⁶ cm²/s at 1275 K. Most Ca atoms were at some time over 1 Å from their first site at 1025 K, though no D was resolved. Wide swings, groups that turn or tilt, and a few hops can each do that.

### Thermal motion

The atoms' paths were followed over the last 40 ps of each run.

The mean squared displacement of O, in Å²:

| Time (ps) | 300 K | 550 K | 800 K | 1025 K | 1275 K |
| --- | --- | --- | --- | --- | --- |
| 0.05 | 0.029 | 0.052 | 0.077 | 0.101 | 0.123 |
| 0.10 | 0.031 | 0.057 | 0.085 | 0.111 | 0.140 |
| 0.15 | 0.037 | 0.067 | 0.100 | 0.130 | 0.162 |
| 0.25 | 0.036 | 0.067 | 0.104 | 0.132 | 0.167 |
| 0.45 | 0.036 | 0.067 | 0.102 | 0.141 | 0.178 |
| 0.75 | 0.035 | 0.062 | 0.094 | 0.129 | 0.170 |
| 1.35 | 0.037 | 0.066 | 0.101 | 0.136 | 0.171 |
| 2.30 | 0.036 | 0.066 | 0.098 | 0.134 | 0.174 |
| 4.00 | 0.036 | 0.062 | 0.098 | 0.135 | 0.187 |
| 6.00 | 0.035 | 0.062 | 0.099 | 0.127 | 0.192 |
| 8.00 | 0.035 | 0.066 | 0.099 | 0.134 | 0.183 |
| 10.00 | 0.035 | 0.062 | 0.094 | 0.131 | 0.180 |
| 12.00 | 0.035 | 0.061 | 0.092 | 0.136 | 0.210 |
| 14.00 | 0.038 | 0.058 | 0.099 | 0.136 | 0.186 |
| 16.00 | 0.038 | 0.063 | 0.094 | 0.143 | 0.201 |

The mean squared displacement of Al, in Å²:

| Time (ps) | 300 K | 550 K | 800 K | 1025 K | 1275 K |
| --- | --- | --- | --- | --- | --- |
| 0.05 | 0.022 | 0.040 | 0.059 | 0.079 | 0.099 |
| 0.10 | 0.031 | 0.058 | 0.086 | 0.113 | 0.146 |
| 0.15 | 0.031 | 0.057 | 0.086 | 0.113 | 0.145 |
| 0.25 | 0.031 | 0.057 | 0.088 | 0.114 | 0.151 |
| 0.45 | 0.030 | 0.057 | 0.086 | 0.124 | 0.164 |
| 0.75 | 0.028 | 0.052 | 0.080 | 0.114 | 0.158 |
| 1.35 | 0.031 | 0.056 | 0.087 | 0.120 | 0.157 |
| 2.30 | 0.030 | 0.056 | 0.084 | 0.120 | 0.162 |
| 4.00 | 0.030 | 0.052 | 0.084 | 0.119 | 0.173 |
| 6.00 | 0.029 | 0.054 | 0.086 | 0.117 | 0.175 |
| 8.00 | 0.029 | 0.055 | 0.082 | 0.118 | 0.167 |
| 10.00 | 0.029 | 0.054 | 0.086 | 0.117 | 0.174 |
| 12.00 | 0.030 | 0.054 | 0.084 | 0.128 | 0.192 |
| 14.00 | 0.030 | 0.050 | 0.086 | 0.132 | 0.172 |
| 16.00 | 0.032 | 0.056 | 0.081 | 0.124 | 0.187 |

The mean squared displacement of S, in Å²:

| Time (ps) | 300 K | 550 K | 800 K | 1025 K | 1275 K |
| --- | --- | --- | --- | --- | --- |
| 0.05 | 0.037 | 0.068 | 0.101 | 0.131 | 0.160 |
| 0.10 | 0.070 | 0.130 | 0.197 | 0.258 | 0.320 |
| 0.15 | 0.078 | 0.142 | 0.223 | 0.301 | 0.375 |
| 0.25 | 0.083 | 0.151 | 0.246 | 0.333 | 0.415 |
| 0.45 | 0.074 | 0.142 | 0.226 | 0.329 | 0.425 |
| 0.75 | 0.079 | 0.140 | 0.224 | 0.322 | 0.417 |
| 1.35 | 0.082 | 0.147 | 0.230 | 0.334 | 0.434 |
| 2.30 | 0.081 | 0.145 | 0.231 | 0.328 | 0.451 |
| 4.00 | 0.083 | 0.137 | 0.235 | 0.339 | 0.479 |
| 6.00 | 0.076 | 0.142 | 0.247 | 0.345 | 0.493 |
| 8.00 | 0.071 | 0.143 | 0.233 | 0.347 | 0.497 |
| 10.00 | 0.078 | 0.136 | 0.228 | 0.347 | 0.517 |
| 12.00 | 0.084 | 0.142 | 0.228 | 0.360 | 0.522 |
| 14.00 | 0.080 | 0.131 | 0.238 | 0.349 | 0.547 |
| 16.00 | 0.080 | 0.146 | 0.236 | 0.354 | 0.530 |

The mean squared displacement of Cl, in Å²:

| Time (ps) | 300 K | 550 K | 800 K | 1025 K | 1275 K |
| --- | --- | --- | --- | --- | --- |
| 0.05 | 0.044 | 0.081 | 0.118 | 0.150 | 0.189 |
| 0.10 | 0.111 | 0.208 | 0.308 | 0.396 | 0.510 |
| 0.15 | 0.150 | 0.285 | 0.431 | 0.559 | 0.756 |
| 0.25 | 0.181 | 0.341 | 0.535 | 0.728 | 1.071 |
| 0.45 | 0.170 | 0.322 | 0.527 | 0.847 | 1.454 |
| 0.75 | 0.155 | 0.297 | 0.491 | 0.873 | 1.853 |
| 1.35 | 0.172 | 0.305 | 0.522 | 0.984 | 2.639 |
| 2.30 | 0.167 | 0.304 | 0.528 | 1.104 | 3.824 |
| 4.00 | 0.172 | 0.296 | 0.527 | 1.297 | 5.757 |
| 6.00 | 0.155 | 0.320 | 0.535 | 1.465 | 8.105 |
| 8.00 | 0.155 | 0.313 | 0.524 | 1.606 | 10.216 |
| 10.00 | 0.162 | 0.297 | 0.511 | 1.671 | 12.356 |
| 12.00 | 0.163 | 0.304 | 0.510 | 1.798 | 14.786 |
| 14.00 | 0.161 | 0.298 | 0.533 | 1.978 | 17.079 |
| 16.00 | 0.164 | 0.311 | 0.517 | 2.007 | 18.715 |

The mean squared displacement of Ca, in Å²:

| Time (ps) | 300 K | 550 K | 800 K | 1025 K | 1275 K |
| --- | --- | --- | --- | --- | --- |
| 0.05 | 0.036 | 0.066 | 0.097 | 0.124 | 0.157 |
| 0.10 | 0.079 | 0.147 | 0.219 | 0.287 | 0.376 |
| 0.15 | 0.103 | 0.192 | 0.293 | 0.397 | 0.532 |
| 0.25 | 0.116 | 0.221 | 0.351 | 0.517 | 0.708 |
| 0.45 | 0.103 | 0.203 | 0.320 | 0.567 | 0.851 |
| 0.75 | 0.095 | 0.184 | 0.311 | 0.596 | 1.021 |
| 1.35 | 0.105 | 0.200 | 0.337 | 0.682 | 1.343 |
| 2.30 | 0.103 | 0.191 | 0.343 | 0.735 | 1.885 |
| 4.00 | 0.106 | 0.190 | 0.356 | 0.790 | 2.792 |
| 6.00 | 0.100 | 0.199 | 0.359 | 0.782 | 3.875 |
| 8.00 | 0.098 | 0.187 | 0.359 | 0.856 | 4.876 |
| 10.00 | 0.099 | 0.187 | 0.358 | 0.835 | 5.901 |
| 12.00 | 0.106 | 0.196 | 0.343 | 0.866 | 6.532 |
| 14.00 | 0.097 | 0.191 | 0.347 | 0.941 | 7.550 |
| 16.00 | 0.100 | 0.201 | 0.365 | 0.871 | 8.308 |

U is the variance of an atom's position along one direction, for the atoms that kept to one site, with their mean position over each picosecond within 1 Å of it, and B = 8π²U is the thermal factor that diffraction would measure. Their errors are from the scatter among copies of one site, and from how far the run was off its temperature, and are doubled, since the copies don't move independently. The counts and the furthest move compare an atom's mean position in the last picosecond with that in the first, so they leave out vibration and fast turning. D is a sixth of the slope of the mean squared displacement, between a tenth and four tenths of the run. It is resolved if it's over three times its error, from resampling the atoms, and ten atoms went beyond 2 Å, or if it's over twice its error and five went beyond 6 Å. The element then diffuses if two went beyond 6 Å, and otherwise D is an upper limit. Short of that, it changes place if any atom went beyond 2 Å, and strays if over a quarter of its atoms didn't keep to one site. Otherwise it vibrates, off its site if half its atoms ended over 0.5 Å from any.

| T (K) | Element | Atoms | Kept one site | Median from a site (Å) | U (Å²) | B (Å²) | Over 2 Å | Over 6 Å | Furthest (Å) | D (cm²/s) | Verdict |
| --- | --- | --- | --- | --- | --- | --- | --- | --- | --- | --- | --- |
| 300 | O | 48 | 48 | 0.03 | 0.0060 ± 0.0002 | 0.47 ± 0.01 | 0 | 0 | 0.2 | not resolved | vibrates |
| 300 | Al | 48 | 48 | 0.03 | 0.0049 ± 0.0001 | 0.39 ± 0.01 | 0 | 0 | 0.1 | not resolved | vibrates |
| 300 | S | 48 | 48 | 0.06 | 0.0134 ± 0.0008 | 1.06 ± 0.06 | 0 | 0 | 0.5 | not resolved | vibrates |
| 300 | Cl | 48 | 48 | 0.10 | 0.0275 ± 0.0010 | 2.17 ± 0.08 | 0 | 0 | 0.6 | not resolved | vibrates |
| 300 | Ca | 48 | 48 | 0.07 | 0.0170 ± 0.0005 | 1.34 ± 0.04 | 0 | 0 | 0.3 | not resolved | vibrates |
| 550 | O | 48 | 48 | 0.04 | 0.0108 ± 0.0001 | 0.85 ± 0.01 | 0 | 0 | 0.1 | not resolved | vibrates |
| 550 | Al | 48 | 48 | 0.03 | 0.0091 ± 0.0001 | 0.72 ± 0.01 | 0 | 0 | 0.1 | not resolved | vibrates |
| 550 | S | 48 | 48 | 0.08 | 0.0239 ± 0.0004 | 1.89 ± 0.03 | 0 | 0 | 0.4 | not resolved | vibrates |
| 550 | Cl | 48 | 46 | 0.12 | 0.0492 ± 0.0007 | 3.89 ± 0.05 | 0 | 0 | 0.4 | not resolved | vibrates |
| 550 | Ca | 48 | 48 | 0.08 | 0.0323 ± 0.0008 | 2.55 ± 0.06 | 0 | 0 | 0.3 | not resolved | vibrates |
| 800 | O | 48 | 48 | 0.04 | 0.0165 ± 0.0004 | 1.30 ± 0.03 | 0 | 0 | 0.1 | not resolved | vibrates |
| 800 | Al | 48 | 48 | 0.03 | 0.0140 ± 0.0003 | 1.10 ± 0.02 | 0 | 0 | 0.1 | not resolved | vibrates |
| 800 | S | 48 | 48 | 0.08 | 0.0392 ± 0.0011 | 3.09 ± 0.08 | 0 | 0 | 0.3 | not resolved | vibrates |
| 800 | Cl | 48 | 44 | 0.11 | 0.0842 ± 0.0032 | 6.65 ± 0.25 | 0 | 0 | 0.6 | not resolved | vibrates |
| 800 | Ca | 48 | 45 | 0.08 | 0.0539 ± 0.0020 | 4.26 ± 0.16 | 0 | 0 | 0.5 | not resolved | vibrates |
| 1025 | O | 48 | 48 | 0.09 | 0.0225 ± 0.0005 | 1.78 ± 0.04 | 0 | 0 | 0.2 | not resolved | vibrates |
| 1025 | Al | 48 | 48 | 0.11 | 0.0198 ± 0.0005 | 1.57 ± 0.04 | 0 | 0 | 0.2 | not resolved | vibrates |
| 1025 | S | 48 | 40 | 0.34 | 0.0566 ± 0.0036 | 4.47 ± 0.28 | 0 | 0 | 0.6 | not resolved | vibrates |
| 1025 | Cl | 48 | 17 | 0.51 | 0.1258 ± 0.0063 | 9.93 ± 0.50 | 6 | 0 | 4.5 | not resolved | changes place |
| 1025 | Ca | 48 | 23 | 0.47 | 0.0772 ± 0.0053 | 6.10 ± 0.42 | 0 | 0 | 1.5 | not resolved | strays |
| 1275 | O | 48 | 48 | 0.15 | 0.0315 ± 0.0011 | 2.49 ± 0.09 | 0 | 0 | 0.5 | not resolved | vibrates |
| 1275 | Al | 48 | 47 | 0.15 | 0.0288 ± 0.0013 | 2.28 ± 0.10 | 0 | 0 | 1.2 | not resolved | vibrates |
| 1275 | S | 48 | 41 | 0.49 | 0.0851 ± 0.0040 | 6.72 ± 0.31 | 0 | 0 | 0.9 | not resolved | vibrates |
| 1275 | Cl | 48 | 0 | 1.52 | none | none | 43 | 26 | 17.7 | 1.83e-5 ± 1.89e-6 | diffuses |
| 1275 | Ca | 48 | 1 | 1.62 | none | none | 35 | 8 | 9.3 | 7.61e-6 ± 9.21e-7 | diffuses |

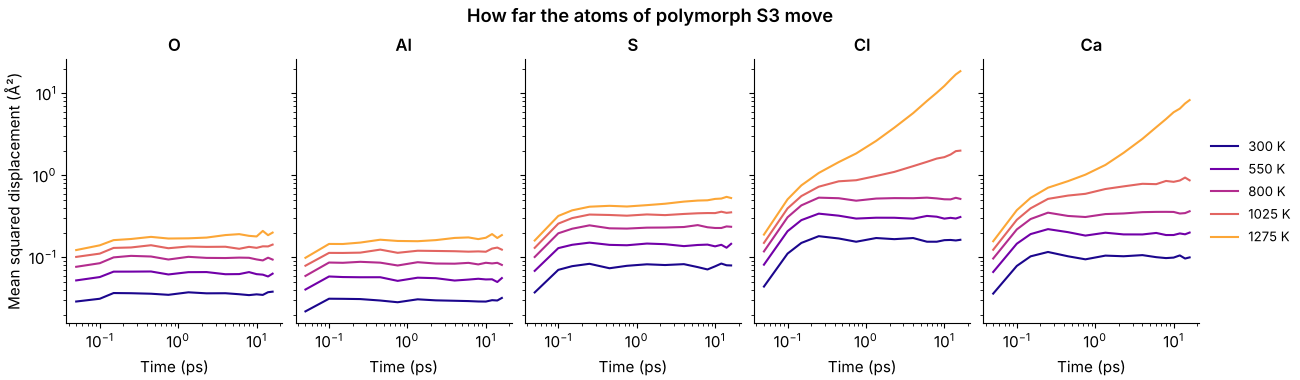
Each element's mean squared displacement against time in polymorph S3, with no defects put in. A level line is bounded motion, such as vibration or a group's turning, and one that keeps rising is hopping, diffusion or the sliding of layers or chains.

### Radial distributions

g(r) is the density of one element's atoms at a distance r from another's, over their mean density. It was gathered in the mean cell in steps of 0.05 Å, and is printed in steps of 0.1 Å from the first that isn't empty.

At 300 K:

| r (Å) | O–O | O–Al | O–S | O–Cl | O–Ca | Al–Al | Al–S | Al–Cl | Al–Ca | S–S | S–Cl | S–Ca | Cl–Cl | Cl–Ca | Ca–Ca |
| --- | --- | --- | --- | --- | --- | --- | --- | --- | --- | --- | --- | --- | --- | --- | --- |
| 1.65 | 0 | 0.26 | 0 | 0 | 0 | 0 | 0 | 0 | 0 | 0 | 0 | 0 | 0 | 0 | 0 |
| 1.75 | 0 | 34.48 | 0 | 0 | 0 | 0 | 0 | 0 | 0 | 0 | 0 | 0 | 0 | 0 | 0 |
| 1.85 | 0 | 40.23 | 0 | 0 | 0 | 0 | 0 | 0 | 0 | 0 | 0 | 0 | 0 | 0 | 0 |
| 1.95 | 0 | 2.03 | 0 | 0 | 0 | 0 | 0 | 0 | 0 | 0 | 0 | 0 | 0 | 0 | 0 |
| 2.05 | 0 | 0.02 | 0 | 0 | 0 | 0 | 1.97 | 0 | 0 | 0 | 0 | 0 | 0 | 0 | 0 |
| 2.15 | 0 | 0 | 0 | 0 | 0 | 0 | 12.74 | 0 | 0 | 0 | 0 | 0 | 0 | 0 | 0 |
| 2.25 | 0 | 0 | 0 | 0 | 0 | 0 | 3.29 | 0 | 0 | 0 | 0 | 0 | 0 | 0 | 0 |
| 2.35 | 0 | 0 | 0 | 0 | 0 | 0 | 0.03 | 0 | 0 | 0 | 0 | 0 | 0 | 0 | 0 |
| 2.45 | 0 | 0 | 0 | 0 | 0.01 | 0 | 0 | 0 | 0 | 0 | 0 | 0.07 | 0 | 0.06 | 0 |
| 2.55 | 0.08 | 0 | 0 | 0 | 0.02 | 0 | 0 | 0 | 0 | 0 | 0 | 1.15 | 0 | 1.53 | 0 |
| 2.65 | 1.95 | 0 | 0 | 0 | 0.03 | 0 | 0 | 0 | 0 | 0 | 0 | 4.94 | 0 | 7.48 | 0 |
| 2.75 | 13.58 | 0 | 0 | 0 | 0.07 | 0 | 0 | 0 | 0 | 0 | 0 | 8.96 | 0 | 10.82 | 0 |
| 2.85 | 24.56 | 0 | 0.15 | 0 | 0.10 | 0.28 | 0 | 0 | 0 | 0 | 0 | 7.75 | 0 | 6.96 | 0 |
| 2.95 | 16.79 | 0.07 | 0.80 | 0 | 0.12 | 4.71 | 0 | 0 | 0 | 0 | 0 | 4.39 | 0 | 3.24 | 0 |
| 3.05 | 4.07 | 0.74 | 1.37 | 0 | 0.16 | 18.59 | 0.02 | 0 | 0 | 0.03 | 0.02 | 1.84 | 0 | 1.79 | 0 |
| 3.15 | 0.31 | 2.99 | 2.38 | 0 | 0.23 | 18.16 | 0.02 | 0 | 0.01 | 0.10 | 0.21 | 0.67 | 0.10 | 1.13 | 0 |
| 3.25 | 0.02 | 5.70 | 5.89 | 0 | 0.24 | 8.40 | 0.08 | 0 | 0.05 | 0.63 | 0.59 | 0.22 | 0.57 | 0.74 | 0 |
| 3.35 | 0 | 4.36 | 7.02 | 0 | 0.17 | 1.55 | 0.34 | 0 | 0.18 | 1.50 | 0.81 | 0.08 | 1.42 | 0.58 | 0 |
| 3.45 | 0 | 1.84 | 4.23 | 0 | 0.14 | 0.10 | 0.64 | 0 | 0.32 | 2.50 | 1.23 | 0.07 | 2.72 | 0.45 | 0.14 |
| 3.55 | 0 | 2.34 | 1.95 | 0 | 0.17 | 0 | 1.19 | 0 | 0.44 | 2.90 | 1.75 | 0.06 | 3.55 | 0.29 | 0.45 |
| 3.65 | 0 | 2.83 | 1.35 | 0 | 0.25 | 0 | 1.67 | 0 | 0.61 | 3.03 | 1.86 | 0.11 | 4.27 | 0.23 | 0.88 |
| 3.75 | 0 | 1.06 | 1.40 | 0 | 0.43 | 0 | 1.72 | 0 | 0.97 | 3.71 | 1.92 | 0.11 | 4.37 | 0.22 | 0.95 |
| 3.85 | 0 | 0.28 | 1.38 | 0 | 0.51 | 0 | 1.48 | 0 | 1.26 | 3.71 | 1.60 | 0.12 | 4.58 | 0.20 | 1.36 |
| 3.95 | 0 | 0.89 | 1.25 | 0 | 0.41 | 0 | 1.68 | 0 | 1.32 | 3.10 | 1.16 | 0.13 | 4.51 | 0.18 | 2.21 |
| 4.05 | 0 | 2.18 | 1.21 | 0 | 0.41 | 0 | 1.88 | 0 | 1.30 | 1.82 | 0.79 | 0.16 | 4.10 | 0.21 | 2.46 |
| 4.15 | 0 | 2.49 | 1.36 | 0 | 0.33 | 0 | 2.54 | 0 | 1.43 | 1.00 | 0.61 | 0.14 | 3.53 | 0.24 | 2.87 |
| 4.25 | 0 | 2.25 | 1.62 | 0 | 0.36 | 0.12 | 3.24 | 0 | 1.45 | 0.57 | 0.52 | 0.13 | 2.64 | 0.30 | 3.39 |
| 4.35 | 0 | 2.53 | 1.75 | 0 | 0.57 | 1.18 | 3.52 | 0 | 1.55 | 0.43 | 0.46 | 0.15 | 1.91 | 0.46 | 3.41 |
| 4.45 | 0 | 5.55 | 1.54 | 0 | 0.76 | 2.97 | 3.24 | 0 | 1.46 | 0.30 | 0.41 | 0.20 | 1.45 | 0.52 | 3.20 |
| 4.55 | 0.04 | 6.84 | 1.26 | 0 | 1.17 | 2.99 | 2.79 | 0 | 1.15 | 0.23 | 0.48 | 0.32 | 1.21 | 0.73 | 2.36 |
| 4.65 | 0.70 | 2.67 | 1.07 | 0 | 1.38 | 0.97 | 2.77 | 0.01 | 0.77 | 0.29 | 0.46 | 0.36 | 1.06 | 0.91 | 1.44 |
| 4.75 | 3.34 | 0.43 | 0.92 | 0 | 1.58 | 0.34 | 2.54 | 0.04 | 0.67 | 0.46 | 0.55 | 0.41 | 0.92 | 1.00 | 0.82 |
| 4.85 | 6.85 | 0.05 | 0.85 | 0 | 1.48 | 1.57 | 2.31 | 0.10 | 0.63 | 0.98 | 0.72 | 0.40 | 0.88 | 1.03 | 0.66 |
| 4.95 | 6.80 | 0.01 | 0.99 | 0 | 1.35 | 2.72 | 2.13 | 0.14 | 0.56 | 1.07 | 0.74 | 0.51 | 1.03 | 1.06 | 0.61 |
| 5.05 | 2.92 | 0 | 1.14 | 0 | 1.26 | 1.84 | 1.64 | 0.11 | 0.43 | 1.26 | 0.74 | 0.59 | 1.12 | 0.99 | 0.66 |
| 5.15 | 0.38 | 0 | 1.19 | 0 | 1.13 | 0.44 | 1.12 | 0.14 | 0.35 | 1.15 | 0.77 | 0.58 | 1.23 | 1.18 | 0.78 |
| 5.25 | 0.04 | 0 | 1.26 | 0.04 | 1.30 | 0.53 | 0.81 | 0.27 | 0.36 | 1.11 | 0.85 | 0.60 | 1.24 | 1.26 | 1.10 |
| 5.35 | 0.47 | 0.03 | 1.57 | 0.10 | 1.34 | 2.02 | 0.73 | 0.55 | 0.42 | 1.00 | 1.12 | 0.74 | 1.45 | 1.40 | 1.23 |
| 5.45 | 1.51 | 0.35 | 1.89 | 0.16 | 1.47 | 3.55 | 0.74 | 0.79 | 0.44 | 1.01 | 1.25 | 0.82 | 1.30 | 1.62 | 1.03 |
| 5.55 | 2.95 | 0.93 | 1.94 | 0.23 | 1.45 | 3.43 | 0.83 | 0.94 | 0.48 | 0.89 | 1.09 | 0.96 | 0.96 | 1.61 | 0.60 |
| 5.65 | 4.59 | 1.29 | 2.14 | 0.28 | 1.31 | 1.51 | 0.84 | 0.86 | 0.54 | 0.92 | 0.86 | 1.20 | 0.62 | 1.58 | 0.33 |
| 5.75 | 4.40 | 1.47 | 2.08 | 0.33 | 1.24 | 1.42 | 0.90 | 0.72 | 0.78 | 0.73 | 0.70 | 1.41 | 0.47 | 1.47 | 0.19 |
| 5.85 | 1.60 | 2.29 | 1.80 | 0.52 | 1.22 | 3.48 | 0.78 | 0.65 | 0.99 | 0.61 | 0.63 | 1.52 | 0.44 | 1.51 | 0.21 |
| 5.95 | 0.19 | 3.09 | 1.58 | 0.65 | 1.16 | 3.64 | 0.50 | 0.52 | 1.28 | 0.57 | 0.59 | 1.58 | 0.60 | 1.63 | 0.33 |

At 550 K:

| r (Å) | O–O | O–Al | O–S | O–Cl | O–Ca | Al–Al | Al–S | Al–Cl | Al–Ca | S–S | S–Cl | S–Ca | Cl–Cl | Cl–Ca | Ca–Ca |
| --- | --- | --- | --- | --- | --- | --- | --- | --- | --- | --- | --- | --- | --- | --- | --- |
| 1.65 | 0 | 1.51 | 0 | 0 | 0 | 0 | 0 | 0 | 0 | 0 | 0 | 0 | 0 | 0 | 0 |
| 1.75 | 0 | 31.00 | 0 | 0 | 0 | 0 | 0 | 0 | 0 | 0 | 0 | 0 | 0 | 0 | 0 |
| 1.85 | 0 | 38.54 | 0 | 0 | 0 | 0 | 0 | 0 | 0 | 0 | 0 | 0 | 0 | 0 | 0 |
| 1.95 | 0 | 6.09 | 0 | 0 | 0 | 0 | 0.05 | 0 | 0 | 0 | 0 | 0 | 0 | 0 | 0 |
| 2.05 | 0 | 0.27 | 0 | 0 | 0 | 0 | 2.68 | 0 | 0 | 0 | 0 | 0 | 0 | 0 | 0 |
| 2.15 | 0 | 0.01 | 0 | 0 | 0 | 0 | 10.51 | 0 | 0 | 0 | 0 | 0 | 0 | 0 | 0 |
| 2.25 | 0 | 0 | 0 | 0 | 0 | 0 | 4.57 | 0 | 0 | 0 | 0 | 0 | 0 | 0 | 0 |
| 2.35 | 0 | 0 | 0 | 0 | 0 | 0 | 0.37 | 0 | 0 | 0 | 0 | 0.01 | 0 | 0.01 | 0 |
| 2.45 | 0.02 | 0 | 0 | 0 | 0.01 | 0 | 0 | 0 | 0 | 0 | 0 | 0.22 | 0 | 0.32 | 0 |
| 2.55 | 0.20 | 0 | 0 | 0 | 0.03 | 0 | 0 | 0 | 0 | 0 | 0 | 1.69 | 0 | 2.69 | 0 |
| 2.65 | 2.95 | 0 | 0.01 | 0 | 0.07 | 0 | 0 | 0 | 0 | 0 | 0 | 5.10 | 0 | 6.96 | 0 |
| 2.75 | 12.54 | 0 | 0.02 | 0 | 0.06 | 0.02 | 0 | 0 | 0 | 0 | 0 | 7.96 | 0 | 8.72 | 0 |
| 2.85 | 21.71 | 0.04 | 0.18 | 0 | 0.08 | 0.63 | 0 | 0 | 0 | 0 | 0 | 7.02 | 0 | 6.51 | 0 |
| 2.95 | 16.73 | 0.18 | 0.69 | 0 | 0.12 | 5.53 | 0.02 | 0 | 0 | 0 | 0.01 | 4.10 | 0 | 3.78 | 0 |
| 3.05 | 6.27 | 0.95 | 1.35 | 0 | 0.17 | 15.39 | 0 | 0 | 0 | 0.04 | 0.06 | 2.15 | 0.10 | 2.27 | 0 |
| 3.15 | 1.20 | 2.81 | 2.99 | 0 | 0.18 | 17.58 | 0.05 | 0 | 0.02 | 0.23 | 0.25 | 1.02 | 0.36 | 1.37 | 0 |
| 3.25 | 0.10 | 4.76 | 5.30 | 0 | 0.18 | 9.77 | 0.13 | 0 | 0.08 | 0.58 | 0.52 | 0.54 | 0.82 | 0.80 | 0 |
| 3.35 | 0 | 4.25 | 6.12 | 0 | 0.18 | 2.76 | 0.31 | 0 | 0.15 | 1.54 | 0.91 | 0.23 | 1.76 | 0.59 | 0.04 |
| 3.45 | 0 | 2.65 | 4.58 | 0 | 0.20 | 0.41 | 0.61 | 0 | 0.31 | 2.23 | 1.17 | 0.19 | 2.44 | 0.54 | 0.16 |
| 3.55 | 0 | 2.26 | 2.40 | 0 | 0.25 | 0.03 | 0.99 | 0 | 0.45 | 3.05 | 1.52 | 0.18 | 3.50 | 0.37 | 0.40 |
| 3.65 | 0 | 2.58 | 1.44 | 0 | 0.32 | 0 | 1.31 | 0 | 0.64 | 3.30 | 1.82 | 0.11 | 4.10 | 0.28 | 0.74 |
| 3.75 | 0 | 1.39 | 1.18 | 0 | 0.37 | 0 | 1.62 | 0 | 0.95 | 3.52 | 1.63 | 0.11 | 4.06 | 0.29 | 1.15 |
| 3.85 | 0 | 0.55 | 1.35 | 0 | 0.41 | 0 | 1.83 | 0 | 1.24 | 3.41 | 1.51 | 0.12 | 4.21 | 0.20 | 1.57 |
| 3.95 | 0 | 0.96 | 1.38 | 0 | 0.40 | 0 | 1.84 | 0 | 1.31 | 2.69 | 1.20 | 0.12 | 4.12 | 0.28 | 2.05 |
| 4.05 | 0 | 1.84 | 1.41 | 0 | 0.37 | 0 | 2.04 | 0 | 1.28 | 2.11 | 0.94 | 0.13 | 3.78 | 0.29 | 2.35 |
| 4.15 | 0 | 2.23 | 1.45 | 0 | 0.37 | 0.05 | 2.50 | 0 | 1.40 | 1.14 | 0.80 | 0.16 | 3.29 | 0.28 | 2.64 |
| 4.25 | 0 | 2.37 | 1.62 | 0 | 0.50 | 0.27 | 3.13 | 0 | 1.39 | 0.66 | 0.64 | 0.15 | 2.83 | 0.35 | 3.25 |
| 4.35 | 0 | 2.96 | 1.59 | 0 | 0.61 | 1.04 | 3.30 | 0 | 1.45 | 0.50 | 0.46 | 0.19 | 2.09 | 0.45 | 3.06 |
| 4.45 | 0.02 | 4.92 | 1.53 | 0 | 0.81 | 2.52 | 3.20 | 0 | 1.40 | 0.37 | 0.52 | 0.23 | 1.77 | 0.59 | 2.81 |
| 4.55 | 0.18 | 6.04 | 1.32 | 0 | 1.10 | 2.58 | 2.89 | 0 | 1.21 | 0.33 | 0.43 | 0.26 | 1.50 | 0.70 | 2.41 |
| 4.65 | 0.87 | 3.50 | 1.06 | 0 | 1.24 | 1.47 | 2.68 | 0.02 | 0.95 | 0.42 | 0.51 | 0.34 | 1.24 | 0.79 | 1.73 |
| 4.75 | 3.09 | 0.93 | 0.98 | 0 | 1.38 | 0.77 | 2.61 | 0.02 | 0.71 | 0.56 | 0.55 | 0.31 | 0.97 | 0.94 | 1.18 |
| 4.85 | 5.64 | 0.19 | 0.86 | 0 | 1.38 | 1.41 | 2.43 | 0.07 | 0.55 | 0.75 | 0.68 | 0.36 | 0.96 | 1.04 | 0.85 |
| 4.95 | 6.26 | 0.02 | 0.90 | 0 | 1.44 | 2.19 | 2.03 | 0.10 | 0.61 | 1.09 | 0.66 | 0.50 | 1.00 | 1.02 | 0.72 |
| 5.05 | 3.75 | 0 | 1.19 | 0.01 | 1.30 | 1.88 | 1.72 | 0.12 | 0.45 | 1.04 | 0.74 | 0.52 | 1.09 | 1.08 | 0.76 |
| 5.15 | 1.18 | 0 | 1.27 | 0.02 | 1.29 | 0.96 | 1.26 | 0.21 | 0.34 | 1.24 | 0.79 | 0.65 | 1.13 | 1.11 | 0.88 |
| 5.25 | 0.27 | 0.01 | 1.39 | 0.04 | 1.27 | 0.76 | 0.97 | 0.31 | 0.38 | 1.10 | 0.95 | 0.65 | 1.23 | 1.24 | 1.03 |
| 5.35 | 0.46 | 0.09 | 1.49 | 0.09 | 1.29 | 1.83 | 0.78 | 0.53 | 0.40 | 1.02 | 1.06 | 0.72 | 1.28 | 1.26 | 1.02 |
| 5.45 | 1.34 | 0.30 | 1.74 | 0.15 | 1.32 | 3.06 | 0.82 | 0.69 | 0.46 | 0.98 | 1.02 | 0.81 | 1.20 | 1.60 | 0.95 |
| 5.55 | 2.75 | 0.81 | 1.96 | 0.23 | 1.40 | 3.24 | 0.82 | 0.79 | 0.52 | 0.85 | 1.04 | 0.95 | 0.99 | 1.52 | 0.61 |
| 5.65 | 4.08 | 1.20 | 2.13 | 0.26 | 1.36 | 1.97 | 0.83 | 0.84 | 0.62 | 0.83 | 0.92 | 1.09 | 0.87 | 1.50 | 0.47 |
| 5.75 | 4.03 | 1.51 | 2.06 | 0.36 | 1.34 | 1.67 | 0.86 | 0.74 | 0.78 | 0.78 | 0.73 | 1.44 | 0.67 | 1.51 | 0.36 |
| 5.85 | 2.43 | 2.11 | 1.90 | 0.48 | 1.28 | 2.98 | 0.69 | 0.67 | 0.93 | 0.64 | 0.66 | 1.51 | 0.65 | 1.51 | 0.30 |
| 5.95 | 0.57 | 2.86 | 1.59 | 0.61 | 1.10 | 3.19 | 0.59 | 0.57 | 1.18 | 0.70 | 0.58 | 1.53 | 0.57 | 1.54 | 0.30 |

At 800 K:

| r (Å) | O–O | O–Al | O–S | O–Cl | O–Ca | Al–Al | Al–S | Al–Cl | Al–Ca | S–S | S–Cl | S–Ca | Cl–Cl | Cl–Ca | Ca–Ca |
| --- | --- | --- | --- | --- | --- | --- | --- | --- | --- | --- | --- | --- | --- | --- | --- |
| 1.65 | 0 | 3.00 | 0 | 0 | 0 | 0 | 0 | 0 | 0 | 0 | 0 | 0 | 0 | 0 | 0 |
| 1.75 | 0 | 30.69 | 0 | 0 | 0 | 0 | 0 | 0 | 0 | 0 | 0 | 0 | 0 | 0 | 0 |
| 1.85 | 0 | 34.12 | 0 | 0 | 0 | 0 | 0 | 0 | 0 | 0 | 0 | 0 | 0 | 0 | 0 |
| 1.95 | 0 | 8.94 | 0 | 0 | 0 | 0 | 0.13 | 0 | 0 | 0 | 0 | 0 | 0 | 0 | 0 |
| 2.05 | 0 | 1.08 | 0 | 0 | 0 | 0 | 3.40 | 0 | 0 | 0 | 0 | 0 | 0 | 0 | 0 |
| 2.15 | 0 | 0.08 | 0 | 0 | 0 | 0 | 9.67 | 0 | 0 | 0 | 0 | 0 | 0 | 0 | 0 |
| 2.25 | 0 | 0 | 0 | 0 | 0 | 0 | 4.49 | 0 | 0 | 0 | 0 | 0 | 0 | 0 | 0 |
| 2.35 | 0 | 0 | 0 | 0 | 0.02 | 0 | 0.61 | 0 | 0 | 0 | 0 | 0.03 | 0 | 0.03 | 0 |
| 2.45 | 0.04 | 0 | 0 | 0 | 0.02 | 0 | 0.05 | 0 | 0 | 0 | 0 | 0.42 | 0 | 0.85 | 0 |
| 2.55 | 0.65 | 0 | 0 | 0 | 0.04 | 0 | 0.03 | 0 | 0 | 0 | 0 | 2.04 | 0 | 3.51 | 0 |
| 2.65 | 4.31 | 0.01 | 0.01 | 0 | 0.08 | 0.01 | 0 | 0 | 0 | 0 | 0 | 5.45 | 0 | 6.29 | 0 |
| 2.75 | 12.52 | 0.01 | 0.05 | 0 | 0.09 | 0.10 | 0.01 | 0 | 0 | 0 | 0 | 7.14 | 0 | 7.23 | 0 |
| 2.85 | 18.59 | 0.12 | 0.35 | 0 | 0.08 | 1.36 | 0.02 | 0 | 0 | 0.01 | 0.01 | 5.95 | 0.02 | 5.82 | 0 |
| 2.95 | 15.50 | 0.33 | 0.83 | 0 | 0.11 | 6.21 | 0.02 | 0 | 0.01 | 0 | 0.03 | 4.17 | 0.06 | 3.84 | 0 |
| 3.05 | 7.68 | 1.31 | 1.83 | 0 | 0.16 | 13.75 | 0.07 | 0 | 0.01 | 0.10 | 0.08 | 2.34 | 0.16 | 2.68 | 0 |
| 3.15 | 2.41 | 2.59 | 3.25 | 0 | 0.17 | 16.18 | 0.12 | 0 | 0.06 | 0.28 | 0.24 | 1.26 | 0.57 | 1.51 | 0 |
| 3.25 | 0.42 | 4.11 | 5.04 | 0 | 0.16 | 10.11 | 0.21 | 0 | 0.12 | 0.82 | 0.45 | 0.74 | 1.14 | 1.02 | 0.03 |
| 3.35 | 0.06 | 3.88 | 5.51 | 0 | 0.18 | 3.89 | 0.39 | 0 | 0.20 | 1.47 | 0.71 | 0.41 | 1.82 | 0.78 | 0.08 |
| 3.45 | 0 | 3.07 | 4.33 | 0 | 0.25 | 0.77 | 0.72 | 0 | 0.36 | 2.38 | 1.20 | 0.24 | 2.51 | 0.46 | 0.22 |
| 3.55 | 0 | 2.66 | 2.59 | 0 | 0.28 | 0.11 | 1.02 | 0 | 0.52 | 2.75 | 1.35 | 0.14 | 3.30 | 0.39 | 0.41 |
| 3.65 | 0 | 2.22 | 1.71 | 0 | 0.36 | 0.01 | 1.28 | 0 | 0.72 | 3.26 | 1.50 | 0.13 | 3.68 | 0.32 | 0.79 |
| 3.75 | 0 | 1.51 | 1.29 | 0 | 0.38 | 0 | 1.52 | 0 | 1.02 | 3.49 | 1.54 | 0.13 | 4.12 | 0.30 | 1.05 |
| 3.85 | 0 | 0.83 | 1.27 | 0 | 0.38 | 0 | 1.73 | 0 | 1.08 | 3.21 | 1.59 | 0.10 | 4.00 | 0.28 | 1.46 |
| 3.95 | 0 | 1.02 | 1.45 | 0 | 0.37 | 0 | 1.94 | 0 | 1.18 | 2.64 | 1.23 | 0.12 | 3.75 | 0.30 | 1.87 |
| 4.05 | 0 | 1.54 | 1.43 | 0 | 0.44 | 0.02 | 2.16 | 0 | 1.22 | 2.02 | 1.10 | 0.18 | 3.58 | 0.34 | 2.28 |
| 4.15 | 0 | 2.24 | 1.47 | 0 | 0.44 | 0.08 | 2.54 | 0 | 1.38 | 1.32 | 0.79 | 0.15 | 2.98 | 0.37 | 2.55 |
| 4.25 | 0 | 2.58 | 1.56 | 0 | 0.53 | 0.36 | 3.04 | 0 | 1.41 | 0.76 | 0.76 | 0.18 | 2.70 | 0.48 | 2.82 |
| 4.35 | 0.01 | 3.27 | 1.59 | 0 | 0.61 | 1.18 | 3.26 | 0 | 1.45 | 0.57 | 0.59 | 0.18 | 2.23 | 0.50 | 2.91 |
| 4.45 | 0.07 | 4.74 | 1.41 | 0 | 0.86 | 2.11 | 2.87 | 0 | 1.36 | 0.45 | 0.50 | 0.20 | 1.94 | 0.59 | 2.77 |
| 4.55 | 0.33 | 5.28 | 1.31 | 0 | 1.00 | 2.31 | 3.02 | 0.01 | 1.11 | 0.34 | 0.47 | 0.29 | 1.64 | 0.72 | 2.42 |
| 4.65 | 1.25 | 3.46 | 1.16 | 0 | 1.30 | 1.60 | 2.67 | 0.02 | 0.96 | 0.43 | 0.48 | 0.32 | 1.33 | 0.80 | 1.78 |
| 4.75 | 3.01 | 1.51 | 1.05 | 0 | 1.35 | 1.11 | 2.60 | 0.03 | 0.80 | 0.62 | 0.59 | 0.37 | 1.25 | 0.90 | 1.42 |
| 4.85 | 5.06 | 0.39 | 0.93 | 0 | 1.38 | 1.39 | 2.47 | 0.04 | 0.68 | 0.81 | 0.63 | 0.38 | 1.03 | 0.95 | 1.09 |
| 4.95 | 5.41 | 0.08 | 1.05 | 0 | 1.34 | 1.86 | 2.16 | 0.09 | 0.48 | 0.88 | 0.73 | 0.46 | 1.00 | 0.98 | 0.88 |
| 5.05 | 3.66 | 0.01 | 1.16 | 0.02 | 1.33 | 1.76 | 1.75 | 0.13 | 0.42 | 1.04 | 0.80 | 0.51 | 1.08 | 1.11 | 0.95 |
| 5.15 | 1.88 | 0 | 1.26 | 0.02 | 1.30 | 1.36 | 1.24 | 0.19 | 0.45 | 1.12 | 0.78 | 0.59 | 1.14 | 1.13 | 1.06 |
| 5.25 | 0.67 | 0.02 | 1.35 | 0.06 | 1.26 | 1.12 | 0.96 | 0.34 | 0.40 | 1.19 | 0.95 | 0.66 | 1.18 | 1.25 | 0.92 |
| 5.35 | 0.70 | 0.15 | 1.49 | 0.08 | 1.30 | 1.93 | 0.84 | 0.46 | 0.47 | 1.05 | 0.99 | 0.74 | 1.19 | 1.33 | 0.96 |
| 5.45 | 1.60 | 0.41 | 1.71 | 0.14 | 1.35 | 2.81 | 0.77 | 0.67 | 0.49 | 1.08 | 1.07 | 0.86 | 1.18 | 1.44 | 0.82 |
| 5.55 | 2.47 | 0.77 | 1.95 | 0.20 | 1.35 | 2.87 | 0.82 | 0.75 | 0.56 | 0.94 | 0.96 | 1.02 | 1.07 | 1.41 | 0.68 |
| 5.65 | 3.61 | 1.11 | 2.13 | 0.27 | 1.37 | 2.08 | 0.78 | 0.83 | 0.61 | 0.84 | 0.80 | 1.16 | 1.07 | 1.51 | 0.50 |
| 5.75 | 3.64 | 1.52 | 2.09 | 0.36 | 1.27 | 2.05 | 0.89 | 0.74 | 0.77 | 0.69 | 0.67 | 1.33 | 0.84 | 1.48 | 0.43 |
| 5.85 | 2.43 | 1.98 | 1.85 | 0.48 | 1.27 | 2.65 | 0.73 | 0.68 | 0.97 | 0.66 | 0.65 | 1.44 | 0.70 | 1.57 | 0.36 |
| 5.95 | 1.08 | 2.62 | 1.69 | 0.53 | 1.09 | 2.74 | 0.66 | 0.64 | 1.21 | 0.81 | 0.62 | 1.46 | 0.69 | 1.59 | 0.29 |

At 1025 K:

| r (Å) | O–O | O–Al | O–S | O–Cl | O–Ca | Al–Al | Al–S | Al–Cl | Al–Ca | S–S | S–Cl | S–Ca | Cl–Cl | Cl–Ca | Ca–Ca |
| --- | --- | --- | --- | --- | --- | --- | --- | --- | --- | --- | --- | --- | --- | --- | --- |
| 1.55 | 0 | 0.03 | 0 | 0 | 0 | 0 | 0 | 0 | 0 | 0 | 0 | 0 | 0 | 0 | 0 |
| 1.65 | 0 | 4.45 | 0 | 0 | 0 | 0 | 0 | 0 | 0 | 0 | 0 | 0 | 0 | 0 | 0 |
| 1.75 | 0 | 29.16 | 0 | 0 | 0 | 0 | 0 | 0 | 0 | 0 | 0 | 0 | 0 | 0 | 0 |
| 1.85 | 0 | 31.84 | 0 | 0 | 0 | 0 | 0 | 0 | 0 | 0 | 0 | 0 | 0 | 0 | 0 |
| 1.95 | 0 | 11.01 | 0 | 0 | 0 | 0 | 0.25 | 0 | 0 | 0 | 0 | 0 | 0 | 0 | 0 |
| 2.05 | 0 | 1.95 | 0 | 0 | 0 | 0 | 3.32 | 0 | 0 | 0 | 0 | 0 | 0 | 0 | 0 |
| 2.15 | 0 | 0.22 | 0 | 0 | 0 | 0 | 8.75 | 0 | 0 | 0 | 0 | 0 | 0 | 0 | 0 |
| 2.25 | 0 | 0.04 | 0 | 0 | 0 | 0 | 5.01 | 0 | 0 | 0 | 0 | 0 | 0 | 0 | 0 |
| 2.35 | 0.01 | 0 | 0 | 0 | 0 | 0 | 0.99 | 0 | 0 | 0 | 0 | 0.03 | 0 | 0.22 | 0 |
| 2.45 | 0.12 | 0 | 0 | 0 | 0.01 | 0 | 0.16 | 0 | 0 | 0 | 0 | 0.72 | 0 | 1.21 | 0 |
| 2.55 | 1.13 | 0 | 0 | 0 | 0 | 0 | 0.02 | 0 | 0 | 0 | 0 | 2.59 | 0 | 3.38 | 0 |
| 2.65 | 4.92 | 0.01 | 0.01 | 0 | 0.01 | 0 | 0.02 | 0 | 0 | 0 | 0 | 5.18 | 0 | 5.87 | 0 |
| 2.75 | 11.82 | 0.03 | 0.10 | 0 | 0.04 | 0.21 | 0.01 | 0 | 0 | 0 | 0 | 6.58 | 0 | 6.44 | 0 |
| 2.85 | 16.51 | 0.18 | 0.31 | 0 | 0.02 | 1.80 | 0.03 | 0 | 0 | 0 | 0 | 5.67 | 0.04 | 5.34 | 0 |
| 2.95 | 14.92 | 0.56 | 0.81 | 0 | 0.05 | 6.38 | 0.05 | 0 | 0 | 0.01 | 0.05 | 3.91 | 0.14 | 3.86 | 0 |
| 3.05 | 8.80 | 1.33 | 1.92 | 0 | 0.06 | 12.77 | 0.07 | 0 | 0.01 | 0.09 | 0.16 | 2.52 | 0.39 | 2.46 | 0 |
| 3.15 | 3.57 | 2.36 | 3.58 | 0 | 0.11 | 15.29 | 0.09 | 0 | 0.02 | 0.28 | 0.32 | 1.46 | 0.74 | 1.77 | 0 |
| 3.25 | 0.82 | 3.37 | 4.96 | 0 | 0.12 | 10.19 | 0.24 | 0 | 0.05 | 0.81 | 0.55 | 0.81 | 1.24 | 1.23 | 0.01 |
| 3.35 | 0.12 | 3.87 | 5.02 | 0 | 0.18 | 4.57 | 0.34 | 0 | 0.11 | 1.33 | 0.86 | 0.53 | 2.26 | 0.90 | 0.08 |
| 3.45 | 0.01 | 3.35 | 4.15 | 0 | 0.23 | 1.54 | 0.67 | 0 | 0.24 | 2.02 | 1.13 | 0.32 | 2.57 | 0.68 | 0.20 |
| 3.55 | 0 | 2.98 | 2.64 | 0 | 0.34 | 0.27 | 0.88 | 0 | 0.45 | 3.05 | 1.23 | 0.31 | 3.27 | 0.65 | 0.51 |
| 3.65 | 0 | 2.28 | 1.77 | 0 | 0.34 | 0.05 | 1.17 | 0 | 0.59 | 3.39 | 1.50 | 0.24 | 3.36 | 0.48 | 1.03 |
| 3.75 | 0 | 1.49 | 1.43 | 0 | 0.45 | 0 | 1.45 | 0 | 0.90 | 3.62 | 1.45 | 0.16 | 3.87 | 0.48 | 1.42 |
| 3.85 | 0 | 1.02 | 1.27 | 0 | 0.47 | 0 | 1.77 | 0 | 1.08 | 3.03 | 1.35 | 0.16 | 3.68 | 0.42 | 1.88 |
| 3.95 | 0 | 1.04 | 1.35 | 0 | 0.41 | 0 | 2.07 | 0 | 1.30 | 2.61 | 1.21 | 0.15 | 3.50 | 0.43 | 2.22 |
| 4.05 | 0 | 1.47 | 1.48 | 0 | 0.39 | 0.03 | 2.23 | 0 | 1.37 | 1.80 | 1.01 | 0.17 | 3.21 | 0.44 | 2.38 |
| 4.15 | 0 | 1.96 | 1.64 | 0 | 0.44 | 0.16 | 2.81 | 0 | 1.36 | 1.41 | 0.89 | 0.17 | 2.63 | 0.48 | 2.26 |
| 4.25 | 0 | 2.53 | 1.60 | 0 | 0.54 | 0.35 | 2.97 | 0 | 1.54 | 0.91 | 0.75 | 0.23 | 2.41 | 0.50 | 2.51 |
| 4.35 | 0.02 | 3.42 | 1.43 | 0 | 0.65 | 1.03 | 3.08 | 0 | 1.45 | 0.67 | 0.66 | 0.20 | 2.08 | 0.56 | 2.24 |
| 4.45 | 0.12 | 4.54 | 1.37 | 0 | 0.83 | 1.83 | 2.95 | 0 | 1.38 | 0.54 | 0.57 | 0.22 | 1.90 | 0.66 | 2.16 |
| 4.55 | 0.47 | 4.78 | 1.35 | 0 | 1.09 | 2.08 | 2.86 | 0 | 1.22 | 0.57 | 0.56 | 0.25 | 1.68 | 0.68 | 1.83 |
| 4.65 | 1.24 | 3.77 | 1.22 | 0 | 1.19 | 1.71 | 2.69 | 0.01 | 0.95 | 0.54 | 0.58 | 0.31 | 1.33 | 0.78 | 1.65 |
| 4.75 | 2.83 | 1.89 | 1.20 | 0 | 1.26 | 1.40 | 2.63 | 0.02 | 0.81 | 0.70 | 0.54 | 0.27 | 1.30 | 0.91 | 1.48 |
| 4.85 | 4.25 | 0.73 | 1.08 | 0 | 1.29 | 1.33 | 2.38 | 0.04 | 0.64 | 0.70 | 0.60 | 0.34 | 1.23 | 0.84 | 1.26 |
| 4.95 | 4.82 | 0.19 | 1.11 | 0.01 | 1.37 | 1.57 | 2.12 | 0.10 | 0.54 | 0.83 | 0.66 | 0.41 | 1.17 | 0.98 | 1.35 |
| 5.05 | 4.00 | 0.03 | 1.27 | 0.01 | 1.34 | 1.81 | 1.76 | 0.16 | 0.47 | 1.05 | 0.73 | 0.46 | 1.16 | 1.02 | 1.06 |
| 5.15 | 2.49 | 0.01 | 1.18 | 0.03 | 1.36 | 1.56 | 1.40 | 0.22 | 0.46 | 1.05 | 0.83 | 0.57 | 1.10 | 1.10 | 1.10 |
| 5.25 | 1.16 | 0.06 | 1.41 | 0.05 | 1.28 | 1.53 | 1.14 | 0.35 | 0.41 | 1.01 | 1.01 | 0.62 | 1.18 | 1.24 | 0.99 |
| 5.35 | 0.90 | 0.16 | 1.60 | 0.08 | 1.47 | 2.01 | 0.93 | 0.53 | 0.40 | 1.05 | 1.05 | 0.73 | 1.23 | 1.17 | 0.96 |
| 5.45 | 1.42 | 0.38 | 1.70 | 0.12 | 1.41 | 2.62 | 0.84 | 0.62 | 0.53 | 0.89 | 0.98 | 0.80 | 1.15 | 1.21 | 0.84 |
| 5.55 | 2.35 | 0.71 | 1.99 | 0.18 | 1.36 | 2.59 | 0.76 | 0.65 | 0.61 | 0.82 | 0.88 | 0.92 | 1.15 | 1.32 | 0.75 |
| 5.65 | 3.11 | 1.02 | 2.04 | 0.25 | 1.31 | 2.12 | 0.84 | 0.76 | 0.66 | 0.73 | 0.86 | 1.10 | 0.99 | 1.33 | 0.67 |
| 5.75 | 3.28 | 1.40 | 1.85 | 0.36 | 1.22 | 2.08 | 0.78 | 0.69 | 0.80 | 0.78 | 0.71 | 1.36 | 1.04 | 1.36 | 0.55 |
| 5.85 | 2.69 | 1.91 | 1.83 | 0.45 | 1.23 | 2.34 | 0.79 | 0.64 | 0.94 | 0.85 | 0.64 | 1.41 | 1.01 | 1.48 | 0.44 |
| 5.95 | 1.60 | 2.32 | 1.61 | 0.55 | 1.10 | 2.54 | 0.70 | 0.60 | 1.07 | 0.82 | 0.56 | 1.54 | 0.94 | 1.56 | 0.44 |

At 1275 K:

| r (Å) | O–O | O–Al | O–S | O–Cl | O–Ca | Al–Al | Al–S | Al–Cl | Al–Ca | S–S | S–Cl | S–Ca | Cl–Cl | Cl–Ca | Ca–Ca |
| --- | --- | --- | --- | --- | --- | --- | --- | --- | --- | --- | --- | --- | --- | --- | --- |
| 1.55 | 0 | 0.07 | 0 | 0 | 0 | 0 | 0 | 0 | 0 | 0 | 0 | 0 | 0 | 0 | 0 |
| 1.65 | 0 | 6.13 | 0 | 0 | 0 | 0 | 0 | 0 | 0 | 0 | 0 | 0 | 0 | 0 | 0 |
| 1.75 | 0 | 27.70 | 0 | 0 | 0 | 0 | 0 | 0 | 0 | 0 | 0 | 0 | 0 | 0 | 0 |
| 1.85 | 0 | 28.89 | 0 | 0 | 0 | 0 | 0.01 | 0 | 0 | 0 | 0 | 0 | 0 | 0 | 0 |
| 1.95 | 0 | 12.75 | 0 | 0 | 0 | 0 | 0.44 | 0 | 0 | 0 | 0 | 0 | 0 | 0 | 0 |
| 2.05 | 0 | 2.64 | 0 | 0 | 0 | 0 | 3.73 | 0 | 0 | 0 | 0 | 0 | 0 | 0 | 0 |
| 2.15 | 0 | 0.58 | 0 | 0 | 0.02 | 0 | 7.68 | 0 | 0 | 0 | 0 | 0 | 0 | 0 | 0 |
| 2.25 | 0 | 0.14 | 0 | 0 | 0.01 | 0 | 5.04 | 0 | 0 | 0 | 0 | 0 | 0 | 0.03 | 0 |
| 2.35 | 0.03 | 0.03 | 0 | 0 | 0.03 | 0 | 1.52 | 0 | 0 | 0 | 0 | 0.10 | 0 | 0.46 | 0 |
| 2.45 | 0.27 | 0.02 | 0 | 0 | 0.03 | 0 | 0.33 | 0 | 0 | 0 | 0 | 0.70 | 0 | 1.60 | 0 |
| 2.55 | 1.41 | 0.02 | 0.01 | 0 | 0.03 | 0.03 | 0.06 | 0 | 0 | 0 | 0 | 2.51 | 0 | 3.63 | 0 |
| 2.65 | 4.95 | 0.03 | 0.01 | 0 | 0.03 | 0.01 | 0.03 | 0 | 0 | 0 | 0 | 5.12 | 0.02 | 5.53 | 0 |
| 2.75 | 10.99 | 0.10 | 0.11 | 0 | 0.04 | 0.58 | 0.03 | 0 | 0 | 0 | 0.01 | 6.07 | 0.05 | 5.56 | 0 |
| 2.85 | 15.31 | 0.27 | 0.37 | 0 | 0.05 | 2.14 | 0.04 | 0 | 0 | 0.02 | 0.02 | 5.17 | 0.11 | 4.83 | 0 |
| 2.95 | 14.27 | 0.66 | 1.06 | 0 | 0.09 | 6.25 | 0.08 | 0 | 0.03 | 0.08 | 0.08 | 4.10 | 0.31 | 3.55 | 0 |
| 3.05 | 9.48 | 1.31 | 2.04 | 0 | 0.11 | 11.72 | 0.15 | 0 | 0.03 | 0.11 | 0.28 | 2.84 | 0.76 | 2.36 | 0.02 |
| 3.15 | 4.27 | 2.19 | 3.62 | 0 | 0.10 | 13.97 | 0.17 | 0 | 0.05 | 0.45 | 0.41 | 1.67 | 1.51 | 1.91 | 0.01 |
| 3.25 | 1.49 | 3.17 | 4.72 | 0 | 0.19 | 10.60 | 0.21 | 0 | 0.14 | 0.78 | 0.60 | 1.04 | 1.96 | 1.22 | 0.06 |
| 3.35 | 0.40 | 3.43 | 4.82 | 0 | 0.22 | 5.32 | 0.36 | 0 | 0.24 | 1.42 | 0.86 | 0.77 | 2.75 | 0.97 | 0.27 |
| 3.45 | 0.05 | 3.55 | 4.14 | 0 | 0.32 | 1.92 | 0.60 | 0 | 0.35 | 2.00 | 1.04 | 0.55 | 3.00 | 0.91 | 0.41 |
| 3.55 | 0.01 | 2.88 | 2.59 | 0 | 0.35 | 0.46 | 0.78 | 0 | 0.54 | 2.87 | 1.14 | 0.42 | 3.50 | 0.73 | 0.81 |
| 3.65 | 0.01 | 2.37 | 1.94 | 0 | 0.34 | 0.15 | 1.10 | 0 | 0.75 | 3.36 | 1.20 | 0.25 | 3.33 | 0.65 | 1.24 |
| 3.75 | 0 | 1.80 | 1.42 | 0 | 0.41 | 0.07 | 1.43 | 0 | 0.92 | 3.29 | 1.18 | 0.23 | 3.11 | 0.59 | 1.55 |
| 3.85 | 0.01 | 1.17 | 1.34 | 0 | 0.46 | 0.03 | 1.79 | 0 | 1.18 | 3.07 | 1.17 | 0.19 | 3.11 | 0.59 | 1.91 |
| 3.95 | 0 | 1.15 | 1.54 | 0 | 0.49 | 0.02 | 2.00 | 0 | 1.27 | 2.57 | 1.03 | 0.15 | 2.99 | 0.56 | 1.97 |
| 4.05 | 0 | 1.45 | 1.52 | 0 | 0.55 | 0.10 | 2.41 | 0 | 1.36 | 1.93 | 1.05 | 0.15 | 2.58 | 0.55 | 2.23 |
| 4.15 | 0 | 1.85 | 1.50 | 0 | 0.58 | 0.18 | 2.63 | 0 | 1.45 | 1.52 | 0.86 | 0.14 | 2.43 | 0.63 | 1.97 |
| 4.25 | 0.02 | 2.49 | 1.69 | 0 | 0.65 | 0.54 | 3.03 | 0 | 1.47 | 0.85 | 0.72 | 0.15 | 2.12 | 0.62 | 2.04 |
| 4.35 | 0.06 | 3.32 | 1.50 | 0 | 0.70 | 0.93 | 3.18 | 0.01 | 1.38 | 0.70 | 0.76 | 0.16 | 1.90 | 0.63 | 1.77 |
| 4.45 | 0.20 | 4.30 | 1.43 | 0 | 0.82 | 1.63 | 2.89 | 0.01 | 1.24 | 0.50 | 0.67 | 0.14 | 1.70 | 0.70 | 1.71 |
| 4.55 | 0.62 | 4.54 | 1.29 | 0.01 | 0.98 | 1.85 | 2.86 | 0.02 | 1.11 | 0.47 | 0.64 | 0.15 | 1.54 | 0.78 | 1.53 |
| 4.65 | 1.47 | 3.66 | 1.14 | 0.01 | 1.08 | 1.70 | 2.70 | 0.02 | 1.00 | 0.52 | 0.64 | 0.21 | 1.49 | 0.83 | 1.54 |
| 4.75 | 2.47 | 2.24 | 1.14 | 0.01 | 1.25 | 1.36 | 2.63 | 0.04 | 0.85 | 0.66 | 0.65 | 0.24 | 1.27 | 0.85 | 1.53 |
| 4.85 | 3.74 | 1.01 | 1.04 | 0.01 | 1.33 | 1.40 | 2.46 | 0.05 | 0.63 | 0.76 | 0.70 | 0.26 | 1.29 | 0.90 | 1.27 |
| 4.95 | 4.21 | 0.38 | 1.15 | 0.01 | 1.39 | 1.59 | 2.06 | 0.10 | 0.60 | 0.85 | 0.73 | 0.31 | 1.30 | 0.95 | 1.31 |
| 5.05 | 3.97 | 0.08 | 1.16 | 0.02 | 1.34 | 1.74 | 1.77 | 0.18 | 0.57 | 0.95 | 0.76 | 0.36 | 1.23 | 0.93 | 1.44 |
| 5.15 | 2.75 | 0.07 | 1.19 | 0.05 | 1.45 | 1.66 | 1.36 | 0.29 | 0.48 | 1.06 | 0.83 | 0.40 | 1.34 | 1.03 | 1.14 |
| 5.25 | 1.64 | 0.10 | 1.41 | 0.05 | 1.40 | 1.76 | 1.16 | 0.34 | 0.47 | 1.19 | 1.00 | 0.51 | 1.33 | 1.09 | 1.14 |
| 5.35 | 1.24 | 0.21 | 1.53 | 0.09 | 1.43 | 2.02 | 1.00 | 0.48 | 0.43 | 1.09 | 0.94 | 0.59 | 1.39 | 1.13 | 1.12 |
| 5.45 | 1.54 | 0.36 | 1.65 | 0.14 | 1.37 | 2.42 | 0.85 | 0.58 | 0.48 | 1.01 | 0.93 | 0.71 | 1.32 | 1.28 | 0.89 |
| 5.55 | 2.16 | 0.66 | 1.95 | 0.19 | 1.26 | 2.44 | 0.89 | 0.61 | 0.58 | 0.91 | 0.85 | 0.90 | 1.18 | 1.28 | 0.89 |
| 5.65 | 2.72 | 1.00 | 2.09 | 0.24 | 1.30 | 2.29 | 0.80 | 0.61 | 0.64 | 0.85 | 0.81 | 1.15 | 1.19 | 1.34 | 0.69 |
| 5.75 | 3.01 | 1.39 | 1.99 | 0.35 | 1.24 | 2.19 | 0.82 | 0.64 | 0.75 | 0.86 | 0.79 | 1.38 | 1.08 | 1.34 | 0.69 |
| 5.85 | 2.73 | 1.75 | 1.94 | 0.42 | 1.15 | 2.31 | 0.79 | 0.60 | 0.91 | 0.88 | 0.68 | 1.52 | 1.03 | 1.40 | 0.67 |
| 5.95 | 1.86 | 2.27 | 1.65 | 0.51 | 1.09 | 2.28 | 0.72 | 0.67 | 1.04 | 1.01 | 0.63 | 1.65 | 0.96 | 1.45 | 0.55 |

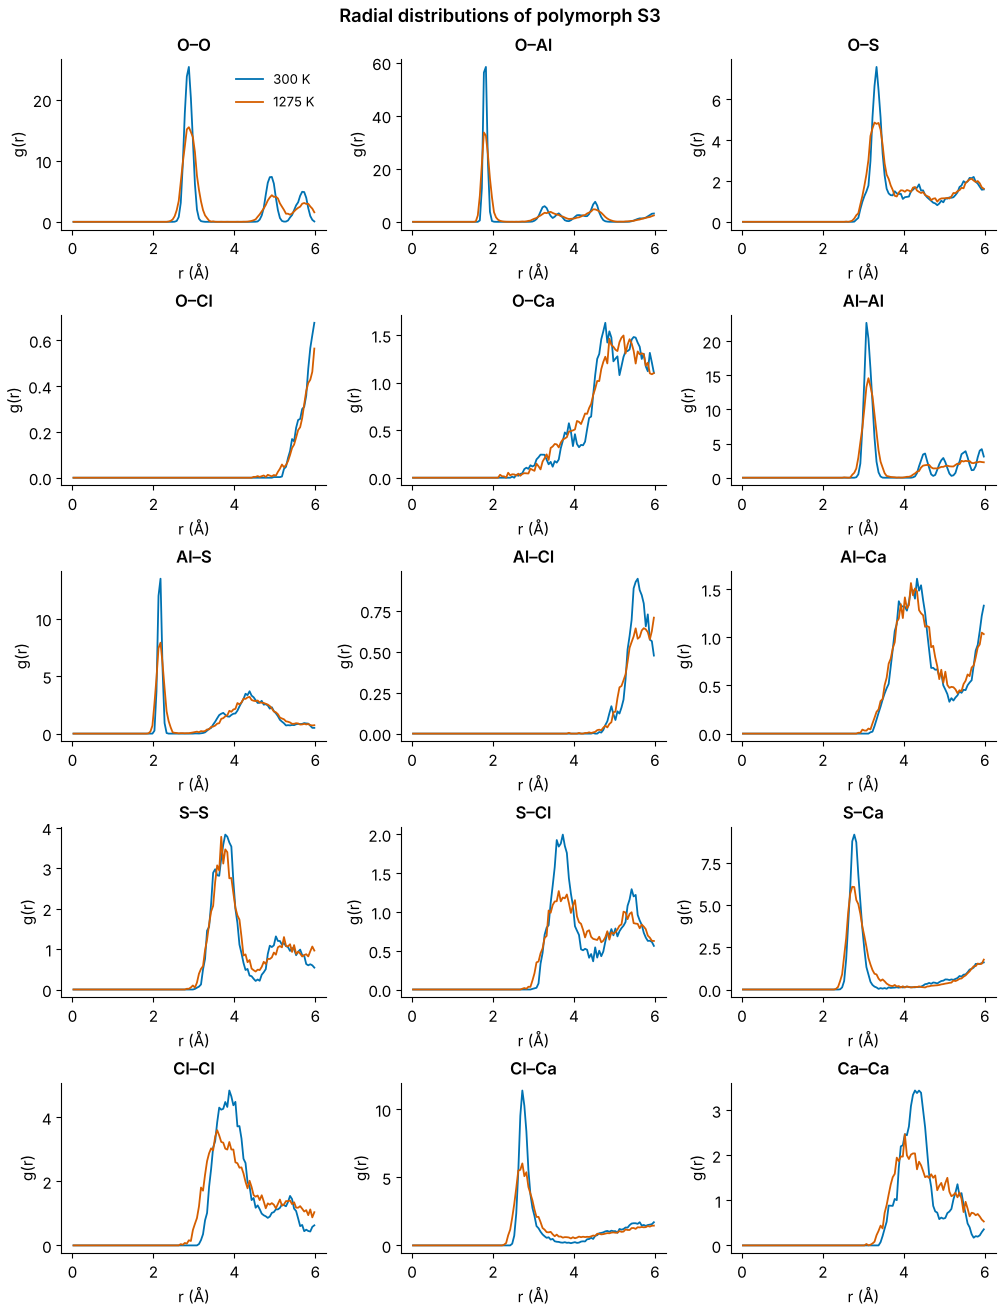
The radial distribution of each pair of elements in polymorph S3, at 300 and 1275 K.

The number of neighbours is the integral of 4πr²ρ g(r) out to the minimum after the first peak, on the finer steps. A peak under 0.8 doesn't count, and a pair is left out unless g(r), smoothed, then falls to under 1 and under 0.6 of the peak within the range gathered.

| T (K) | Pair | Peak (Å) | Height | Minimum (Å) | Of the second round the first | Of the first round the second |
| --- | --- | --- | --- | --- | --- | --- |
| 300 | O–O | 2.88 | 25.3 | 3.40 | 6.00 | 6.00 |
| 550 | O–O | 2.88 | 22.3 | 3.45 | 6.00 | 6.00 |
| 800 | O–O | 2.88 | 18.9 | 3.55 | 6.00 | 6.00 |
| 1025 | O–O | 2.88 | 17.1 | 3.65 | 6.00 | 6.00 |
| 1275 | O–O | 2.88 | 15.5 | 4.00 | 6.00 | 6.00 |
| 300 | O–Al | 1.83 | 58.4 | 2.20 | 3.00 | 3.00 |
| 550 | O–Al | 1.83 | 49.5 | 2.30 | 3.00 | 3.00 |
| 800 | O–Al | 1.83 | 40.7 | 2.35 | 3.00 | 3.00 |
| 1025 | O–Al | 1.83 | 37.3 | 2.45 | 3.00 | 3.00 |
| 1275 | O–Al | 1.78 | 33.7 | 2.55 | 2.99 | 2.99 |
| 300 | O–S | 3.33 | 7.6 | 4.85 | 6.59 | 6.59 |
| 550 | O–S | 3.33 | 6.3 | 4.90 | 6.67 | 6.67 |
| 800 | O–S | 3.38 | 5.6 | 4.85 | 6.55 | 6.55 |
| 300 | Al–Al | 3.08 | 22.7 | 3.65 | 6.00 | 6.00 |
| 550 | Al–Al | 3.12 | 18.8 | 3.75 | 6.00 | 6.00 |
| 800 | Al–Al | 3.12 | 16.7 | 3.80 | 6.00 | 6.00 |
| 1025 | Al–Al | 3.12 | 16.0 | 3.85 | 6.00 | 6.00 |
| 1275 | Al–Al | 3.12 | 14.6 | 3.95 | 5.99 | 5.99 |
| 300 | Al–S | 2.18 | 13.5 | 2.50 | 1.00 | 1.00 |
| 550 | Al–S | 2.12 | 10.5 | 2.55 | 1.00 | 1.00 |
| 800 | Al–S | 2.12 | 9.7 | 2.75 | 1.00 | 1.00 |
| 1025 | Al–S | 2.18 | 9.1 | 2.75 | 1.00 | 1.00 |
| 1275 | Al–S | 2.18 | 7.9 | 2.80 | 1.02 | 1.02 |
| 300 | Al–Ca | 4.33 | 1.6 | 5.20 | 3.67 | 3.67 |
| 550 | Al–Ca | 4.33 | 1.5 | 5.20 | 3.62 | 3.62 |
| 800 | Al–Ca | 4.33 | 1.6 | 5.30 | 3.73 | 3.73 |
| 1025 | Al–Ca | 4.28 | 1.6 | 5.30 | 3.71 | 3.71 |
| 1275 | Al–Ca | 4.17 | 1.6 | 5.35 | 3.86 | 3.86 |
| 300 | S–S | 3.78 | 3.8 | 4.55 | 4.29 | 4.29 |
| 550 | S–S | 3.68 | 3.7 | 4.55 | 4.27 | 4.27 |
| 800 | S–S | 3.78 | 3.6 | 4.60 | 4.30 | 4.30 |
| 1025 | S–S | 3.73 | 3.7 | 4.50 | 4.18 | 4.18 |
| 1275 | S–S | 3.68 | 3.8 | 4.55 | 4.17 | 4.17 |
| 300 | S–Cl | 3.73 | 2.0 | 4.50 | 2.35 | 2.35 |
| 550 | S–Cl | 3.62 | 1.9 | 4.60 | 2.46 | 2.46 |
| 800 | S–Cl | 3.83 | 1.7 | 4.55 | 2.36 | 2.36 |
| 1025 | S–Cl | 3.68 | 1.6 | 4.75 | 2.61 | 2.61 |
| 1275 | S–Cl | 3.62 | 1.3 | 4.70 | 2.45 | 2.45 |
| 300 | S–Ca | 2.78 | 9.2 | 3.50 | 2.85 | 2.85 |
| 550 | S–Ca | 2.73 | 8.2 | 3.75 | 2.89 | 2.89 |
| 800 | S–Ca | 2.78 | 7.5 | 3.85 | 2.89 | 2.89 |
| 1025 | S–Ca | 2.73 | 6.8 | 3.95 | 2.94 | 2.94 |
| 1275 | S–Ca | 2.73 | 6.1 | 4.25 | 3.10 | 3.10 |
| 300 | Cl–Cl | 3.88 | 4.8 | 4.85 | 8.06 | 8.06 |
| 300 | Cl–Ca | 2.73 | 11.4 | 3.95 | 3.47 | 3.47 |
| 550 | Cl–Ca | 2.73 | 8.9 | 3.90 | 3.43 | 3.43 |
| 800 | Cl–Ca | 2.73 | 7.6 | 3.90 | 3.37 | 3.37 |
| 1025 | Cl–Ca | 2.78 | 6.5 | 3.90 | 3.40 | 3.40 |
| 1275 | Cl–Ca | 2.73 | 6.0 | 3.95 | 3.42 | 3.42 |
| 300 | Ca–Ca | 4.28 | 3.4 | 5.00 | 5.89 | 5.89 |

### Vibrational spectra

Each element's spectrum is the power of the Fourier transform of its velocities, in overlapping windows of 4 ps, with the frequencies corrected for the time step. For comparison the 720 harmonic modes of the same box were found at 0 K by finite displacements, up to 24.1 THz, and none is imaginary beyond 0.3i THz. The difference between the two is from expansion and anharmonic motion.

The spectrum of O in 1/THz, smoothed by a Gaussian of σ = 0.30 THz, up to 27.2 THz and without the empty rows:

| THz | Harmonic | 300 K | 550 K | 800 K | 1025 K | 1275 K |
| --- | --- | --- | --- | --- | --- | --- |
| 0.25 | 0.002 | 0.000 | 0.000 | 0.000 | 0.000 | 0.001 |
| 0.75 | 0.001 | 0.002 | 0.002 | 0.002 | 0.002 | 0.003 |
| 1.25 | 0.005 | 0.004 | 0.004 | 0.005 | 0.005 | 0.006 |
| 1.75 | 0.007 | 0.007 | 0.007 | 0.008 | 0.007 | 0.008 |
| 2.25 | 0.010 | 0.011 | 0.010 | 0.011 | 0.010 | 0.011 |
| 2.75 | 0.011 | 0.013 | 0.013 | 0.013 | 0.014 | 0.014 |
| 3.25 | 0.013 | 0.014 | 0.015 | 0.015 | 0.018 | 0.017 |
| 3.75 | 0.019 | 0.021 | 0.021 | 0.020 | 0.022 | 0.022 |
| 4.25 | 0.025 | 0.027 | 0.027 | 0.027 | 0.026 | 0.025 |
| 4.75 | 0.027 | 0.028 | 0.027 | 0.029 | 0.025 | 0.027 |
| 5.25 | 0.029 | 0.031 | 0.030 | 0.030 | 0.027 | 0.029 |
| 5.75 | 0.029 | 0.030 | 0.031 | 0.030 | 0.028 | 0.030 |
| 6.25 | 0.030 | 0.032 | 0.034 | 0.034 | 0.035 | 0.039 |
| 6.75 | 0.044 | 0.043 | 0.049 | 0.045 | 0.048 | 0.050 |
| 7.25 | 0.054 | 0.050 | 0.056 | 0.050 | 0.049 | 0.052 |
| 7.75 | 0.049 | 0.047 | 0.048 | 0.047 | 0.050 | 0.053 |
| 8.25 | 0.052 | 0.051 | 0.048 | 0.045 | 0.051 | 0.051 |
| 8.75 | 0.047 | 0.054 | 0.049 | 0.047 | 0.050 | 0.053 |
| 9.25 | 0.054 | 0.066 | 0.060 | 0.065 | 0.066 | 0.068 |
| 9.75 | 0.079 | 0.095 | 0.077 | 0.084 | 0.085 | 0.084 |
| 10.25 | 0.080 | 0.089 | 0.077 | 0.078 | 0.075 | 0.072 |
| 10.75 | 0.063 | 0.061 | 0.069 | 0.068 | 0.065 | 0.059 |
| 11.25 | 0.058 | 0.049 | 0.054 | 0.054 | 0.054 | 0.048 |
| 11.75 | 0.039 | 0.033 | 0.037 | 0.038 | 0.044 | 0.036 |
| 12.25 | 0.031 | 0.027 | 0.028 | 0.028 | 0.032 | 0.028 |
| 12.75 | 0.021 | 0.022 | 0.020 | 0.023 | 0.023 | 0.022 |
| 13.25 | 0.016 | 0.015 | 0.015 | 0.017 | 0.017 | 0.019 |
| 13.75 | 0.010 | 0.013 | 0.013 | 0.015 | 0.015 | 0.017 |
| 14.25 | 0.011 | 0.013 | 0.014 | 0.015 | 0.015 | 0.017 |
| 14.75 | 0.013 | 0.013 | 0.014 | 0.014 | 0.014 | 0.018 |
| 15.25 | 0.010 | 0.010 | 0.012 | 0.012 | 0.013 | 0.018 |
| 15.75 | 0.006 | 0.007 | 0.010 | 0.014 | 0.018 | 0.022 |
| 16.25 | 0.007 | 0.011 | 0.015 | 0.018 | 0.021 | 0.025 |
| 16.75 | 0.015 | 0.015 | 0.017 | 0.019 | 0.021 | 0.027 |
| 17.25 | 0.013 | 0.014 | 0.014 | 0.017 | 0.024 | 0.034 |
| 17.75 | 0.010 | 0.011 | 0.013 | 0.020 | 0.035 | 0.048 |
| 18.25 | 0.004 | 0.008 | 0.021 | 0.041 | 0.056 | 0.069 |
| 18.75 | 0.002 | 0.023 | 0.058 | 0.081 | 0.083 | 0.082 |
| 19.25 | 0.031 | 0.076 | 0.098 | 0.103 | 0.091 | 0.085 |
| 19.75 | 0.101 | 0.111 | 0.108 | 0.094 | 0.083 | 0.082 |
| 20.25 | 0.119 | 0.119 | 0.098 | 0.083 | 0.076 | 0.080 |
| 20.75 | 0.120 | 0.101 | 0.084 | 0.082 | 0.083 | 0.081 |
| 21.25 | 0.092 | 0.082 | 0.089 | 0.100 | 0.098 | 0.084 |
| 21.75 | 0.094 | 0.099 | 0.111 | 0.107 | 0.099 | 0.078 |
| 22.25 | 0.121 | 0.116 | 0.114 | 0.092 | 0.079 | 0.061 |
| 22.75 | 0.127 | 0.105 | 0.086 | 0.063 | 0.048 | 0.037 |
| 23.25 | 0.110 | 0.073 | 0.047 | 0.029 | 0.024 | 0.021 |
| 23.75 | 0.068 | 0.032 | 0.018 | 0.013 | 0.013 | 0.013 |
| 24.25 | 0.015 | 0.009 | 0.007 | 0.008 | 0.008 | 0.009 |
| 24.75 | 0.001 | 0.003 | 0.004 | 0.005 | 0.006 | 0.007 |
| 25.25 | 0.000 | 0.002 | 0.003 | 0.004 | 0.005 | 0.006 |
| 25.75 | 0.000 | 0.001 | 0.002 | 0.003 | 0.004 | 0.005 |
| 26.25 | 0.000 | 0.001 | 0.002 | 0.003 | 0.003 | 0.004 |
| 26.75 | 0.000 | 0.001 | 0.002 | 0.002 | 0.003 | 0.004 |
| 27.25 | 0.000 | 0.001 | 0.002 | 0.002 | 0.003 | 0.003 |

The spectrum of Al in 1/THz, smoothed by a Gaussian of σ = 0.30 THz, up to 27.2 THz and without the empty rows:

| THz | Harmonic | 300 K | 550 K | 800 K | 1025 K | 1275 K |
| --- | --- | --- | --- | --- | --- | --- |
| 0.25 | 0.004 | 0.000 | 0.000 | 0.001 | 0.001 | 0.001 |
| 0.75 | 0.002 | 0.003 | 0.003 | 0.004 | 0.004 | 0.005 |
| 1.25 | 0.008 | 0.007 | 0.007 | 0.009 | 0.008 | 0.010 |
| 1.75 | 0.011 | 0.011 | 0.011 | 0.013 | 0.011 | 0.014 |
| 2.25 | 0.016 | 0.018 | 0.017 | 0.019 | 0.016 | 0.018 |
| 2.75 | 0.019 | 0.021 | 0.021 | 0.022 | 0.024 | 0.024 |
| 3.25 | 0.022 | 0.023 | 0.025 | 0.027 | 0.030 | 0.030 |
| 3.75 | 0.034 | 0.036 | 0.036 | 0.035 | 0.039 | 0.037 |
| 4.25 | 0.043 | 0.046 | 0.045 | 0.046 | 0.045 | 0.044 |
| 4.75 | 0.048 | 0.049 | 0.047 | 0.053 | 0.046 | 0.050 |
| 5.25 | 0.052 | 0.054 | 0.056 | 0.056 | 0.052 | 0.055 |
| 5.75 | 0.052 | 0.054 | 0.059 | 0.055 | 0.053 | 0.057 |
| 6.25 | 0.051 | 0.056 | 0.058 | 0.060 | 0.058 | 0.064 |
| 6.75 | 0.064 | 0.063 | 0.071 | 0.069 | 0.069 | 0.074 |
| 7.25 | 0.070 | 0.064 | 0.072 | 0.066 | 0.064 | 0.068 |
| 7.75 | 0.051 | 0.050 | 0.053 | 0.054 | 0.058 | 0.059 |
| 8.25 | 0.050 | 0.053 | 0.053 | 0.050 | 0.058 | 0.053 |
| 8.75 | 0.047 | 0.057 | 0.047 | 0.044 | 0.051 | 0.045 |
| 9.25 | 0.041 | 0.049 | 0.039 | 0.041 | 0.045 | 0.042 |
| 9.75 | 0.041 | 0.047 | 0.041 | 0.045 | 0.049 | 0.048 |
| 10.25 | 0.048 | 0.053 | 0.051 | 0.050 | 0.054 | 0.050 |
| 10.75 | 0.054 | 0.053 | 0.055 | 0.050 | 0.049 | 0.044 |
| 11.25 | 0.042 | 0.038 | 0.038 | 0.036 | 0.035 | 0.034 |
| 11.75 | 0.022 | 0.022 | 0.026 | 0.029 | 0.035 | 0.032 |
| 12.25 | 0.023 | 0.025 | 0.031 | 0.033 | 0.042 | 0.038 |
| 12.75 | 0.037 | 0.040 | 0.039 | 0.040 | 0.044 | 0.041 |
| 13.25 | 0.040 | 0.037 | 0.035 | 0.036 | 0.040 | 0.043 |
| 13.75 | 0.026 | 0.036 | 0.037 | 0.046 | 0.044 | 0.050 |
| 14.25 | 0.041 | 0.049 | 0.052 | 0.056 | 0.054 | 0.060 |
| 14.75 | 0.058 | 0.058 | 0.060 | 0.059 | 0.056 | 0.065 |
| 15.25 | 0.053 | 0.052 | 0.060 | 0.059 | 0.063 | 0.077 |
| 15.75 | 0.052 | 0.052 | 0.069 | 0.080 | 0.098 | 0.100 |
| 16.25 | 0.073 | 0.092 | 0.115 | 0.118 | 0.118 | 0.101 |
| 16.75 | 0.152 | 0.132 | 0.120 | 0.108 | 0.088 | 0.073 |
| 17.25 | 0.121 | 0.101 | 0.073 | 0.061 | 0.050 | 0.046 |
| 17.75 | 0.070 | 0.056 | 0.040 | 0.031 | 0.030 | 0.033 |
| 18.25 | 0.030 | 0.021 | 0.018 | 0.024 | 0.028 | 0.033 |
| 18.75 | 0.003 | 0.012 | 0.024 | 0.032 | 0.033 | 0.032 |
| 19.25 | 0.012 | 0.028 | 0.036 | 0.038 | 0.033 | 0.030 |
| 19.75 | 0.036 | 0.040 | 0.038 | 0.033 | 0.028 | 0.027 |
| 20.25 | 0.042 | 0.041 | 0.032 | 0.026 | 0.023 | 0.024 |
| 20.75 | 0.042 | 0.032 | 0.024 | 0.023 | 0.023 | 0.024 |
| 21.25 | 0.028 | 0.022 | 0.022 | 0.027 | 0.027 | 0.027 |
| 21.75 | 0.023 | 0.024 | 0.029 | 0.032 | 0.031 | 0.027 |
| 22.25 | 0.028 | 0.032 | 0.036 | 0.033 | 0.029 | 0.022 |
| 22.75 | 0.037 | 0.037 | 0.032 | 0.025 | 0.018 | 0.014 |
| 23.25 | 0.042 | 0.029 | 0.019 | 0.012 | 0.010 | 0.009 |
| 23.75 | 0.028 | 0.013 | 0.007 | 0.006 | 0.005 | 0.006 |
| 24.25 | 0.006 | 0.004 | 0.003 | 0.003 | 0.004 | 0.004 |
| 24.75 | 0.000 | 0.001 | 0.002 | 0.002 | 0.003 | 0.003 |
| 25.25 | 0.000 | 0.001 | 0.001 | 0.002 | 0.002 | 0.003 |
| 25.75 | 0.000 | 0.001 | 0.001 | 0.002 | 0.002 | 0.002 |
| 26.25 | 0.000 | 0.001 | 0.001 | 0.001 | 0.002 | 0.002 |
| 26.75 | 0.000 | 0.000 | 0.001 | 0.001 | 0.002 | 0.002 |
| 27.25 | 0.000 | 0.000 | 0.001 | 0.001 | 0.001 | 0.002 |

The spectrum of S in 1/THz, smoothed by a Gaussian of σ = 0.30 THz, up to 27.2 THz and without the empty rows:

| THz | Harmonic | 300 K | 550 K | 800 K | 1025 K | 1275 K |
| --- | --- | --- | --- | --- | --- | --- |
| 0.25 | 0.004 | 0.002 | 0.002 | 0.002 | 0.003 | 0.004 |
| 0.75 | 0.004 | 0.009 | 0.009 | 0.011 | 0.015 | 0.014 |
| 1.25 | 0.019 | 0.023 | 0.023 | 0.030 | 0.036 | 0.034 |
| 1.75 | 0.043 | 0.046 | 0.045 | 0.056 | 0.058 | 0.053 |
| 2.25 | 0.067 | 0.071 | 0.068 | 0.073 | 0.074 | 0.069 |
| 2.75 | 0.079 | 0.084 | 0.081 | 0.084 | 0.088 | 0.088 |
| 3.25 | 0.083 | 0.089 | 0.089 | 0.096 | 0.101 | 0.103 |
| 3.75 | 0.089 | 0.097 | 0.105 | 0.103 | 0.114 | 0.114 |
| 4.25 | 0.105 | 0.112 | 0.116 | 0.121 | 0.118 | 0.121 |
| 4.75 | 0.129 | 0.130 | 0.123 | 0.133 | 0.119 | 0.126 |
| 5.25 | 0.130 | 0.134 | 0.133 | 0.130 | 0.118 | 0.129 |
| 5.75 | 0.128 | 0.132 | 0.141 | 0.130 | 0.118 | 0.123 |
| 6.25 | 0.123 | 0.121 | 0.130 | 0.120 | 0.114 | 0.114 |
| 6.75 | 0.120 | 0.117 | 0.123 | 0.113 | 0.104 | 0.110 |
| 7.25 | 0.123 | 0.116 | 0.114 | 0.103 | 0.091 | 0.100 |
| 7.75 | 0.101 | 0.094 | 0.087 | 0.082 | 0.081 | 0.088 |
| 8.25 | 0.075 | 0.077 | 0.069 | 0.064 | 0.072 | 0.073 |
| 8.75 | 0.061 | 0.061 | 0.052 | 0.051 | 0.061 | 0.055 |
| 9.25 | 0.048 | 0.048 | 0.042 | 0.044 | 0.049 | 0.042 |
| 9.75 | 0.050 | 0.045 | 0.040 | 0.041 | 0.044 | 0.038 |
| 10.25 | 0.043 | 0.039 | 0.039 | 0.039 | 0.040 | 0.035 |
| 10.75 | 0.036 | 0.033 | 0.038 | 0.039 | 0.038 | 0.035 |
| 11.25 | 0.034 | 0.029 | 0.034 | 0.034 | 0.035 | 0.033 |
| 11.75 | 0.024 | 0.022 | 0.026 | 0.028 | 0.034 | 0.030 |
| 12.25 | 0.023 | 0.023 | 0.026 | 0.027 | 0.032 | 0.027 |
| 12.75 | 0.027 | 0.027 | 0.024 | 0.025 | 0.026 | 0.023 |
| 13.25 | 0.024 | 0.020 | 0.018 | 0.019 | 0.020 | 0.020 |
| 13.75 | 0.012 | 0.016 | 0.016 | 0.019 | 0.019 | 0.021 |
| 14.25 | 0.018 | 0.020 | 0.021 | 0.022 | 0.022 | 0.023 |
| 14.75 | 0.026 | 0.024 | 0.023 | 0.023 | 0.021 | 0.022 |
| 15.25 | 0.023 | 0.019 | 0.020 | 0.020 | 0.019 | 0.022 |
| 15.75 | 0.015 | 0.013 | 0.018 | 0.020 | 0.024 | 0.026 |
| 16.25 | 0.015 | 0.021 | 0.026 | 0.027 | 0.029 | 0.025 |
| 16.75 | 0.033 | 0.029 | 0.028 | 0.025 | 0.022 | 0.019 |
| 17.25 | 0.027 | 0.024 | 0.020 | 0.016 | 0.013 | 0.012 |
| 17.75 | 0.020 | 0.016 | 0.012 | 0.008 | 0.006 | 0.006 |
| 18.25 | 0.009 | 0.006 | 0.004 | 0.004 | 0.004 | 0.004 |
| 18.75 | 0.001 | 0.002 | 0.002 | 0.002 | 0.003 | 0.003 |
| 19.25 | 0.000 | 0.001 | 0.002 | 0.002 | 0.002 | 0.002 |
| 19.75 | 0.001 | 0.001 | 0.001 | 0.001 | 0.002 | 0.002 |
| 20.25 | 0.001 | 0.001 | 0.001 | 0.001 | 0.001 | 0.001 |
| 20.75 | 0.001 | 0.001 | 0.001 | 0.001 | 0.001 | 0.001 |
| 21.25 | 0.001 | 0.001 | 0.001 | 0.001 | 0.001 | 0.001 |
| 21.75 | 0.000 | 0.001 | 0.001 | 0.001 | 0.001 | 0.001 |
| 22.25 | 0.001 | 0.001 | 0.001 | 0.001 | 0.001 | 0.001 |
| 22.75 | 0.001 | 0.001 | 0.001 | 0.001 | 0.001 | 0.001 |
| 23.25 | 0.001 | 0.001 | 0.001 | 0.001 | 0.001 | 0.001 |
| 23.75 | 0.001 | 0.000 | 0.000 | 0.000 | 0.000 | 0.000 |

The spectrum of Cl in 1/THz, smoothed by a Gaussian of σ = 0.30 THz, up to 27.2 THz and without the empty rows:

| THz | Harmonic | 300 K | 550 K | 800 K | 1025 K | 1275 K |
| --- | --- | --- | --- | --- | --- | --- |
| 0.25 | 0.005 | 0.006 | 0.005 | 0.009 | 0.016 | 0.038 |
| 0.75 | 0.016 | 0.034 | 0.029 | 0.041 | 0.055 | 0.076 |
| 1.25 | 0.083 | 0.088 | 0.082 | 0.095 | 0.105 | 0.117 |
| 1.75 | 0.145 | 0.133 | 0.142 | 0.143 | 0.141 | 0.143 |
| 2.25 | 0.164 | 0.170 | 0.176 | 0.183 | 0.166 | 0.166 |
| 2.75 | 0.175 | 0.177 | 0.184 | 0.197 | 0.182 | 0.183 |
| 3.25 | 0.166 | 0.174 | 0.188 | 0.195 | 0.183 | 0.178 |
| 3.75 | 0.170 | 0.172 | 0.184 | 0.170 | 0.175 | 0.162 |
| 4.25 | 0.160 | 0.166 | 0.163 | 0.154 | 0.162 | 0.148 |
| 4.75 | 0.151 | 0.156 | 0.142 | 0.148 | 0.154 | 0.134 |
| 5.25 | 0.147 | 0.139 | 0.127 | 0.133 | 0.136 | 0.121 |
| 5.75 | 0.123 | 0.120 | 0.124 | 0.120 | 0.118 | 0.103 |
| 6.25 | 0.112 | 0.106 | 0.115 | 0.103 | 0.097 | 0.089 |
| 6.75 | 0.093 | 0.100 | 0.097 | 0.086 | 0.079 | 0.076 |
| 7.25 | 0.095 | 0.091 | 0.081 | 0.067 | 0.061 | 0.064 |
| 7.75 | 0.087 | 0.068 | 0.058 | 0.048 | 0.045 | 0.052 |
| 8.25 | 0.059 | 0.042 | 0.035 | 0.032 | 0.033 | 0.038 |
| 8.75 | 0.027 | 0.021 | 0.021 | 0.021 | 0.023 | 0.027 |
| 9.25 | 0.010 | 0.011 | 0.012 | 0.014 | 0.016 | 0.019 |
| 9.75 | 0.004 | 0.007 | 0.008 | 0.010 | 0.011 | 0.013 |
| 10.25 | 0.001 | 0.004 | 0.006 | 0.007 | 0.008 | 0.010 |
| 10.75 | 0.001 | 0.003 | 0.004 | 0.005 | 0.006 | 0.007 |
| 11.25 | 0.000 | 0.002 | 0.003 | 0.004 | 0.005 | 0.005 |
| 11.75 | 0.000 | 0.002 | 0.003 | 0.003 | 0.004 | 0.004 |
| 12.25 | 0.000 | 0.001 | 0.002 | 0.003 | 0.003 | 0.003 |
| 12.75 | 0.000 | 0.001 | 0.002 | 0.002 | 0.002 | 0.003 |
| 13.25 | 0.000 | 0.001 | 0.001 | 0.002 | 0.002 | 0.002 |
| 13.75 | 0.000 | 0.001 | 0.001 | 0.001 | 0.002 | 0.002 |
| 14.25 | 0.000 | 0.001 | 0.001 | 0.001 | 0.001 | 0.002 |
| 14.75 | 0.000 | 0.000 | 0.001 | 0.001 | 0.001 | 0.001 |
| 15.25 | 0.000 | 0.000 | 0.001 | 0.001 | 0.001 | 0.001 |
| 15.75 | 0.000 | 0.000 | 0.000 | 0.001 | 0.001 | 0.001 |
| 16.25 | 0.000 | 0.000 | 0.000 | 0.000 | 0.001 | 0.001 |
| 16.75 | 0.000 | 0.000 | 0.000 | 0.000 | 0.000 | 0.001 |

The spectrum of Ca in 1/THz, smoothed by a Gaussian of σ = 0.30 THz, up to 27.2 THz and without the empty rows:

| THz | Harmonic | 300 K | 550 K | 800 K | 1025 K | 1275 K |
| --- | --- | --- | --- | --- | --- | --- |
| 0.25 | 0.006 | 0.003 | 0.003 | 0.005 | 0.012 | 0.020 |
| 0.75 | 0.009 | 0.020 | 0.020 | 0.024 | 0.040 | 0.046 |
| 1.25 | 0.045 | 0.054 | 0.053 | 0.061 | 0.082 | 0.083 |
| 1.75 | 0.085 | 0.087 | 0.094 | 0.104 | 0.119 | 0.118 |
| 2.25 | 0.128 | 0.136 | 0.145 | 0.144 | 0.141 | 0.141 |
| 2.75 | 0.163 | 0.165 | 0.165 | 0.160 | 0.151 | 0.153 |
| 3.25 | 0.151 | 0.155 | 0.151 | 0.156 | 0.144 | 0.151 |
| 3.75 | 0.126 | 0.127 | 0.131 | 0.130 | 0.131 | 0.138 |
| 4.25 | 0.107 | 0.110 | 0.112 | 0.114 | 0.116 | 0.124 |
| 4.75 | 0.102 | 0.109 | 0.108 | 0.114 | 0.109 | 0.114 |
| 5.25 | 0.106 | 0.107 | 0.108 | 0.113 | 0.104 | 0.108 |
| 5.75 | 0.104 | 0.106 | 0.116 | 0.118 | 0.112 | 0.106 |
| 6.25 | 0.106 | 0.111 | 0.125 | 0.122 | 0.119 | 0.101 |
| 6.75 | 0.124 | 0.137 | 0.140 | 0.127 | 0.117 | 0.103 |
| 7.25 | 0.152 | 0.146 | 0.138 | 0.117 | 0.107 | 0.104 |
| 7.75 | 0.154 | 0.128 | 0.115 | 0.101 | 0.093 | 0.096 |
| 8.25 | 0.130 | 0.105 | 0.084 | 0.078 | 0.078 | 0.078 |
| 8.75 | 0.078 | 0.066 | 0.055 | 0.058 | 0.062 | 0.057 |
| 9.25 | 0.045 | 0.043 | 0.039 | 0.042 | 0.044 | 0.039 |
| 9.75 | 0.034 | 0.029 | 0.027 | 0.030 | 0.030 | 0.026 |
| 10.25 | 0.020 | 0.018 | 0.019 | 0.020 | 0.021 | 0.019 |
| 10.75 | 0.009 | 0.011 | 0.013 | 0.014 | 0.014 | 0.014 |
| 11.25 | 0.004 | 0.007 | 0.009 | 0.011 | 0.011 | 0.011 |
| 11.75 | 0.002 | 0.005 | 0.007 | 0.008 | 0.009 | 0.009 |
| 12.25 | 0.002 | 0.003 | 0.005 | 0.006 | 0.007 | 0.007 |
| 12.75 | 0.001 | 0.003 | 0.004 | 0.005 | 0.005 | 0.005 |
| 13.25 | 0.000 | 0.002 | 0.003 | 0.004 | 0.004 | 0.004 |
| 13.75 | 0.000 | 0.001 | 0.002 | 0.003 | 0.003 | 0.004 |
| 14.25 | 0.000 | 0.001 | 0.002 | 0.002 | 0.003 | 0.003 |
| 14.75 | 0.000 | 0.001 | 0.001 | 0.002 | 0.002 | 0.002 |
| 15.25 | 0.000 | 0.001 | 0.001 | 0.001 | 0.002 | 0.002 |
| 15.75 | 0.000 | 0.001 | 0.001 | 0.001 | 0.001 | 0.002 |
| 16.25 | 0.000 | 0.000 | 0.001 | 0.001 | 0.001 | 0.001 |
| 16.75 | 0.000 | 0.000 | 0.001 | 0.001 | 0.001 | 0.001 |
| 17.25 | 0.000 | 0.000 | 0.000 | 0.001 | 0.001 | 0.001 |
| 17.75 | 0.000 | 0.000 | 0.000 | 0.000 | 0.001 | 0.001 |
| 18.25 | 0.000 | 0.000 | 0.000 | 0.000 | 0.000 | 0.001 |

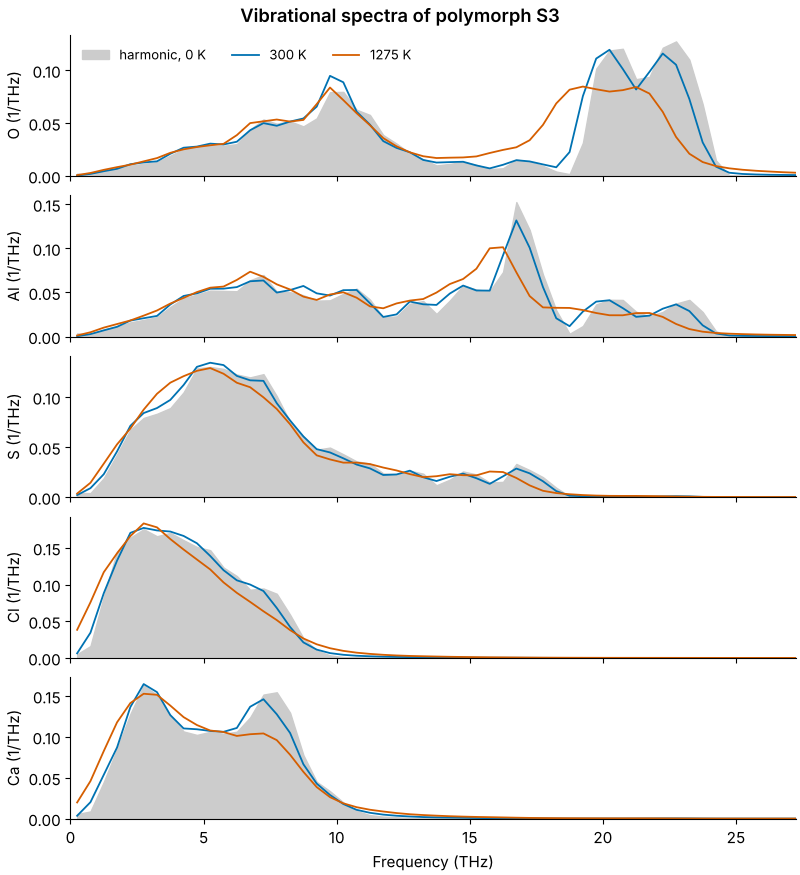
Each element's vibrational spectrum in polymorph S3, from its velocities at 300 and 1275 K, over the harmonic spectrum of the same box at 0 K (grey). Each curve has an area of 1.

Each element's mean frequency is the first moment of its spectrum before smoothing, from 0.2 THz to a quarter above the highest harmonic mode. Broad tails count in it, so it can rise while the peaks fall. The table has it in THz, with the error from the scatter between parts of the run, and its change from the harmonic one.

| Element | Harmonic | 300 K | 550 K | 800 K | 1025 K | 1275 K |
| --- | --- | --- | --- | --- | --- | --- |
| O | 15.42 | 15.05 ± 0.13 (−2.4%) | 14.98 ± 0.14 (−2.9%) | 14.78 ± 0.17 (−4.2%) | 14.62 ± 0.18 (−5.2%) | 14.42 ± 0.10 (−6.5%) |
| Al | 12.88 | 12.63 ± 0.14 (−2.0%) | 12.50 ± 0.03 (−2.9%) | 12.38 ± 0.09 (−3.9%) | 12.27 ± 0.09 (−4.8%) | 12.11 ± 0.07 (−6.0%) |
| S | 7.32 | 7.16 ± 0.07 (−2.2%) | 7.17 ± 0.04 (−2.0%) | 7.07 ± 0.05 (−3.4%) | 7.09 ± 0.03 (−3.1%) | 7.03 ± 0.06 (−4.0%) |
| Cl | 4.43 | 4.38 ± 0.03 (−1.1%) | 4.36 ± 0.02 (−1.5%) | 4.26 ± 0.03 (−3.8%) | 4.25 ± 0.02 (−3.9%) | 4.20 ± 0.03 (−5.1%) |
| Ca | 5.38 | 5.29 ± 0.02 (−1.6%) | 5.25 ± 0.01 (−2.5%) | 5.21 ± 0.03 (−3.3%) | 5.11 ± 0.01 (−5.0%) | 5.03 ± 0.03 (−6.5%) |

## The melt of CaAlSClO

Classical molecular dynamics of the melt in a learned interatomic potential, with diffusion from mean squared displacements and viscosity from the Green–Kubo relation. A melt has no memory of a polymorph, so this holds for the composition. The box holds 240 atoms for 82 ps, so the melt cannot part into two liquids or lose a gas as a real one might, and diffusion in so small a box is somewhat too slow. The nuclei are classical, and the potential has no explicit electrons.

A box of 240 atoms was melted at 2400 K and drawn out into a cube. Copies were run at 1.05, 1.2 and 1.35 times 1390 K, a working value that was set from the runs on polymorph S3 and is not a melting point. Each settled for 12 ps and was measured for 20 ps at zero pressure, and then ran for 50 ps at its mean volume with a weak thermostat. The time step was 2 fs.

A run is left out if it swelled to over 2.5 times the volume of the crystal at rest, as when something boils off, or if its volume drifted steadily by over 6% from the first three tenths of the measured stretch to the last three. So is any run hotter than one that swelled.

| T (K) | Volume over the crystal's | Drift (%) | Kept |
| --- | --- | --- | --- |
| 1460 | 1.10 ± 0.01 | -1.1 | yes |
| 1670 | 1.12 ± 0.01 | -2.4 | yes |
| 1880 | 1.16 ± 0.02 | 4.7 | yes |

At 1880 K the volume still changed by over 3%, so the values there are rough.

### Density and heat capacity

The enthalpy is measured from the crystal at rest, whose volume is 20.92 Å³ per atom. Errors are from five blocks, and are doubled, since a melt's blocks are correlated. The density is 1.66054 × 30.114/V, where 30.114 is the mean atomic mass.

| T set (K) | T found (K) | Enthalpy (meV/atom) | V (Å³/atom) | Density (g/cm³) |
| --- | --- | --- | --- | --- |
| 1460 | 1446 | 506.8 ± 7.5 | 23.05 ± 0.16 | 2.169 ± 0.016 |
| 1670 | 1664 | 580.7 ± 10.6 | 23.38 ± 0.22 | 2.138 ± 0.020 |
| 1880 | 1900 | 672.8 ± 22.9 | 24.25 ± 0.43 | 2.062 ± 0.037 |

A melt that is still settling, or boiling, shows a drift. These are successive tenths of each measured stretch, as the enthalpy and V.

| Tenth | 1460 K | 1670 K | 1880 K |
| --- | --- | --- | --- |
| 1 | 520.4, 23.26 | 580.6, 23.49 | 639.5, 23.31 |
| 2 | 521.2, 23.23 | 600.7, 23.96 | 633.4, 23.82 |
| 3 | 503.2, 23.30 | 593.5, 23.74 | 674.0, 23.81 |
| 4 | 513.0, 22.95 | 592.9, 23.32 | 658.7, 24.26 |
| 5 | 500.9, 22.86 | 580.5, 23.70 | 683.0, 24.47 |
| 6 | 506.3, 22.68 | 578.7, 22.95 | 698.3, 24.02 |
| 7 | 511.0, 23.18 | 579.3, 23.22 | 705.3, 24.58 |
| 8 | 491.9, 22.77 | 573.5, 23.07 | 701.0, 24.95 |
| 9 | 502.2, 23.11 | 565.4, 23.27 | 683.5, 24.75 |
| 10 | 498.3, 23.16 | 562.1, 23.11 | 651.5, 24.55 |

A straight line's slope is Σ (T − T̄) y / Σ (T − T̄)², with the temperatures found, and its error is from the points' errors or their scatter, whichever is larger. With y = ln V the expansion is 11.61/103112 = 113 ± 43 × 10⁻⁶/K, and with y the enthalpy the heat capacity is 37730/103112 = 0.3659 meV/K per atom, or 4.25 ± 0.62 k.

### Structure

g(r) is the density of one element's atoms at a distance r from another's, over their mean density. It was gathered in steps of 0.05 Å, and is printed in steps of 0.1 Å from the first that isn't empty.

At 1460 K:

| r (Å) | O–O | O–Al | O–S | O–Cl | O–Ca | Al–Al | Al–S | Al–Cl | Al–Ca | S–S | S–Cl | S–Ca | Cl–Cl | Cl–Ca | Ca–Ca |
| --- | --- | --- | --- | --- | --- | --- | --- | --- | --- | --- | --- | --- | --- | --- | --- |
| 1.45 | 0 | 0.01 | 0 | 0 | 0 | 0 | 0 | 0 | 0 | 0 | 0 | 0 | 0 | 0 | 0 |
| 1.55 | 0 | 0.85 | 0 | 0 | 0 | 0 | 0 | 0 | 0 | 0 | 0 | 0 | 0 | 0 | 0 |
| 1.65 | 0 | 11.92 | 0 | 0 | 0 | 0 | 0 | 0 | 0 | 0 | 0 | 0 | 0 | 0 | 0 |
| 1.75 | 0 | 26.60 | 0 | 0 | 0 | 0 | 0 | 0 | 0 | 0 | 0 | 0 | 0 | 0 | 0 |
| 1.85 | 0 | 18.40 | 0 | 0 | 0 | 0 | 0 | 0 | 0 | 0 | 0 | 0 | 0 | 0 | 0 |
| 1.95 | 0 | 7.27 | 0 | 0 | 0.10 | 0 | 0.19 | 0.08 | 0 | 0 | 0 | 0 | 0 | 0 | 0 |
| 2.05 | 0 | 2.18 | 0 | 0 | 0.50 | 0 | 2.05 | 0.22 | 0 | 0 | 0 | 0 | 0 | 0 | 0 |
| 2.15 | 0.05 | 0.74 | 0 | 0 | 1.32 | 0 | 6.54 | 0.57 | 0 | 0 | 0 | 0 | 0 | 0 | 0 |
| 2.25 | 0.26 | 0.30 | 0 | 0 | 1.99 | 0 | 8.18 | 0.62 | 0 | 0 | 0 | 0.01 | 0 | 0.06 | 0 |
| 2.35 | 1.00 | 0.19 | 0 | 0 | 2.02 | 0.03 | 5.41 | 0.44 | 0 | 0 | 0 | 0.12 | 0 | 0.50 | 0 |
| 2.45 | 2.38 | 0.15 | 0 | 0.01 | 1.61 | 0.22 | 2.70 | 0.24 | 0 | 0 | 0 | 0.67 | 0 | 1.90 | 0 |
| 2.55 | 3.97 | 0.16 | 0.01 | 0.01 | 1.16 | 0.81 | 1.12 | 0.10 | 0 | 0 | 0 | 1.86 | 0 | 3.79 | 0 |
| 2.65 | 5.14 | 0.14 | 0.11 | 0.06 | 0.76 | 1.41 | 0.49 | 0.10 | 0.01 | 0 | 0 | 3.20 | 0.01 | 4.89 | 0 |
| 2.75 | 6.41 | 0.21 | 0.36 | 0.15 | 0.51 | 2.10 | 0.27 | 0.06 | 0.05 | 0 | 0.01 | 3.94 | 0.04 | 5.09 | 0 |
| 2.85 | 7.32 | 0.31 | 0.80 | 0.33 | 0.35 | 2.74 | 0.20 | 0.07 | 0.15 | 0.02 | 0.04 | 3.68 | 0.15 | 4.10 | 0 |
| 2.95 | 6.74 | 0.41 | 1.51 | 0.47 | 0.34 | 3.80 | 0.19 | 0.09 | 0.41 | 0.06 | 0.13 | 3.14 | 0.48 | 3.24 | 0 |
| 3.05 | 5.10 | 0.54 | 2.59 | 0.66 | 0.27 | 4.91 | 0.19 | 0.10 | 0.72 | 0.20 | 0.25 | 2.30 | 0.89 | 2.37 | 0 |
| 3.15 | 3.44 | 0.79 | 3.34 | 0.81 | 0.25 | 5.50 | 0.24 | 0.11 | 1.01 | 0.42 | 0.48 | 1.74 | 1.38 | 1.81 | 0.02 |
| 3.25 | 2.20 | 0.96 | 4.00 | 0.83 | 0.25 | 5.16 | 0.27 | 0.15 | 1.23 | 0.97 | 0.74 | 1.18 | 1.88 | 1.35 | 0.03 |
| 3.35 | 1.36 | 1.16 | 3.92 | 0.80 | 0.26 | 4.02 | 0.41 | 0.19 | 1.39 | 1.36 | 1.06 | 0.95 | 2.18 | 1.08 | 0.11 |
| 3.45 | 0.91 | 1.38 | 3.34 | 0.73 | 0.24 | 2.72 | 0.49 | 0.27 | 1.43 | 1.99 | 1.28 | 0.71 | 2.35 | 0.89 | 0.25 |
| 3.55 | 0.70 | 1.66 | 2.65 | 0.71 | 0.30 | 1.87 | 0.64 | 0.32 | 1.54 | 2.30 | 1.46 | 0.56 | 2.73 | 0.68 | 0.42 |
| 3.65 | 0.62 | 1.83 | 1.92 | 0.62 | 0.33 | 1.47 | 0.75 | 0.29 | 1.44 | 2.52 | 1.55 | 0.52 | 2.56 | 0.69 | 0.62 |
| 3.75 | 0.59 | 1.88 | 1.37 | 0.58 | 0.43 | 0.98 | 0.88 | 0.43 | 1.32 | 2.47 | 1.57 | 0.48 | 2.54 | 0.57 | 0.85 |
| 3.85 | 0.58 | 2.03 | 0.94 | 0.53 | 0.50 | 0.88 | 1.07 | 0.47 | 1.16 | 2.16 | 1.59 | 0.46 | 2.36 | 0.56 | 1.05 |
| 3.95 | 0.60 | 2.26 | 0.84 | 0.50 | 0.57 | 0.71 | 1.20 | 0.57 | 1.16 | 2.02 | 1.45 | 0.43 | 2.05 | 0.55 | 1.35 |
| 4.05 | 0.70 | 2.28 | 0.67 | 0.47 | 0.61 | 0.61 | 1.32 | 0.58 | 1.13 | 1.76 | 1.32 | 0.43 | 1.95 | 0.56 | 1.47 |
| 4.15 | 0.72 | 2.51 | 0.68 | 0.48 | 0.77 | 0.67 | 1.41 | 0.59 | 0.99 | 1.29 | 1.26 | 0.42 | 1.70 | 0.57 | 1.67 |
| 4.25 | 0.75 | 2.51 | 0.59 | 0.42 | 0.81 | 0.69 | 1.46 | 0.64 | 0.99 | 1.25 | 1.18 | 0.50 | 1.59 | 0.55 | 1.73 |
| 4.35 | 0.91 | 2.42 | 0.64 | 0.48 | 0.98 | 0.65 | 1.53 | 0.69 | 0.92 | 1.05 | 1.07 | 0.53 | 1.44 | 0.61 | 1.77 |
| 4.45 | 0.91 | 2.18 | 0.63 | 0.45 | 0.99 | 0.70 | 1.56 | 0.72 | 0.92 | 0.91 | 1.01 | 0.56 | 1.28 | 0.60 | 1.70 |
| 4.55 | 1.05 | 1.99 | 0.68 | 0.43 | 1.11 | 0.76 | 1.63 | 0.79 | 0.87 | 0.92 | 0.92 | 0.59 | 1.24 | 0.65 | 1.64 |
| 4.65 | 1.24 | 1.66 | 0.68 | 0.48 | 1.11 | 0.92 | 1.71 | 0.80 | 0.81 | 0.80 | 0.81 | 0.72 | 1.12 | 0.74 | 1.76 |
| 4.75 | 1.28 | 1.36 | 0.79 | 0.48 | 1.11 | 0.97 | 1.70 | 0.81 | 0.77 | 0.71 | 0.80 | 0.76 | 1.04 | 0.79 | 1.64 |
| 4.85 | 1.40 | 1.23 | 0.81 | 0.52 | 1.22 | 1.09 | 1.61 | 0.87 | 0.74 | 0.73 | 0.78 | 0.78 | 1.04 | 0.77 | 1.52 |
| 4.95 | 1.61 | 1.01 | 0.86 | 0.57 | 1.13 | 1.13 | 1.49 | 0.80 | 0.72 | 0.73 | 0.72 | 0.80 | 1.08 | 0.83 | 1.56 |
| 5.05 | 1.76 | 0.95 | 0.99 | 0.61 | 1.12 | 1.09 | 1.39 | 0.85 | 0.75 | 0.74 | 0.79 | 0.92 | 1.01 | 0.92 | 1.52 |
| 5.15 | 1.70 | 0.88 | 1.05 | 0.65 | 1.07 | 1.25 | 1.21 | 0.89 | 0.76 | 0.73 | 0.75 | 0.96 | 1.09 | 0.98 | 1.42 |
| 5.25 | 1.73 | 0.84 | 1.18 | 0.65 | 1.04 | 1.41 | 1.12 | 0.90 | 0.71 | 0.72 | 0.80 | 0.94 | 1.12 | 0.99 | 1.32 |
| 5.35 | 1.72 | 0.79 | 1.30 | 0.70 | 1.03 | 1.41 | 1.05 | 0.90 | 0.73 | 0.78 | 0.84 | 1.01 | 1.06 | 1.09 | 1.20 |
| 5.45 | 1.77 | 0.80 | 1.34 | 0.72 | 1.02 | 1.42 | 0.98 | 0.94 | 0.76 | 0.87 | 0.86 | 0.97 | 1.10 | 1.11 | 1.12 |
| 5.55 | 1.62 | 0.81 | 1.42 | 0.79 | 1.02 | 1.52 | 0.93 | 0.93 | 0.79 | 0.87 | 0.83 | 1.05 | 1.01 | 1.20 | 1.08 |
| 5.65 | 1.51 | 0.84 | 1.44 | 0.83 | 1.04 | 1.56 | 0.90 | 0.93 | 0.80 | 0.88 | 0.84 | 1.05 | 1.01 | 1.25 | 0.94 |
| 5.75 | 1.34 | 0.87 | 1.46 | 0.83 | 1.05 | 1.58 | 0.83 | 0.92 | 0.86 | 0.94 | 0.82 | 1.10 | 0.92 | 1.22 | 0.89 |
| 5.85 | 1.18 | 0.91 | 1.39 | 0.83 | 1.02 | 1.47 | 0.83 | 0.85 | 0.91 | 0.97 | 0.86 | 1.15 | 0.90 | 1.26 | 0.84 |
| 5.95 | 1.09 | 0.97 | 1.35 | 0.91 | 1.01 | 1.47 | 0.84 | 0.87 | 0.91 | 1.08 | 0.85 | 1.19 | 0.90 | 1.29 | 0.76 |

At 1670 K:

| r (Å) | O–O | O–Al | O–S | O–Cl | O–Ca | Al–Al | Al–S | Al–Cl | Al–Ca | S–S | S–Cl | S–Ca | Cl–Cl | Cl–Ca | Ca–Ca |
| --- | --- | --- | --- | --- | --- | --- | --- | --- | --- | --- | --- | --- | --- | --- | --- |
| 1.45 | 0 | 0.01 | 0 | 0 | 0 | 0 | 0 | 0 | 0 | 0 | 0 | 0 | 0 | 0 | 0 |
| 1.55 | 0 | 1.27 | 0 | 0 | 0 | 0 | 0 | 0 | 0 | 0 | 0 | 0 | 0 | 0 | 0 |
| 1.65 | 0 | 12.60 | 0 | 0 | 0 | 0 | 0 | 0 | 0 | 0 | 0 | 0 | 0 | 0 | 0 |
| 1.75 | 0 | 25.18 | 0 | 0 | 0 | 0 | 0 | 0 | 0 | 0 | 0 | 0 | 0 | 0 | 0 |
| 1.85 | 0 | 17.67 | 0 | 0 | 0.03 | 0 | 0 | 0 | 0 | 0 | 0 | 0 | 0 | 0 | 0 |
| 1.95 | 0 | 7.61 | 0 | 0 | 0.09 | 0 | 0.22 | 0.06 | 0 | 0 | 0 | 0 | 0 | 0 | 0 |
| 2.05 | 0 | 2.66 | 0 | 0 | 0.60 | 0 | 2.53 | 0.36 | 0 | 0 | 0 | 0 | 0 | 0 | 0 |
| 2.15 | 0.01 | 0.94 | 0 | 0 | 1.26 | 0 | 6.20 | 0.65 | 0 | 0 | 0 | 0 | 0 | 0 | 0 |
| 2.25 | 0.27 | 0.44 | 0 | 0 | 1.85 | 0.01 | 7.39 | 0.62 | 0 | 0 | 0 | 0.01 | 0 | 0.07 | 0 |
| 2.35 | 1.00 | 0.30 | 0 | 0 | 1.83 | 0.06 | 5.39 | 0.43 | 0 | 0 | 0 | 0.17 | 0 | 0.66 | 0 |
| 2.45 | 2.28 | 0.22 | 0 | 0 | 1.42 | 0.32 | 2.87 | 0.29 | 0 | 0 | 0 | 0.85 | 0 | 2.02 | 0 |
| 2.55 | 3.65 | 0.17 | 0.06 | 0.03 | 1.12 | 0.82 | 1.39 | 0.20 | 0 | 0 | 0 | 2.10 | 0.01 | 3.58 | 0 |
| 2.65 | 5.25 | 0.20 | 0.25 | 0.09 | 0.84 | 1.58 | 0.70 | 0.14 | 0.02 | 0 | 0 | 3.35 | 0.02 | 4.68 | 0 |
| 2.75 | 6.56 | 0.31 | 0.52 | 0.19 | 0.66 | 2.17 | 0.37 | 0.11 | 0.07 | 0.01 | 0.02 | 3.76 | 0.07 | 4.61 | 0 |
| 2.85 | 7.26 | 0.36 | 1.07 | 0.33 | 0.48 | 3.11 | 0.28 | 0.06 | 0.21 | 0.07 | 0.04 | 3.43 | 0.21 | 3.71 | 0 |
| 2.95 | 6.35 | 0.50 | 1.98 | 0.47 | 0.39 | 4.32 | 0.21 | 0.07 | 0.38 | 0.11 | 0.20 | 2.86 | 0.55 | 3.04 | 0 |
| 3.05 | 5.32 | 0.60 | 2.71 | 0.70 | 0.32 | 5.13 | 0.23 | 0.09 | 0.68 | 0.27 | 0.31 | 2.26 | 0.91 | 2.36 | 0.01 |
| 3.15 | 3.88 | 0.84 | 3.32 | 0.72 | 0.29 | 5.53 | 0.24 | 0.14 | 0.97 | 0.53 | 0.52 | 1.61 | 1.39 | 1.85 | 0.03 |
| 3.25 | 2.59 | 1.09 | 3.51 | 0.76 | 0.32 | 4.79 | 0.36 | 0.17 | 1.20 | 0.96 | 0.79 | 1.30 | 1.94 | 1.37 | 0.08 |
| 3.35 | 1.62 | 1.42 | 3.62 | 0.76 | 0.24 | 3.93 | 0.42 | 0.17 | 1.34 | 1.37 | 0.99 | 0.96 | 2.15 | 1.13 | 0.16 |
| 3.45 | 1.10 | 1.70 | 3.10 | 0.67 | 0.31 | 2.57 | 0.51 | 0.25 | 1.44 | 1.94 | 1.25 | 0.81 | 2.20 | 0.92 | 0.29 |
| 3.55 | 0.81 | 1.88 | 2.50 | 0.63 | 0.36 | 1.62 | 0.64 | 0.28 | 1.42 | 2.20 | 1.40 | 0.67 | 2.37 | 0.77 | 0.48 |
| 3.65 | 0.73 | 1.96 | 1.96 | 0.58 | 0.38 | 1.28 | 0.78 | 0.34 | 1.44 | 2.42 | 1.54 | 0.54 | 2.46 | 0.73 | 0.66 |
| 3.75 | 0.68 | 1.98 | 1.43 | 0.52 | 0.42 | 0.96 | 0.92 | 0.42 | 1.30 | 2.35 | 1.55 | 0.47 | 2.40 | 0.68 | 0.90 |
| 3.85 | 0.66 | 2.05 | 1.13 | 0.52 | 0.45 | 0.88 | 1.04 | 0.42 | 1.26 | 2.27 | 1.40 | 0.46 | 2.27 | 0.63 | 1.13 |
| 3.95 | 0.65 | 2.20 | 0.89 | 0.47 | 0.52 | 0.76 | 1.13 | 0.53 | 1.15 | 1.91 | 1.38 | 0.45 | 2.06 | 0.62 | 1.22 |
| 4.05 | 0.71 | 2.21 | 0.79 | 0.46 | 0.59 | 0.78 | 1.27 | 0.55 | 1.06 | 1.57 | 1.36 | 0.45 | 2.00 | 0.61 | 1.38 |
| 4.15 | 0.82 | 2.37 | 0.66 | 0.45 | 0.65 | 0.78 | 1.39 | 0.54 | 0.98 | 1.50 | 1.21 | 0.50 | 1.74 | 0.60 | 1.64 |
| 4.25 | 0.77 | 2.39 | 0.63 | 0.45 | 0.81 | 0.81 | 1.47 | 0.57 | 0.93 | 1.23 | 1.12 | 0.49 | 1.56 | 0.66 | 1.59 |
| 4.35 | 0.90 | 2.38 | 0.64 | 0.46 | 0.85 | 0.85 | 1.48 | 0.62 | 0.96 | 1.11 | 1.06 | 0.52 | 1.48 | 0.68 | 1.60 |
| 4.45 | 0.96 | 2.28 | 0.65 | 0.46 | 0.93 | 0.84 | 1.54 | 0.72 | 0.87 | 1.00 | 0.96 | 0.59 | 1.44 | 0.69 | 1.70 |
| 4.55 | 1.22 | 1.96 | 0.67 | 0.51 | 0.99 | 0.97 | 1.69 | 0.76 | 0.89 | 0.88 | 0.88 | 0.59 | 1.26 | 0.72 | 1.72 |
| 4.65 | 1.31 | 1.74 | 0.71 | 0.51 | 1.07 | 1.00 | 1.72 | 0.77 | 0.82 | 0.81 | 0.89 | 0.63 | 1.15 | 0.74 | 1.62 |
| 4.75 | 1.45 | 1.48 | 0.76 | 0.54 | 1.19 | 1.01 | 1.70 | 0.81 | 0.83 | 0.81 | 0.80 | 0.67 | 1.10 | 0.74 | 1.59 |
| 4.85 | 1.55 | 1.17 | 0.78 | 0.57 | 1.17 | 1.17 | 1.60 | 0.80 | 0.82 | 0.71 | 0.77 | 0.76 | 1.05 | 0.84 | 1.55 |
| 4.95 | 1.75 | 1.07 | 0.92 | 0.62 | 1.11 | 1.23 | 1.51 | 0.78 | 0.76 | 0.74 | 0.79 | 0.83 | 1.10 | 0.86 | 1.54 |
| 5.05 | 1.83 | 0.99 | 0.99 | 0.60 | 1.14 | 1.37 | 1.42 | 0.82 | 0.72 | 0.76 | 0.77 | 0.87 | 1.04 | 0.92 | 1.45 |
| 5.15 | 1.81 | 0.95 | 1.05 | 0.67 | 1.10 | 1.40 | 1.25 | 0.86 | 0.72 | 0.79 | 0.77 | 0.87 | 1.08 | 0.96 | 1.44 |
| 5.25 | 1.78 | 0.88 | 1.14 | 0.69 | 1.06 | 1.35 | 1.18 | 0.87 | 0.71 | 0.83 | 0.78 | 0.91 | 1.02 | 1.02 | 1.36 |
| 5.35 | 1.75 | 0.87 | 1.23 | 0.73 | 1.04 | 1.46 | 1.08 | 0.88 | 0.69 | 0.80 | 0.80 | 0.94 | 1.06 | 1.03 | 1.31 |
| 5.45 | 1.76 | 0.85 | 1.28 | 0.77 | 1.02 | 1.41 | 1.02 | 0.86 | 0.75 | 0.91 | 0.84 | 1.01 | 1.01 | 1.11 | 1.13 |
| 5.55 | 1.62 | 0.88 | 1.37 | 0.82 | 0.99 | 1.46 | 0.95 | 0.93 | 0.74 | 0.91 | 0.82 | 1.09 | 1.02 | 1.22 | 1.08 |
| 5.65 | 1.53 | 0.89 | 1.31 | 0.79 | 1.03 | 1.41 | 0.91 | 0.86 | 0.81 | 1.03 | 0.82 | 1.07 | 0.89 | 1.24 | 0.99 |
| 5.75 | 1.35 | 0.92 | 1.38 | 0.89 | 0.98 | 1.41 | 0.94 | 0.89 | 0.84 | 1.07 | 0.81 | 1.10 | 0.92 | 1.26 | 0.93 |
| 5.85 | 1.26 | 0.98 | 1.30 | 0.87 | 0.91 | 1.41 | 0.92 | 0.89 | 0.87 | 1.09 | 0.85 | 1.12 | 0.95 | 1.29 | 0.85 |
| 5.95 | 1.16 | 1.09 | 1.28 | 0.88 | 0.93 | 1.41 | 0.93 | 0.84 | 0.90 | 1.10 | 0.85 | 1.09 | 0.95 | 1.35 | 0.81 |

At 1880 K:

| r (Å) | O–O | O–Al | O–S | O–Cl | O–Ca | Al–Al | Al–S | Al–Cl | Al–Ca | S–S | S–Cl | S–Ca | Cl–Cl | Cl–Ca | Ca–Ca |
| --- | --- | --- | --- | --- | --- | --- | --- | --- | --- | --- | --- | --- | --- | --- | --- |
| 1.45 | 0 | 0.01 | 0 | 0 | 0 | 0 | 0 | 0 | 0 | 0 | 0 | 0 | 0 | 0 | 0 |
| 1.55 | 0 | 1.70 | 0 | 0 | 0 | 0 | 0 | 0 | 0 | 0 | 0 | 0 | 0 | 0 | 0 |
| 1.65 | 0 | 13.63 | 0 | 0 | 0 | 0 | 0 | 0 | 0 | 0 | 0 | 0 | 0 | 0 | 0 |
| 1.75 | 0 | 24.20 | 0 | 0 | 0 | 0 | 0 | 0 | 0 | 0 | 0 | 0 | 0 | 0 | 0 |
| 1.85 | 0 | 18.31 | 0 | 0 | 0 | 0 | 0.01 | 0.01 | 0 | 0 | 0 | 0 | 0 | 0 | 0 |
| 1.95 | 0 | 8.22 | 0 | 0 | 0.17 | 0 | 0.43 | 0.10 | 0 | 0 | 0 | 0 | 0 | 0 | 0 |
| 2.05 | 0.01 | 3.35 | 0 | 0 | 0.56 | 0 | 2.70 | 0.44 | 0 | 0 | 0 | 0 | 0 | 0 | 0 |
| 2.15 | 0.05 | 1.23 | 0 | 0 | 1.29 | 0 | 5.99 | 0.87 | 0 | 0 | 0 | 0 | 0 | 0.01 | 0 |
| 2.25 | 0.44 | 0.63 | 0 | 0 | 1.80 | 0.01 | 7.09 | 0.87 | 0 | 0 | 0 | 0.03 | 0 | 0.13 | 0 |
| 2.35 | 1.36 | 0.45 | 0 | 0 | 1.60 | 0.08 | 5.11 | 0.61 | 0 | 0 | 0 | 0.31 | 0 | 0.81 | 0 |
| 2.45 | 2.90 | 0.25 | 0.01 | 0.01 | 1.40 | 0.35 | 2.74 | 0.38 | 0 | 0 | 0 | 1.00 | 0 | 2.06 | 0 |
| 2.55 | 4.29 | 0.24 | 0.03 | 0.03 | 1.05 | 0.99 | 1.41 | 0.26 | 0 | 0 | 0 | 2.24 | 0 | 3.68 | 0 |
| 2.65 | 5.95 | 0.23 | 0.22 | 0.09 | 0.78 | 1.83 | 0.67 | 0.12 | 0.02 | 0 | 0.01 | 3.35 | 0.02 | 4.30 | 0 |
| 2.75 | 6.80 | 0.37 | 0.57 | 0.19 | 0.63 | 2.72 | 0.40 | 0.11 | 0.07 | 0.02 | 0.03 | 3.88 | 0.13 | 4.23 | 0 |
| 2.85 | 7.48 | 0.45 | 1.07 | 0.42 | 0.50 | 3.39 | 0.35 | 0.11 | 0.23 | 0.08 | 0.10 | 3.72 | 0.30 | 3.58 | 0 |
| 2.95 | 6.96 | 0.54 | 1.71 | 0.52 | 0.36 | 4.16 | 0.23 | 0.10 | 0.48 | 0.15 | 0.22 | 3.01 | 0.55 | 2.86 | 0 |
| 3.05 | 5.85 | 0.73 | 2.32 | 0.70 | 0.30 | 4.64 | 0.22 | 0.11 | 0.65 | 0.27 | 0.43 | 2.37 | 0.85 | 2.22 | 0.02 |
| 3.15 | 4.36 | 0.91 | 2.97 | 0.80 | 0.30 | 4.90 | 0.21 | 0.17 | 0.95 | 0.52 | 0.62 | 1.74 | 1.23 | 1.76 | 0.03 |
| 3.25 | 3.18 | 1.22 | 3.26 | 0.72 | 0.30 | 4.79 | 0.26 | 0.19 | 1.19 | 0.81 | 0.89 | 1.39 | 1.56 | 1.39 | 0.08 |
| 3.35 | 2.18 | 1.53 | 3.15 | 0.70 | 0.30 | 4.15 | 0.32 | 0.19 | 1.46 | 1.49 | 1.20 | 1.06 | 1.89 | 1.08 | 0.19 |
| 3.45 | 1.67 | 1.84 | 2.84 | 0.66 | 0.31 | 2.93 | 0.40 | 0.23 | 1.62 | 1.81 | 1.31 | 0.87 | 2.23 | 0.94 | 0.31 |
| 3.55 | 1.22 | 2.04 | 2.35 | 0.55 | 0.34 | 1.88 | 0.50 | 0.29 | 1.47 | 1.94 | 1.42 | 0.73 | 2.20 | 0.80 | 0.56 |
| 3.65 | 1.01 | 2.20 | 1.86 | 0.55 | 0.38 | 1.42 | 0.59 | 0.34 | 1.37 | 2.23 | 1.49 | 0.62 | 2.19 | 0.72 | 0.68 |
| 3.75 | 0.94 | 2.26 | 1.33 | 0.48 | 0.41 | 1.13 | 0.72 | 0.38 | 1.32 | 2.29 | 1.56 | 0.50 | 2.24 | 0.63 | 0.77 |
| 3.85 | 0.99 | 2.48 | 1.03 | 0.43 | 0.44 | 0.99 | 0.86 | 0.46 | 1.18 | 2.12 | 1.44 | 0.52 | 2.05 | 0.65 | 1.15 |
| 3.95 | 0.95 | 2.52 | 0.87 | 0.46 | 0.52 | 0.78 | 0.94 | 0.52 | 1.20 | 1.91 | 1.47 | 0.51 | 1.98 | 0.61 | 1.27 |
| 4.05 | 0.93 | 2.68 | 0.72 | 0.44 | 0.58 | 0.78 | 1.02 | 0.58 | 1.05 | 1.59 | 1.34 | 0.51 | 1.72 | 0.62 | 1.39 |
| 4.15 | 0.97 | 2.76 | 0.68 | 0.44 | 0.63 | 0.78 | 1.11 | 0.63 | 1.00 | 1.38 | 1.32 | 0.53 | 1.61 | 0.63 | 1.45 |
| 4.25 | 1.05 | 2.69 | 0.63 | 0.43 | 0.72 | 0.84 | 1.25 | 0.59 | 0.96 | 1.16 | 1.24 | 0.53 | 1.52 | 0.58 | 1.62 |
| 4.35 | 1.16 | 2.64 | 0.63 | 0.42 | 0.84 | 0.94 | 1.33 | 0.66 | 0.93 | 1.12 | 1.14 | 0.52 | 1.43 | 0.65 | 1.53 |
| 4.45 | 1.14 | 2.45 | 0.65 | 0.47 | 0.86 | 0.98 | 1.48 | 0.71 | 0.85 | 1.01 | 1.02 | 0.58 | 1.29 | 0.67 | 1.61 |
| 4.55 | 1.36 | 2.18 | 0.65 | 0.46 | 0.96 | 0.99 | 1.53 | 0.75 | 0.87 | 0.92 | 1.03 | 0.61 | 1.24 | 0.69 | 1.54 |
| 4.65 | 1.47 | 1.88 | 0.71 | 0.46 | 1.00 | 1.06 | 1.59 | 0.80 | 0.84 | 0.85 | 0.98 | 0.66 | 1.22 | 0.73 | 1.63 |
| 4.75 | 1.61 | 1.62 | 0.72 | 0.49 | 1.06 | 1.20 | 1.65 | 0.81 | 0.76 | 0.82 | 0.94 | 0.71 | 1.15 | 0.80 | 1.56 |
| 4.85 | 1.90 | 1.32 | 0.80 | 0.52 | 1.06 | 1.28 | 1.52 | 0.81 | 0.79 | 0.73 | 0.90 | 0.80 | 1.16 | 0.82 | 1.49 |
| 4.95 | 1.99 | 1.19 | 0.86 | 0.54 | 1.12 | 1.30 | 1.52 | 0.84 | 0.78 | 0.74 | 0.84 | 0.84 | 1.07 | 0.86 | 1.44 |
| 5.05 | 2.14 | 1.05 | 0.95 | 0.60 | 1.12 | 1.40 | 1.35 | 0.89 | 0.70 | 0.81 | 0.86 | 0.88 | 1.05 | 0.90 | 1.50 |
| 5.15 | 2.08 | 0.93 | 1.07 | 0.61 | 1.10 | 1.57 | 1.24 | 0.87 | 0.75 | 0.81 | 0.86 | 0.93 | 1.06 | 0.96 | 1.43 |
| 5.25 | 2.04 | 0.92 | 1.13 | 0.63 | 1.06 | 1.62 | 1.11 | 0.92 | 0.69 | 0.77 | 0.87 | 0.94 | 1.03 | 0.98 | 1.29 |
| 5.35 | 1.92 | 0.88 | 1.20 | 0.68 | 1.01 | 1.51 | 1.08 | 0.88 | 0.74 | 0.81 | 0.89 | 1.03 | 1.01 | 1.06 | 1.30 |
| 5.45 | 1.92 | 0.91 | 1.28 | 0.68 | 0.97 | 1.59 | 0.99 | 0.94 | 0.75 | 0.84 | 0.86 | 1.06 | 0.97 | 1.09 | 1.15 |
| 5.55 | 1.75 | 0.94 | 1.37 | 0.77 | 0.98 | 1.62 | 0.99 | 0.91 | 0.78 | 0.89 | 0.88 | 1.05 | 0.96 | 1.15 | 1.08 |
| 5.65 | 1.65 | 0.94 | 1.37 | 0.80 | 1.01 | 1.48 | 0.95 | 0.95 | 0.78 | 0.82 | 0.91 | 1.08 | 0.95 | 1.16 | 0.98 |
| 5.75 | 1.44 | 0.97 | 1.39 | 0.85 | 1.02 | 1.44 | 0.89 | 0.91 | 0.82 | 0.92 | 0.88 | 1.09 | 0.90 | 1.15 | 0.92 |
| 5.85 | 1.28 | 1.04 | 1.40 | 0.84 | 0.99 | 1.36 | 0.89 | 0.91 | 0.87 | 0.97 | 0.84 | 1.10 | 0.93 | 1.23 | 0.87 |
| 5.95 | 1.16 | 1.10 | 1.34 | 0.87 | 0.95 | 1.31 | 0.91 | 0.87 | 0.91 | 0.96 | 0.90 | 1.11 | 0.92 | 1.23 | 0.80 |

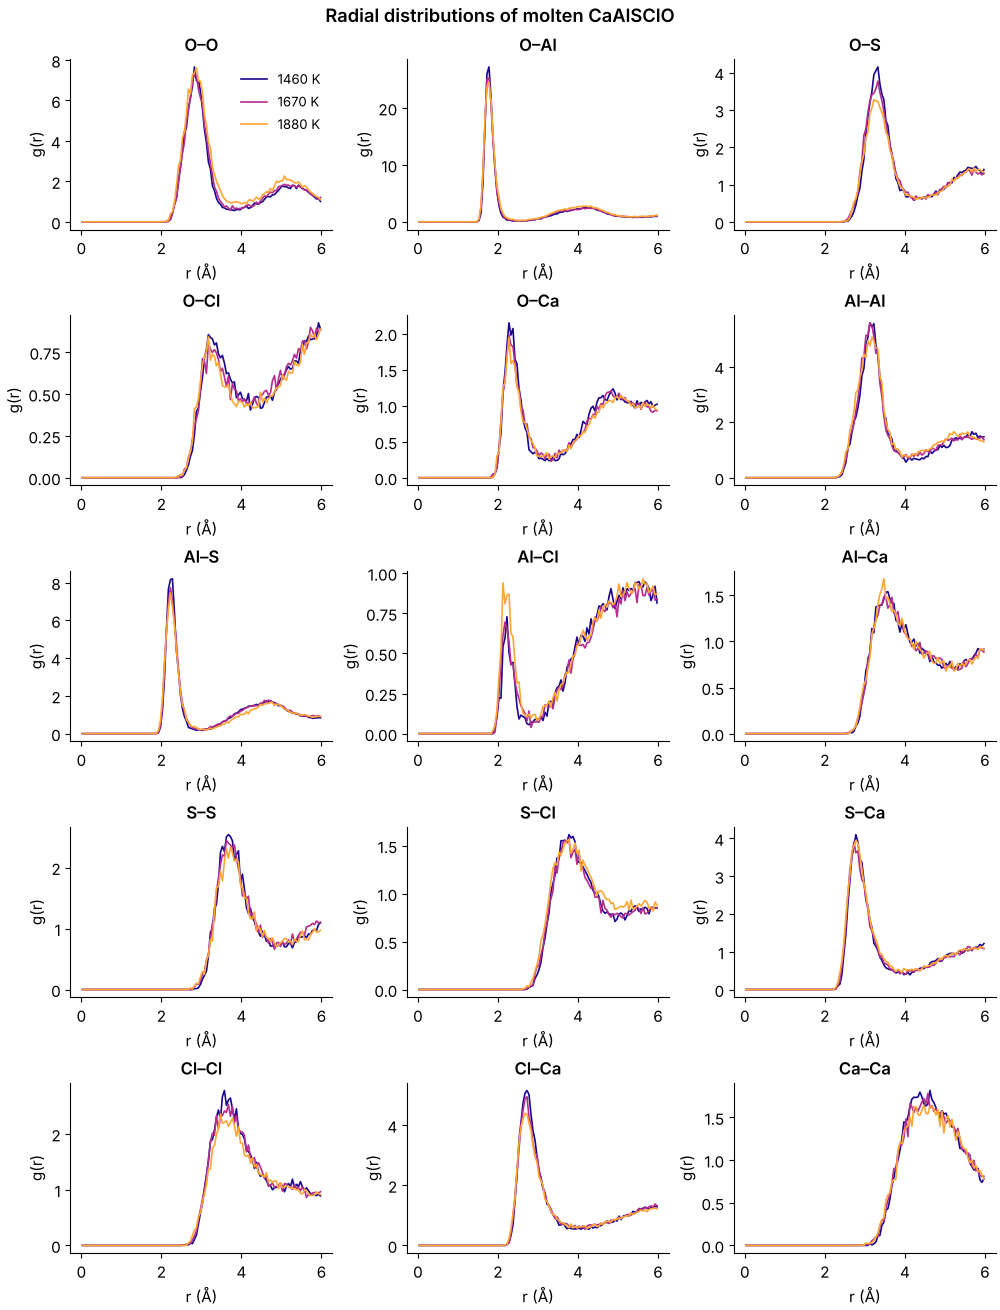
The radial distribution of each pair of elements in molten CaAlSClO, at 1460, 1670 and 1880 K.

The number of neighbours is the integral of 4πr²ρ g(r) out to the minimum after the first peak, on the finer steps. A peak under 0.8 doesn't count, and a pair is left out unless g(r), smoothed, then falls to under 1 and under 0.6 of the peak within the range gathered.

| T (K) | Pair | Peak (Å) | Height | Minimum (Å) | Of the second round the first | Of the first round the second |
| --- | --- | --- | --- | --- | --- | --- |
| 1460 | O–O | 2.83 | 7.7 | 3.85 | 4.47 | 4.47 |
| 1670 | O–O | 2.83 | 7.3 | 3.95 | 4.69 | 4.69 |
| 1880 | O–O | 2.88 | 7.6 | 4.05 | 5.43 | 5.43 |
| 1460 | O–Al | 1.78 | 27.2 | 2.65 | 2.44 | 2.44 |
| 1670 | O–Al | 1.78 | 25.3 | 2.60 | 2.42 | 2.42 |
| 1880 | O–Al | 1.78 | 24.6 | 2.60 | 2.46 | 2.46 |
| 1460 | O–S | 3.33 | 4.2 | 4.30 | 3.77 | 3.77 |
| 1670 | O–S | 3.33 | 3.8 | 4.25 | 3.68 | 3.68 |
| 1880 | O–S | 3.23 | 3.3 | 4.35 | 3.39 | 3.39 |
| 1460 | O–Cl | 3.18 | 0.9 | 4.55 | 1.48 | 1.48 |
| 1460 | O–Ca | 2.27 | 2.1 | 3.25 | 0.75 | 0.75 |
| 1670 | O–Ca | 2.27 | 2.0 | 3.40 | 0.80 | 0.80 |
| 1880 | O–Ca | 2.27 | 1.9 | 3.35 | 0.73 | 0.73 |
| 1460 | Al–Al | 3.12 | 5.6 | 4.05 | 4.43 | 4.43 |
| 1670 | Al–Al | 3.12 | 5.6 | 4.10 | 4.45 | 4.45 |
| 1880 | Al–Al | 3.18 | 5.1 | 4.10 | 4.44 | 4.44 |
| 1460 | Al–S | 2.27 | 8.2 | 3.00 | 1.56 | 1.56 |
| 1670 | Al–S | 2.23 | 7.7 | 3.05 | 1.57 | 1.57 |
| 1880 | Al–S | 2.23 | 7.5 | 3.10 | 1.50 | 1.50 |
| 1880 | Al–Cl | 2.12 | 0.9 | 3.00 | 0.22 | 0.22 |
| 1460 | Al–Ca | 3.58 | 1.5 | 5.30 | 4.32 | 4.32 |
| 1670 | Al–Ca | 3.48 | 1.5 | 5.35 | 4.34 | 4.34 |
| 1880 | Al–Ca | 3.48 | 1.7 | 5.30 | 4.11 | 4.11 |
| 1460 | S–S | 3.68 | 2.5 | 4.85 | 4.25 | 4.25 |
| 1670 | S–S | 3.62 | 2.4 | 4.90 | 4.29 | 4.29 |
| 1880 | S–S | 3.73 | 2.3 | 4.95 | 4.12 | 4.12 |
| 1460 | S–Cl | 3.78 | 1.6 | 4.95 | 3.68 | 3.68 |
| 1670 | S–Cl | 3.78 | 1.6 | 5.15 | 4.00 | 4.00 |
| 1880 | S–Cl | 3.78 | 1.6 | 5.00 | 3.83 | 3.83 |
| 1460 | S–Ca | 2.78 | 4.1 | 4.05 | 2.55 | 2.55 |
| 1670 | S–Ca | 2.73 | 3.9 | 4.00 | 2.49 | 2.49 |
| 1880 | S–Ca | 2.78 | 3.9 | 3.90 | 2.49 | 2.49 |
| 1670 | Cl–Cl | 3.68 | 2.5 | 5.70 | 7.97 | 7.97 |
| 1880 | Cl–Cl | 3.48 | 2.4 | 5.80 | 7.68 | 7.68 |
| 1460 | Cl–Ca | 2.73 | 5.2 | 3.95 | 3.15 | 3.15 |
| 1670 | Cl–Ca | 2.73 | 4.9 | 4.10 | 3.23 | 3.23 |
| 1880 | Cl–Ca | 2.68 | 4.4 | 4.25 | 3.19 | 3.19 |

### Diffusion

The mean squared displacement of O, in Å²:

| Time (ps) | 1460 K | 1670 K | 1880 K |
| --- | --- | --- | --- |
| 0.1 | 0.26 | 0.32 | 0.37 |
| 0.2 | 0.35 | 0.46 | 0.55 |
| 0.3 | 0.39 | 0.53 | 0.66 |
| 0.4 | 0.42 | 0.57 | 0.74 |
| 0.7 | 0.46 | 0.67 | 0.93 |
| 1.2 | 0.51 | 0.82 | 1.18 |
| 1.9 | 0.59 | 1.00 | 1.50 |
| 3.1 | 0.71 | 1.27 | 1.96 |
| 5.0 | 0.83 | 1.60 | 2.62 |
| 7.5 | 1.08 | 2.08 | 3.36 |
| 10.0 | 1.26 | 2.47 | 4.18 |
| 12.5 | 1.56 | 2.89 | 4.80 |
| 15.0 | 1.77 | 3.24 | 5.76 |
| 17.5 | 1.96 | 3.59 | 6.09 |
| 20.0 | 2.22 | 3.89 | 7.17 |

The mean squared displacement of Al, in Å²:

| Time (ps) | 1460 K | 1670 K | 1880 K |
| --- | --- | --- | --- |
| 0.1 | 0.21 | 0.27 | 0.31 |
| 0.2 | 0.29 | 0.39 | 0.48 |
| 0.3 | 0.34 | 0.47 | 0.59 |
| 0.4 | 0.36 | 0.51 | 0.68 |
| 0.7 | 0.41 | 0.61 | 0.88 |
| 1.2 | 0.48 | 0.77 | 1.17 |
| 1.9 | 0.57 | 0.95 | 1.57 |
| 3.1 | 0.68 | 1.23 | 2.18 |
| 5.0 | 0.87 | 1.59 | 3.02 |
| 7.5 | 1.13 | 2.06 | 3.91 |
| 10.0 | 1.36 | 2.52 | 4.97 |
| 12.5 | 1.64 | 2.97 | 5.79 |
| 15.0 | 1.91 | 3.39 | 6.91 |
| 17.5 | 2.10 | 3.74 | 7.63 |
| 20.0 | 2.44 | 4.20 | 9.13 |

The mean squared displacement of S, in Å²:

| Time (ps) | 1460 K | 1670 K | 1880 K |
| --- | --- | --- | --- |
| 0.1 | 0.36 | 0.44 | 0.50 |
| 0.2 | 0.51 | 0.65 | 0.80 |
| 0.3 | 0.59 | 0.77 | 0.99 |
| 0.4 | 0.63 | 0.85 | 1.15 |
| 0.7 | 0.72 | 1.02 | 1.51 |
| 1.2 | 0.83 | 1.28 | 2.01 |
| 1.9 | 1.00 | 1.61 | 2.67 |
| 3.1 | 1.22 | 2.10 | 3.78 |
| 5.0 | 1.53 | 2.73 | 5.31 |
| 7.5 | 1.94 | 3.52 | 7.02 |
| 10.0 | 2.35 | 4.42 | 8.60 |
| 12.5 | 2.86 | 5.09 | 10.51 |
| 15.0 | 3.33 | 5.75 | 12.16 |
| 17.5 | 3.70 | 6.35 | 14.23 |
| 20.0 | 4.19 | 6.90 | 15.87 |

The mean squared displacement of Cl, in Å²:

| Time (ps) | 1460 K | 1670 K | 1880 K |
| --- | --- | --- | --- |
| 0.1 | 0.56 | 0.67 | 0.76 |
| 0.2 | 1.04 | 1.31 | 1.54 |
| 0.3 | 1.32 | 1.72 | 2.05 |
| 0.4 | 1.51 | 2.01 | 2.47 |
| 0.7 | 2.00 | 2.76 | 3.53 |
| 1.2 | 2.69 | 3.96 | 5.15 |
| 1.9 | 3.64 | 5.49 | 7.39 |
| 3.1 | 5.13 | 8.07 | 11.11 |
| 5.0 | 7.37 | 11.75 | 17.01 |
| 7.5 | 10.12 | 17.02 | 24.38 |
| 10.0 | 12.73 | 22.09 | 31.19 |
| 12.5 | 15.30 | 27.66 | 38.51 |
| 15.0 | 17.44 | 32.72 | 45.79 |
| 17.5 | 19.67 | 38.31 | 51.90 |
| 20.0 | 22.06 | 42.75 | 57.57 |

The mean squared displacement of Ca, in Å²:

| Time (ps) | 1460 K | 1670 K | 1880 K |
| --- | --- | --- | --- |
| 0.1 | 0.43 | 0.52 | 0.60 |
| 0.2 | 0.79 | 0.96 | 1.15 |
| 0.3 | 0.98 | 1.24 | 1.53 |
| 0.4 | 1.11 | 1.45 | 1.85 |
| 0.7 | 1.41 | 1.95 | 2.66 |
| 1.2 | 1.84 | 2.65 | 3.83 |
| 1.9 | 2.40 | 3.53 | 5.40 |
| 3.1 | 3.24 | 5.00 | 7.83 |
| 5.0 | 4.49 | 7.18 | 11.66 |
| 7.5 | 6.16 | 9.99 | 16.37 |
| 10.0 | 7.62 | 12.76 | 21.04 |
| 12.5 | 9.39 | 15.26 | 25.99 |
| 15.0 | 11.02 | 17.79 | 30.82 |
| 17.5 | 12.24 | 20.75 | 35.56 |
| 20.0 | 14.05 | 22.45 | 42.74 |

D is a sixth of the slope between a tenth and four tenths of the run, with an error from resampling the atoms. The table has it in 10⁻⁵ cm²/s, which is a tenth of an Å²/ps.

| Element | 1460 K | 1670 K | 1880 K |
| --- | --- | --- | --- |
| O | under 0.15 ± 0.02 | under 0.25 ± 0.03 | 0.49 ± 0.06 |
| Al | under 0.17 ± 0.02 | 0.29 ± 0.04 | 0.66 ± 0.09 |
| S | 0.30 ± 0.05 | 0.46 ± 0.07 | 1.18 ± 0.15 |
| Cl | 1.62 ± 0.17 | 3.48 ± 0.38 | 4.56 ± 0.38 |
| Ca | 1.05 ± 0.14 | 1.72 ± 0.16 | 3.37 ± 0.37 |

At 1460 and 1670 K some element had moved under 2 Å by the end of that stretch. The melt is then too thick, or too near a glass, for a viscosity from a run this short, and the small values of D are upper limits.

### Viscosity

The viscosity is V/kT times the integral of a shear stress's correlation with itself. Five independent shear stresses were followed, each in two halves of the run, and the error is the standard error of those ten. The table has the integral in mPa s against its upper limit.

| Limit (ps) | 1460 K | 1670 K | 1880 K |
| --- | --- | --- | --- |
| 0.2 | 2.13 ± 0.11 | 2.01 ± 0.12 | 1.76 ± 0.10 |
| 0.4 | 3.02 ± 0.19 | 2.82 ± 0.27 | 2.33 ± 0.18 |
| 0.6 | 3.82 ± 0.27 | 3.41 ± 0.35 | 2.79 ± 0.27 |
| 0.8 | 4.35 ± 0.36 | 3.83 ± 0.44 | 3.20 ± 0.37 |
| 1.0 | 4.82 ± 0.45 | 4.25 ± 0.52 | 3.56 ± 0.45 |
| 1.2 | 5.32 ± 0.50 | 4.54 ± 0.58 | 3.67 ± 0.52 |
| 1.4 | 5.57 ± 0.56 | 4.77 ± 0.66 | 3.85 ± 0.58 |
| 1.6 | 5.88 ± 0.64 | 4.92 ± 0.73 | 3.96 ± 0.66 |
| 1.8 | 6.05 ± 0.70 | 5.07 ± 0.82 | 4.01 ± 0.71 |
| 2.0 | 6.31 ± 0.79 | 5.25 ± 0.91 | 4.03 ± 0.74 |
| 2.2 | 6.45 ± 0.91 | 5.35 ± 1.01 | 4.05 ± 0.74 |
| 2.4 | 6.66 ± 1.03 | 5.44 ± 1.09 | 4.10 ± 0.77 |
| 2.6 | 6.87 ± 1.14 | 5.45 ± 1.16 | 4.13 ± 0.76 |
| 2.8 | 7.11 ± 1.22 | 5.52 ± 1.22 | 4.17 ± 0.75 |
| 3.0 | 7.28 ± 1.31 | 5.60 ± 1.32 | 4.20 ± 0.72 |
| 3.2 | 7.48 ± 1.38 | 5.69 ± 1.38 | 4.08 ± 0.72 |
| 3.4 | 7.74 ± 1.43 | 5.80 ± 1.43 | 4.07 ± 0.69 |
| 3.6 | 7.98 ± 1.48 | 5.84 ± 1.48 | 4.08 ± 0.68 |
| 3.8 | 8.26 ± 1.51 | 6.02 ± 1.51 | 4.06 ± 0.67 |
| 4.0 | 8.60 ± 1.55 | 6.18 ± 1.51 | 3.91 ± 0.66 |

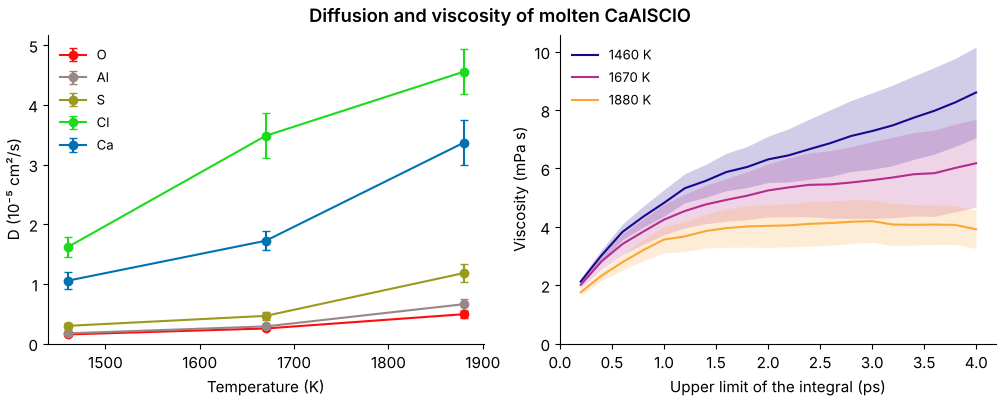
Each element's diffusion coefficient in molten CaAlSClO against temperature (left), and the Green–Kubo integral of its shear stress with its standard error (right). Its noise grows with the limit, so a viscosity is read from the first stretch that rises by under 15%, if there is one, and leaves out any later drift.

Noise grows with the limit, so the value taken is the mean over the first stretch, from 0.6, 1, 1.4 or 2 ps to twice that, in which the integral rises by under 15%. Half that stretch's change is added to its error in quadrature. Failing such a stretch the last is used, and gives only a lower limit if the rise is larger than the error. At 1460 K it is not resolved. At 1670 K it is not resolved. At 1880 K it is 3.85 ± 0.65 mPa s, from 1 to 2 ps.

## Ion migration in CaAlSClO, polymorph S3

Barriers to a vacancy's hops by the climbing-image nudged elastic band, in a learned interatomic potential that is given the cell's charge. It asks whether any ion moves easily enough to conduct. Only single vacancies are followed. Interstitials, the cost of making a vacancy, its trapping by dopants, grain boundaries and electronic conduction are left out, and the nuclei are classical. No run with vacancies was made. No barrier was checked in DFT.

### The cell

The hops below are between the numbered atoms of the cell as the potential relaxed it.

Relaxed again in the learned potential, the cell has 60 atoms, with a = 7.365, b = 11.388 and c = 16.186 Å, α = 71.1°, β = 85.3° and γ = 77.7°. Its volume is 20.916 Å³ per atom, 0.3% more than in r²SCAN+rVV10. This is the smallest cell with its shortest edges, and all directions below refer to it.

(This table is printed above, under “Molecular dynamics of CaAlSClO, polymorph S3”.)

### Hops of an O vacancy

Taking out one O ion leaves a cell of charge +2, by the nominal charges, and that was given to the potential. The box was 2×1×1 cells, with 120 sites and a width of 10.6 Å. All energies are differences at one charge. In P1 the cell's 12 O sites are of 12 kinds, with 108 distinct hops of up to 6.5 Å. The shortest, and any others needed to join the sites, were calculated, 36 in all. A longer hop, or a way through another element's sites, can be easier, so the barriers below are upper bounds in that respect.

For each hop both ends were relaxed, and a band of seven images between them was relaxed with its highest image climbing to the saddle, until no nudged force was over 0.03 eV/Å. Each band follows, with the moving ion's fractional coordinates. Energies are measured from the lowest point of all the bands, which is the vacancy's lowest form and can lie between two sites. A band can settle on a ridge or fail to converge, so those that failed, and those within 0.25 eV of the highest crossing, were tried twice more from other starts. The lowest is kept.

Hop 12 takes the ion from the site of atom 11 in cell [0 0 0] to that of atom 6. At the highest image its neighbours are Al at 1.73, Al at 1.79, Al at 1.82, O at 2.33, S at 2.95, O at 3.09 Å.

| Path (Å) | x | y | z | Energy (eV) |
| --- | --- | --- | --- | --- |
| 0.00 | 0.580 | 0.361 | 0.987 | 4.033 |
| 3.16 | 0.571 | 0.354 | 0.997 | 4.094 |
| 6.32 | 0.569 | 0.360 | 1.003 | 3.222 |
| 9.49 | 0.577 | 0.385 | 0.984 | 0.922 |
| 12.67 | 0.576 | 0.411 | 0.974 | 0.923 |
| 15.86 | 0.467 | 0.339 | 0.950 | 5.208 |
| 18.92 | 0.492 | 0.276 | 0.972 | 4.775 |
| 21.96 | 0.550 | 0.154 | 0.982 | 3.887 |
| 25.00 | 0.551 | 0.127 | 0.991 | 3.895 |

Hop 17 takes the ion from the site of atom 11 in cell [0 0 0] to that of atom 10. At the highest image its neighbours are Al at 1.79, Al at 1.82, Al at 1.82, O at 2.75, O at 2.91, O at 2.92 Å.

| Path (Å) | x | y | z | Energy (eV) |
| --- | --- | --- | --- | --- |
| 0.00 | 0.588 | 0.358 | 0.997 | 2.744 |
| 2.65 | 0.616 | 0.367 | 0.992 | 2.742 |
| 5.28 | 0.570 | 0.374 | 0.993 | 0.621 |
| 7.95 | 0.572 | 0.357 | 0.998 | 1.244 |
| 10.61 | 0.574 | 0.358 | 0.990 | 1.721 |
| 13.28 | 0.713 | 0.375 | 0.959 | 2.426 |
| 15.97 | 0.878 | 0.454 | 0.950 | 2.852 |
| 18.64 | 0.908 | 0.461 | 0.959 | 2.624 |
| 21.31 | 0.913 | 0.456 | 0.964 | 4.044 |

Hop 28 takes the ion from the site of atom 12 in cell [0 0 1] to that of atom 2. At the highest image its neighbours are Al at 1.77, Al at 1.89, Al at 1.92, O at 2.42, O at 3.01, O at 3.20 Å.

| Path (Å) | x | y | z | Energy (eV) |
| --- | --- | --- | --- | --- |
| 0.00 | 0.565 | 0.854 | 1.021 | 4.095 |
| 1.12 | 0.530 | 0.830 | 1.025 | 5.185 |
| 2.24 | 0.461 | 0.780 | 1.019 | 6.371 |
| 4.87 | 0.413 | 0.775 | 1.000 | 5.643 |
| 7.50 | 0.224 | 0.795 | 0.978 | 1.194 |
| 10.11 | 0.235 | 0.797 | 0.983 | 3.321 |
| 12.73 | 0.225 | 0.787 | 0.973 | 0.950 |
| 15.34 | 0.263 | 0.790 | 0.985 | 3.277 |
| 17.95 | 0.240 | 0.792 | 0.981 | 4.074 |

Hop 36 takes the ion from the site of atom 10 in cell [0 0 −1] to that of atom 4. At the highest image its neighbours are Al at 1.77, Al at 1.79, Al at 1.79, O at 2.78, S at 2.79, O at 2.81 Å. The tries that converged had saddles at 2.873 and 2.876 eV.

| Path (Å) | x | y | z | Energy (eV) |
| --- | --- | --- | --- | --- |
| 0.00 | 0.921 | 0.454 | -0.039 | 2.736 |
| 1.82 | 0.933 | 0.439 | -0.040 | 2.738 |
| 3.65 | 0.934 | 0.443 | -0.031 | 0.000 |
| 5.48 | 0.930 | 0.425 | -0.045 | 0.645 |
| 7.30 | 0.859 | 0.338 | -0.044 | 1.860 |
| 9.11 | 0.895 | 0.223 | -0.007 | 0.840 |
| 10.90 | 0.888 | 0.189 | -0.001 | 0.421 |
| 12.67 | 0.894 | 0.183 | 0.010 | 2.669 |
| 14.46 | 0.897 | 0.174 | 0.031 | 2.873 |

A hop's forward barrier is its saddle less its start, and its backward one the saddle less its end. The last column is the furthest that any other atom ends from where it began, which is large when the hop rearranges its surroundings.

| Hop | Length (Å) | Start (eV) | Saddle (eV) | End (eV) | Forward (eV) | Back (eV) | Steps | Others move (Å) |
| --- | --- | --- | --- | --- | --- | --- | --- | --- |
| 1 | 2.74 | did not converge |  |  |  |  |  |  |
| 2 | 2.74 | did not converge |  |  |  |  |  |  |
| 3 | 2.76 | did not converge |  |  |  |  |  |  |
| 4 | 2.78 | did not converge |  |  |  |  |  |  |
| 5 | 2.78 | did not converge |  |  |  |  |  |  |
| 6 | 2.79 | did not converge |  |  |  |  |  |  |
| 7 | 2.80 | did not converge |  |  |  |  |  |  |
| 8 | 2.80 | did not converge |  |  |  |  |  |  |
| 9 | 2.80 | did not converge |  |  |  |  |  |  |
| 10 | 2.82 | did not converge |  |  |  |  |  |  |
| 11 | 2.83 | did not converge |  |  |  |  |  |  |
| 12 | 2.83 | 4.033 | 5.208 | 3.895 | 1.175 | 1.313 | 361 | 0.49 |
| 13 | 2.83 | did not converge |  |  |  |  |  |  |
| 14 | 2.83 | did not converge |  |  |  |  |  |  |
| 15 | 2.83 | did not converge |  |  |  |  |  |  |
| 16 | 2.84 | did not converge |  |  |  |  |  |  |
| 17 | 2.84 | 2.744 | 4.044 | 4.044 | 1.300 | 0.000 | 311 | 0.99 |
| 18 | 2.84 | did not converge |  |  |  |  |  |  |
| 19 | 2.85 | did not converge |  |  |  |  |  |  |
| 20 | 2.85 | did not converge |  |  |  |  |  |  |
| 21 | 2.87 | did not converge |  |  |  |  |  |  |
| 22 | 2.88 | did not converge |  |  |  |  |  |  |
| 23 | 2.88 | did not converge |  |  |  |  |  |  |
| 24 | 2.89 | did not converge |  |  |  |  |  |  |
| 25 | 2.90 | did not converge |  |  |  |  |  |  |
| 26 | 2.91 | did not converge |  |  |  |  |  |  |
| 27 | 2.91 | did not converge |  |  |  |  |  |  |
| 28 | 2.91 | 4.095 | 6.371 | 4.074 | 2.277 | 2.298 | 355 | 0.53 |
| 29 | 2.92 | did not converge |  |  |  |  |  |  |
| 30 | 2.94 | did not converge |  |  |  |  |  |  |
| 31 | 2.94 | did not converge |  |  |  |  |  |  |
| 32 | 2.94 | did not converge |  |  |  |  |  |  |
| 33 | 2.95 | did not converge |  |  |  |  |  |  |
| 34 | 2.96 | did not converge |  |  |  |  |  |  |
| 35 | 2.97 | did not converge |  |  |  |  |  |  |
| 36 | 2.98 | 2.736 | 2.873 | 2.873 | 0.137 | 0.000 | 118 | 0.91 |

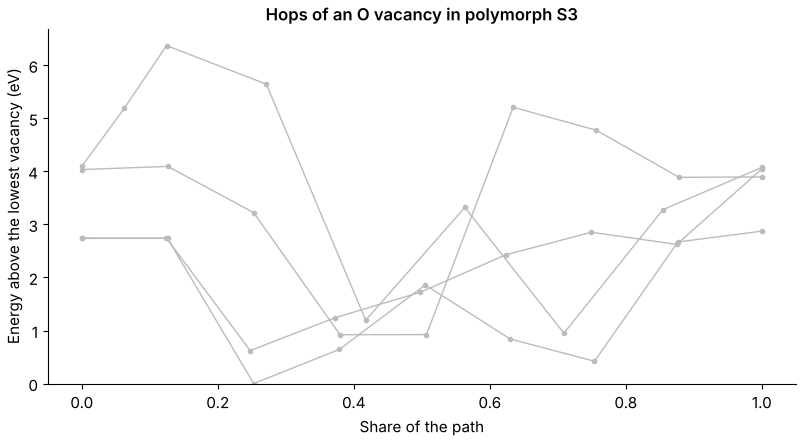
The energy along 4 hops of an O vacancy in polymorph S3, with a point for each image of the band.

The ends also give a vacancy's energy on each kind of site. Where the lowest and highest differ, the vacancy can relax in more than one way.

| Atoms | Lowest end (eV) | Highest end (eV) |
| --- | --- | --- |
| 4 | 2.736 | 2.736 |
| 10 | 2.744 | 2.873 |
| 11 | 3.895 | 4.044 |
| 6 | 4.033 | 4.033 |
| 12 | 4.074 | 4.074 |
| 2 | 4.095 | 4.095 |

An easy hop may only rattle a vacancy between two sites. So the hops and their copies under the symmetry were added in order of their saddles, until they joined a site to its own image in another cell. That saddle, measured from the lowest vacancy, is the barrier to crossing the crystal.

The bands that converged don't join the O sites into any path across the crystal. Of the 36, 32 did not converge, so such a path may exist.

With no vacancies put in, no diffusion of O through the framework was resolved in 40 ps at up to 1275 K.

